# Simulated properties of MgCu2Se3O8, polymorph S2 (part 2 of 2)

The nominal charges in MgCu2Se3O8 are Mg +2, Cu +1, Se +4 and O -2. A structure search gave the polymorphs and their orderings their names. “The learned potential” is the interatomic potential of that search. PET-MAD and PET-OMat are open learned potentials, and are named wherever they're used. Our DFT code, like VASP, is a plane-wave DFT code. These logs supplement a report on the compound, whose other calculations supply the inputs that aren't derived here.

S2, an ordered state, as relaxed in r²SCAN+rVV10 with no U, in fractional coordinates:
P-1; a 6.804, b 9.240, c 12.024, α 92.8, β 90.1, γ 93.3
Mg 1d 0.500 0.000 0.000
Mg 1f 0.500 0.000 0.500
Mg 1c 0.000 0.500 0.000
Mg 1g 0.000 0.500 0.500
Cu 2i 0.001 0.193 0.321
Cu 2i 0.815 0.274 0.150
Cu 2i 0.744 0.832 0.845
Cu 2i 0.666 0.320 0.367
Se 2i 0.571 0.642 0.364
Se 2i 0.443 0.351 0.902
Se 2i 0.063 0.844 0.122
Se 2i 0.933 0.171 0.607
Se 2i 0.809 0.531 0.748
Se 2i 0.635 0.005 0.254
O 2i 0.356 0.350 0.206
O 2i 0.116 0.986 0.724
O 2i 0.715 0.547 0.033
O 2i 0.627 0.113 0.141
O 2i 0.223 0.964 0.436
O 2i 0.266 0.478 0.590
O 2i 0.610 0.814 0.050
O 2i 0.863 0.293 0.961
O 2i 0.155 0.681 0.448
O 2i 0.379 0.202 0.565
O 2i 0.099 0.380 0.366
O 2i 0.002 0.564 0.840
O 2i 0.231 0.980 0.087
O 2i 0.432 0.878 0.639
O 2i 0.180 0.795 0.249
O 2i 0.303 0.317 0.765
Mg has 6 O at 2.04–2.20 Å; Cu has 2 O at 1.85–1.94 Å; Se has 3 O at 1.65–1.92 Å.
By those neighbours, no two Mg share an anion; no two Cu share an anion; the Se polyhedra share corners with one another and form isolated groups. All the bonds between cations and anions together form a three-dimensional network.

A calculation below may use another cell or other axes, or relax the structure again.

## NMR shieldings of MgCu2Se3O8, polymorph S2

A magnetic field drives currents in the electrons, whose own field at a nucleus is −σB. The shielding tensor σ has principal values σ₁₁ ≤ σ₂₂ ≤ σ₃₃. Their mean is the isotropic shielding, which places a line under fast spinning. The span σ₃₃ − σ₁₁ and the skew, 3(mean − σ₂₂)/span, give the shape of a powder's line at rest. A spectrum shows shifts and not shieldings, δ = σ(reference) − σ, so each reference here is calculated too.

VASP finds the currents by linear response with gauge-including projectors (GIPAW), at a cutoff of 600 eV and with scalar relativity. It has that response neither for hybrids nor with the kinetic-energy density, so the functional is r²SCAN-L, the form of r²SCAN that takes the density's Laplacian in its place, on the structures as r²SCAN+rVV10 relaxed them. Its gaps are too narrow, which tends to stretch the differences between sites. The k-meshes are moved off Γ, which makes them converge faster, and each crystal is run on two. Their difference is the error bar, which leaves out the functional's error, vibrations and spin–orbit coupling. That last omission matters at and beside Se.

VASP lists each atom's tensor without and with the field of the sample's own magnetisation. The first is used here, and that field is added for a sphere from the valence electrons' susceptibility, since spherical cores add nothing to another nucleus's isotropic shielding. VASP has two approximations to that susceptibility, and this is the one called vGv, whereas its own second column takes pGv. The tensors are then averaged over the crystal's symmetry, of which VASP may use only a part.

Polymorph S2 has the space group P-1 and 56 atoms in its cell. Taken as metals: Cu3Se2, CuSe2.

For reference, CuSeO3, MgSeO3, Cu3Se2 and CuSe2 are relaxed in the same way and put through the same calculation. They made up the lowest mixture of competing phases at 0 K in the learned potential of the structure search. DFT may favour another mixture, so a sample that split could hold other phases, with other spectra.

### MgCu2Se3O8, polymorph S2

Within 0.02 Å its space group is P-1, and its cell of 56 atoms has these vectors in Å, which fix x, y and z: a₁ = (6.8037, 0.0000, 0.0000); a₂ = (-0.5397, 9.2246, 0.0000); a₃ = (-0.0145, -0.5951, 12.0094). Each atom's number in VASP's tables for this cell (a supercell has its own), its site and its fractional coordinates are:

```
  1 O1    0.35561 0.34972 0.20567
  2 O2    0.11604 0.98630 0.72375
  3 O2    0.88396 0.01370 0.27625
  4 O1    0.64439 0.65028 0.79433
  5 O3    0.71453 0.54656 0.03282
  6 O4    0.62706 0.11349 0.14109
  7 O5    0.22278 0.96407 0.43630
  8 O6    0.26625 0.47815 0.59049
  9 O6    0.73375 0.52185 0.40951
 10 O5    0.77722 0.03593 0.56370
 11 O4    0.37294 0.88651 0.85891
 12 O3    0.28547 0.45344 0.96718
 13 O7    0.61027 0.81370 0.05024
 14 O8    0.86264 0.29297 0.96138
 15 O9    0.15514 0.68094 0.44763
 16 O10   0.37912 0.20226 0.56534
 17 O11   0.09947 0.37998 0.36574
 18 O12   0.00238 0.56411 0.84006
 19 O13   0.23089 0.98041 0.08747
 20 O14   0.43157 0.87777 0.63918
 21 O9    0.84486 0.31906 0.55237
 22 O10   0.62087 0.79774 0.43466
 23 O7    0.38973 0.18630 0.94976
 24 O8    0.13736 0.70703 0.03861
 25 O15   0.18002 0.79524 0.24861
 26 O16   0.30303 0.31711 0.76497
 27 O16   0.69697 0.68289 0.23503
 28 O15   0.81998 0.20476 0.75139
 29 O12   0.99762 0.43589 0.15994
 30 O11   0.90053 0.62002 0.63426
 31 O14   0.56843 0.12223 0.36082
 32 O13   0.76911 0.01959 0.91253
 33 Mg1   0.50000 0.00000 0.00000
 34 Mg2   0.50000 0.00000 0.50000
 35 Mg3   0.00000 0.50000 0.00000
 36 Mg4   0.00000 0.50000 0.50000
 37 Cu1   0.00091 0.19310 0.32105
 38 Cu1   0.99909 0.80690 0.67895
 39 Cu2   0.81523 0.27410 0.14988
 40 Cu3   0.74420 0.83228 0.84512
 41 Cu2   0.18477 0.72590 0.85012
 42 Cu3   0.25580 0.16772 0.15488
 43 Cu4   0.66558 0.32036 0.36715
 44 Cu4   0.33442 0.67964 0.63285
 45 Se1   0.57073 0.64162 0.36396
 46 Se2   0.44277 0.35063 0.90169
 47 Se3   0.06276 0.84381 0.12225
 48 Se4   0.93282 0.17109 0.60702
 49 Se3   0.93724 0.15619 0.87775
 50 Se2   0.55723 0.64937 0.09831
 51 Se1   0.42926 0.35837 0.63604
 52 Se4   0.06718 0.82890 0.39298
 53 Se5   0.80929 0.53088 0.74841
 54 Se6   0.63453 0.00486 0.25430
 55 Se6   0.36547 0.99514 0.74570
 56 Se5   0.19071 0.46912 0.25159
```

| Site | Atoms in the cell | Neighbours (within 1.2 times either atom's nearest, as they are or scaled by covalent radii, with no atom but hydrogen between; a cation among anions lists only those) |
| --- | --- | --- |
| O1 | 2 | 1 Se at 1.69 Å; 1 Cu at 1.85 Å |
| O2 | 2 | 1 Se at 1.71 Å; 1 Cu at 1.85 Å |
| O3 | 2 | 1 Se at 1.65 Å; 1 Mg at 2.05 Å |
| O4 | 2 | 1 Se at 1.73 Å; 1 Cu at 1.90 Å; 1 Mg at 2.11 Å |
| O5 | 2 | 1 Se at 1.65 Å; 1 Mg at 2.04 Å |
| O6 | 2 | 1 Se at 1.72 Å; 1 Cu at 1.94 Å; 1 Mg at 2.14 Å |
| O7 | 2 | 1 Se at 1.67 Å; 1 Mg at 2.04 Å |
| O8 | 2 | 1 Se at 1.68 Å; 1 Mg at 2.11 Å |
| O9 | 2 | 1 Se at 1.69 Å; 1 Mg at 2.05 Å |
| O10 | 2 | 1 Se at 1.66 Å; 1 Mg at 2.20 Å |
| O11 | 2 | 1 Se at 1.73 Å; 1 Cu at 1.87 Å; 1 Mg at 2.05 Å |
| O12 | 2 | 1 Se at 1.72 Å; 1 Cu at 1.89 Å; 1 Mg at 2.04 Å |
| O13 | 2 | 1 Se at 1.72 Å; 1 Cu at 1.87 Å; 1 Mg at 2.12 Å |
| O14 | 2 | 1 Se at 1.71 Å; 1 Cu at 1.91 Å; 1 Mg at 2.10 Å |
| O15 | 2 | 2 Se at 1.80–1.92 Å |
| O16 | 2 | 2 Se at 1.82–1.90 Å |
| Mg1 | 1 | 6 O at 2.04–2.12 Å |
| Mg2 | 1 | 6 O at 2.04–2.20 Å |
| Mg3 | 1 | 6 O at 2.04–2.11 Å |
| Mg4 | 1 | 6 O at 2.05–2.14 Å |
| Cu1 | 2 | 2 O at 1.85–1.87 Å |
| Cu2 | 2 | 2 O at 1.89–1.90 Å |
| Cu3 | 2 | 2 O at 1.85–1.87 Å |
| Cu4 | 2 | 2 O at 1.91–1.94 Å |
| Se1 | 2 | 3 O at 1.66–1.82 Å |
| Se2 | 2 | 3 O at 1.65–1.90 Å |
| Se3 | 2 | 3 O at 1.68–1.80 Å |
| Se4 | 2 | 3 O at 1.65–1.92 Å |
| Se5 | 2 | 3 O at 1.69–1.73 Å |
| Se6 | 2 | 3 O at 1.71–1.73 Å |

The main mesh makes the crystal repeat after at least 12 Å, with 4 k-points. On it r²SCAN-L's least direct gap is 1.91 eV. VASP's susceptibility, in 10⁻⁶ cm³ per mole of cells, and its tensors, in ppm, are:

```
Approximate magnetic susceptibility, vGv (10^-6 cm^3/mole)
     1       -324.072020        -27.228821          4.887323
     2        -25.171596       -293.425777         -1.898422
     3          4.629974         -2.908763       -337.876827

CSA tensor (J. Mason, Solid State Nucl. Magn. Reson. 2, 285 (1993))
  for chemical shielding  (including the isotropic core contribution)
  BDIR labels direction of applied magnetic field (i.e. B0)
  For BDIR==1, B0 along x-axis, etc.
  Induced field listed along cartesian directions for each BDIR
 ------------------------------------------------------------------------------------------
                 EXCLUDING G=0 CONTRIBUTION              INCLUDING G=0 CONTRIBUTION
 ------------------------------------------------------------------------------------------
  ion  BDIR            X           Y           Z                X           Y           Z
          (   iso_shield        span        skew ) (   iso_shield        span        skew )
 ------------------------------------------------------------------------------------------
    1     1      46.6416   -105.4195    -64.3807          55.1654   -105.3029    -64.4827
          2     -83.0793     -7.0424      0.3894         -83.0381      1.0191      0.3631
          3     -17.6223     -8.3765     12.9050         -17.6901     -8.3759     21.4062
          (      17.5014    212.5952      0.0675 ) (      25.8636    212.6352      0.0665 )
    2     1     100.0346    -13.2378     30.0402         108.5585    -13.1212     29.9382
          2     -10.5586    -50.7118    -38.9103         -10.5175    -42.6503    -38.9367
          3       2.8290     -8.2756    -23.4808           2.7612     -8.2749    -14.9796
          (       8.6140    168.0129      0.3938 ) (      16.9762    168.3341      0.3916 )
    3     1     100.0346    -13.2378     30.0402         108.5585    -13.1212     29.9382
          2     -10.5586    -50.7118    -38.9103         -10.5175    -42.6503    -38.9367
          3       2.8290     -8.2756    -23.4808           2.7612     -8.2749    -14.9796
          (       8.6140    168.0129      0.3938 ) (      16.9762    168.3341      0.3916 )
    4     1      46.6416   -105.4195    -64.3807          55.1654   -105.3029    -64.4827
          2     -83.0793     -7.0424      0.3894         -83.0381      1.0191      0.3631
          3     -17.6223     -8.3765     12.9050         -17.6901     -8.3759     21.4062
          (      17.5014    212.5952      0.0675 ) (      25.8636    212.6352      0.0665 )
    5     1      -8.4562    -20.3629     27.4845           0.0677    -20.2463     27.3825
          2     -35.3807    -62.2119    -26.0013         -35.3395    -54.1504    -26.0277
          3      64.7689    -39.2556     53.2215          64.7012    -39.2550     61.7227
          (      -5.8155    165.1479      0.4629 ) (       2.5467    165.3958      0.4589 )
    6     1      22.8459    -40.7855     24.6802          31.3698    -40.6689     24.5783
          2     -49.0364     41.5009   -106.6131         -48.9952     49.5624   -106.6394
          3      -4.1490   -105.4712    105.0180          -4.2168   -105.4705    113.5192
          (      56.4549    241.9661      0.3466 ) (      64.8171    242.0226      0.3445 )
    7     1     -40.3585     42.3692    -43.3833         -31.8346     42.4858    -43.4853
          2      58.8629    -81.6829      1.1870          58.9040    -73.6214      1.1607
          3     -48.4698     -9.8074     78.6939         -48.5375     -9.8067     87.1950
          (     -14.4492    215.2398      0.1036 ) (      -6.0870    215.6588      0.1031 )
    8     1      82.9184   -102.3319     -5.0915          91.4422   -102.2153     -5.1935
          2     -88.9631    -20.6962    -29.0888         -88.9220    -12.6347    -29.1151
          3     -10.4565    -27.7008    111.4573         -10.5243    -27.7002    119.9584
          (      57.8932    224.0041     -0.7427 ) (      66.2553    224.0607     -0.7451 )
    9     1      82.9184   -102.3319     -5.0915          91.4422   -102.2153     -5.1935
          2     -88.9631    -20.6962    -29.0888         -88.9220    -12.6347    -29.1151
          3     -10.4565    -27.7008    111.4573         -10.5243    -27.7002    119.9584
          (      57.8932    224.0041     -0.7427 ) (      66.2553    224.0607     -0.7451 )
   10     1     -40.3585     42.3692    -43.3833         -31.8346     42.4858    -43.4853
          2      58.8629    -81.6829      1.1870          58.9040    -73.6214      1.1607
          3     -48.4698     -9.8074     78.6939         -48.5375     -9.8067     87.1950
          (     -14.4492    215.2398      0.1036 ) (      -6.0870    215.6588      0.1031 )
   11     1      22.8459    -40.7855     24.6802          31.3698    -40.6689     24.5783
          2     -49.0364     41.5009   -106.6131         -48.9952     49.5624   -106.6394
          3      -4.1490   -105.4712    105.0180          -4.2168   -105.4705    113.5192
          (      56.4549    241.9661      0.3466 ) (      64.8171    242.0226      0.3445 )
   12     1      -8.4562    -20.3629     27.4845           0.0677    -20.2463     27.3825
          2     -35.3807    -62.2119    -26.0013         -35.3395    -54.1504    -26.0277
          3      64.7689    -39.2556     53.2215          64.7012    -39.2550     61.7227
          (      -5.8155    165.1479      0.4629 ) (       2.5467    165.3958      0.4589 )
   13     1     -64.5865     78.3349      8.5887         -56.0626     78.4515      8.4867
          2      73.2090     -5.4924     13.1644          73.2501      2.5691     13.1381
          3      20.4947     43.2748     53.4869          20.4269     43.2755     61.9880
          (      -5.5307    198.1019     -0.3598 ) (       2.8315    198.1473     -0.3610 )
   14     1      -7.5232    -52.8323    -39.7758           1.0007    -52.7156    -39.8778
          2     -53.5709     26.5918    -34.9688         -53.5297     34.6533    -34.9951
          3     -22.1518    -44.6170     42.5634         -22.2196    -44.6163     51.0646
          (      20.5440    145.3867     -0.6494 ) (      28.9062    145.2346     -0.6526 )
   15     1     -67.0826    -94.0035     -8.7386         -58.5588    -93.8868     -8.8406
          2     -99.6149    -57.7690     27.8114         -99.5737    -49.7075     27.7851
          3     -24.6225     63.8940     65.6855         -24.6903     63.8946     74.1867
          (     -19.7220    259.5383     -0.2687 ) (     -11.3598    259.5782     -0.2676 )
   16     1     -62.1926     54.9939     53.9124         -53.6687     55.1106     53.8104
          2      42.6449      2.3120    -50.3341          42.6860     10.3735    -50.3605
          3      38.4087    -55.8466      4.5707          38.3409    -55.8459     13.0719
          (     -18.4366    179.9612     -0.4995 ) (     -10.0745    179.8536     -0.5001 )
   17     1      32.0552      9.6341    -54.0467          40.5791      9.7508    -54.1487
          2      35.7332     -9.5155    -79.5819          35.7744     -1.4540    -79.6082
          3     -61.4817   -119.3459     87.2132         -61.5495   -119.3453     95.7144
          (      36.5843    248.7071      0.3510 ) (      44.9465    249.0081      0.3502 )
   18     1      81.3008     11.0936     71.4776          89.8246     11.2102     71.3757
          2     -25.1780    -14.9664     -1.9287         -25.1369     -6.9049     -1.9550
          3      91.5735     10.3417     87.4832          91.5057     10.3424     95.9844
          (      51.2725    184.0419      0.7401 ) (      59.6347    184.2954      0.7370 )
   19     1     108.5480     90.7281    -12.4778         117.0718     90.8447    -12.5798
          2      74.7364     25.9430    -52.0991          74.7776     34.0045    -52.1254
          3     -15.0591    -52.5506    118.8883         -15.1269    -52.5500    127.3894
          (      84.4597    220.1515     -0.2489 ) (      92.8219    220.5253     -0.2495 )
   20     1      63.8017    -56.5949    -33.8993          72.3256    -56.4783    -34.0013
          2     -23.5521      3.0364     54.8501         -23.5110     11.0978     54.8238
          3     -17.5024     72.4303     91.5578         -17.5701     72.4310    100.0590
          (      52.7986    182.7831      0.0706 ) (      61.1608    182.9921      0.0693 )
   21     1     -67.0826    -94.0035     -8.7386         -58.5588    -93.8868     -8.8406
          2     -99.6149    -57.7690     27.8114         -99.5737    -49.7075     27.7851
          3     -24.6225     63.8940     65.6855         -24.6903     63.8946     74.1867
          (     -19.7220    259.5383     -0.2687 ) (     -11.3598    259.5782     -0.2676 )
   22     1     -62.1926     54.9939     53.9124         -53.6687     55.1106     53.8104
          2      42.6449      2.3120    -50.3341          42.6860     10.3735    -50.3605
          3      38.4087    -55.8466      4.5707          38.3409    -55.8459     13.0719
          (     -18.4366    179.9612     -0.4995 ) (     -10.0745    179.8536     -0.5001 )
   23     1     -64.5865     78.3349      8.5887         -56.0626     78.4515      8.4867
          2      73.2090     -5.4924     13.1644          73.2501      2.5691     13.1381
          3      20.4947     43.2748     53.4869          20.4269     43.2755     61.9880
          (      -5.5307    198.1019     -0.3598 ) (       2.8315    198.1473     -0.3610 )
   24     1      -7.5232    -52.8323    -39.7758           1.0007    -52.7156    -39.8778
          2     -53.5709     26.5918    -34.9688         -53.5297     34.6533    -34.9951
          3     -22.1518    -44.6170     42.5634         -22.2196    -44.6163     51.0646
          (      20.5440    145.3867     -0.6494 ) (      28.9062    145.2346     -0.6526 )
   25     1    -107.3714     44.7484     -4.1962         -98.8475     44.8651     -4.2982
          2      17.8839    -81.8023     14.7550          17.9250    -73.7408     14.7287
          3      -8.2175      0.6810    -50.3551          -8.2853      0.6817    -41.8539
          (     -79.8429     81.0161     -0.6808 ) (     -71.4808     81.1874     -0.6782 )
   26     1     -98.9148    -21.5397     15.2547         -90.3909    -21.4231     15.1527
          2     -18.8491    -83.5211    -13.8841         -18.8079    -75.4596    -13.9104
          3       0.7677     -8.3020    -86.3875           0.7000     -8.3014    -77.8864
          (     -89.6078     50.8852      0.2614 ) (     -81.2456     50.6275      0.2580 )
   27     1     -98.9148    -21.5397     15.2547         -90.3909    -21.4231     15.1527
          2     -18.8491    -83.5211    -13.8841         -18.8079    -75.4596    -13.9104
          3       0.7677     -8.3020    -86.3875           0.7000     -8.3014    -77.8864
          (     -89.6078     50.8852      0.2614 ) (     -81.2456     50.6275      0.2580 )
   28     1    -107.3714     44.7484     -4.1962         -98.8475     44.8651     -4.2982
          2      17.8839    -81.8023     14.7550          17.9250    -73.7408     14.7287
          3      -8.2175      0.6810    -50.3551          -8.2853      0.6817    -41.8539
          (     -79.8429     81.0161     -0.6808 ) (     -71.4808     81.1874     -0.6782 )
   29     1      81.3008     11.0936     71.4776          89.8246     11.2102     71.3757
          2     -25.1780    -14.9664     -1.9287         -25.1369     -6.9049     -1.9550
          3      91.5735     10.3417     87.4832          91.5057     10.3424     95.9844
          (      51.2725    184.0419      0.7401 ) (      59.6347    184.2954      0.7370 )
   30     1      32.0552      9.6341    -54.0467          40.5791      9.7508    -54.1487
          2      35.7332     -9.5155    -79.5819          35.7744     -1.4540    -79.6082
          3     -61.4817   -119.3459     87.2132         -61.5495   -119.3453     95.7144
          (      36.5843    248.7071      0.3510 ) (      44.9465    249.0081      0.3502 )
   31     1      63.8017    -56.5949    -33.8993          72.3256    -56.4783    -34.0013
          2     -23.5521      3.0364     54.8501         -23.5110     11.0978     54.8238
          3     -17.5024     72.4303     91.5578         -17.5701     72.4310    100.0590
          (      52.7986    182.7831      0.0706 ) (      61.1608    182.9921      0.0693 )
   32     1     108.5480     90.7281    -12.4778         117.0718     90.8447    -12.5798
          2      74.7364     25.9430    -52.0991          74.7776     34.0045    -52.1254
          3     -15.0591    -52.5506    118.8883         -15.1269    -52.5500    127.3894
          (      84.4597    220.1515     -0.2489 ) (      92.8219    220.5253     -0.2495 )
   33     1     573.5793     -0.3092     -1.1561         582.1032     -0.1926     -1.2581
          2      -5.2690    566.0238      1.5263          -5.2278    574.0853      1.5000
          3       5.7919      6.4089    576.4526           5.7241      6.4095    584.9537
          (     572.0186     14.7044     -0.4625 ) (     580.3807     14.9197     -0.4689 )
   34     1     583.3482      9.5731      6.7728         591.8721      9.6897      6.6708
          2       7.1759    565.2229     -7.2999           7.2171    573.2844     -7.3262
          3       2.9064    -13.0728    578.5884           2.8386    -13.0722    587.0896
          (     575.7198     30.5553     -0.8192 ) (     584.0820     30.8736     -0.8165 )
   35     1     565.6726      0.4890      0.6812         574.1964      0.6056      0.5792
          2       2.0783    568.4670     -7.4493           2.1194    576.5285     -7.4756
          3      -3.9471     -5.6415    576.2664          -4.0149     -5.6409    584.7676
          (     570.1353     15.6508      0.8872 ) (     578.4975     15.9294      0.8486 )
   36     1     560.2919      1.5236     -2.9061         568.8157      1.6402     -3.0081
          2       5.5878    565.7044      4.0651           5.6289    573.7659      4.0388
          3      -7.2839      8.8538    572.7573          -7.3516      8.8545    581.2585
          (     566.2512     21.8488     -0.0371 ) (     574.6134     21.9804     -0.0386 )
   37     1    -139.4574    569.3326    220.1212        -130.9335    569.4493    220.0192
          2     553.2893   1077.2126    513.2463         553.3304   1085.2741    513.2200
          3     209.4648    440.1412   -235.2040         209.3970    440.1419   -226.7028
          (     234.1837   1866.7790      0.9325 ) (     242.5459   1866.3737      0.9328 )
   38     1    -139.4574    569.3326    220.1212        -130.9335    569.4493    220.0192
          2     553.2893   1077.2126    513.2463         553.3304   1085.2741    513.2200
          3     209.4648    440.1412   -235.2040         209.3970    440.1419   -226.7028
          (     234.1837   1866.7790      0.9325 ) (     242.5459   1866.3737      0.9328 )
   39     1     361.6719    828.5376   -100.8005         370.1958    828.6542   -100.9025
          2     867.3814    670.4185    189.4541         867.4225    678.4800    189.4278
          3    -125.3339    133.2989   -276.7683        -125.4017    133.2995   -268.2671
          (     251.7740   1884.7655      0.5902 ) (     260.1362   1884.7927      0.5900 )
   40     1    -374.2417    345.1482     83.3162        -365.7179    345.2649     83.2142
          2     366.6786   1297.0299    663.0816         366.7197   1305.0914    663.0553
          3      85.2694    676.0880    -93.4584          85.2017    676.0886    -84.9572
          (     276.4433   2099.7663      0.8742 ) (     284.8054   2099.5277      0.8740 )
   41     1     361.6719    828.5376   -100.8005         370.1958    828.6542   -100.9025
          2     867.3814    670.4185    189.4541         867.4225    678.4800    189.4278
          3    -125.3339    133.2989   -276.7683        -125.4017    133.2995   -268.2671
          (     251.7740   1884.7655      0.5902 ) (     260.1362   1884.7927      0.5900 )
   42     1    -374.2417    345.1482     83.3162        -365.7179    345.2649     83.2142
          2     366.6786   1297.0299    663.0816         366.7197   1305.0914    663.0553
          3      85.2694    676.0880    -93.4584          85.2017    676.0886    -84.9572
          (     276.4433   2099.7663      0.8742 ) (     284.8054   2099.5277      0.8740 )
   43     1     -64.4630    427.2433     84.3634         -55.9392    427.3599     84.2614
          2     431.9692   1365.4990    355.1600         432.0104   1373.5604    355.1336
          3      -9.1908    337.9398   -366.4936          -9.2586    337.9405   -357.9924
          (     311.5141   1986.9032      0.7295 ) (     319.8763   1986.5815      0.7295 )
   44     1     -64.4630    427.2433     84.3634         -55.9392    427.3599     84.2614
          2     431.9692   1365.4990    355.1600         432.0104   1373.5604    355.1336
          3      -9.1908    337.9398   -366.4936          -9.2586    337.9405   -357.9924
          (     311.5141   1986.9032      0.7295 ) (     319.8763   1986.5815      0.7295 )
   45     1     310.1173     95.1185     87.7832         318.6412     95.2352     87.6813
          2     147.8194    319.5457    103.6472         147.8605    327.6072    103.6208
          3      69.9019     28.2137    319.1382          69.8341     28.2144    327.6394
          (     316.2671    303.8548      0.5425 ) (     324.6293    303.9328      0.5412 )
   46     1     421.2957     23.6673   -132.8293         429.8196     23.7840   -132.9312
          2     119.6196    200.0974    -42.4683         119.6608    208.1589    -42.4946
          3    -101.7488    -14.5296    321.6650        -101.8166    -14.5289    330.1662
          (     314.3527    338.4172      0.5918 ) (     322.7149    338.9562      0.5903 )
   47     1     440.9070   -120.6392    -64.2550         449.4308   -120.5226    -64.3570
          2     -80.1604    200.6256    -99.0958         -80.1192    208.6871    -99.1222
          3     -10.4179    -66.3761    249.0950         -10.4857    -66.3754    257.5962
          (     296.8759    370.9292     -0.0772 ) (     305.2381    371.1303     -0.0777 )
   48     1     432.2999     57.7922    104.9995         440.8237     57.9089    104.8976
          2     -10.1297     12.6722     66.5269         -10.0885     20.7337     66.5006
          3      55.9818     96.2048    288.0992          55.9140     96.2054    296.6003
          (     244.3571    484.6418     -0.1438 ) (     252.7192    485.0068     -0.1447 )
   49     1     440.9070   -120.6392    -64.2550         449.4308   -120.5226    -64.3570
          2     -80.1604    200.6256    -99.0958         -80.1192    208.6871    -99.1222
          3     -10.4179    -66.3761    249.0950         -10.4857    -66.3754    257.5962
          (     296.8759    370.9292     -0.0772 ) (     305.2381    371.1303     -0.0777 )
   50     1     421.2957     23.6673   -132.8293         429.8196     23.7840   -132.9312
          2     119.6196    200.0974    -42.4683         119.6608    208.1589    -42.4946
          3    -101.7488    -14.5296    321.6650        -101.8166    -14.5289    330.1662
          (     314.3527    338.4172      0.5918 ) (     322.7149    338.9562      0.5903 )
   51     1     310.1173     95.1185     87.7832         318.6412     95.2352     87.6813
          2     147.8194    319.5457    103.6472         147.8605    327.6072    103.6208
          3      69.9019     28.2137    319.1382          69.8341     28.2144    327.6394
          (     316.2671    303.8548      0.5425 ) (     324.6293    303.9328      0.5412 )
   52     1     432.2999     57.7922    104.9995         440.8237     57.9089    104.8976
          2     -10.1297     12.6722     66.5269         -10.0885     20.7337     66.5006
          3      55.9818     96.2048    288.0992          55.9140     96.2054    296.6003
          (     244.3571    484.6418     -0.1438 ) (     252.7192    485.0068     -0.1447 )
   53     1     438.8921   -161.8084    -21.7459         447.4160   -161.6918    -21.8479
          2    -180.2152    428.5290     61.7665        -180.1740    436.5905     61.7402
          3     -30.2892     49.8398    460.4487         -30.3570     49.8405    468.9499
          (     442.6233    364.9718     -0.0007 ) (     450.9855    364.8741     -0.0013 )
   54     1     532.4743    -37.2617    -16.5185         540.9982    -37.1451    -16.6205
          2    -112.4333    341.6469     13.2982        -112.3922    349.7084     13.2719
          3      27.0641      5.9472    429.4279          26.9963      5.9479    437.9291
          (     434.5164    243.5830      0.0504 ) (     442.8786    243.8372      0.0488 )
   55     1     532.4743    -37.2617    -16.5185         540.9982    -37.1451    -16.6205
          2    -112.4333    341.6469     13.2982        -112.3922    349.7084     13.2719
          3      27.0641      5.9472    429.4279          26.9963      5.9479    437.9291
          (     434.5164    243.5830      0.0504 ) (     442.8786    243.8372      0.0488 )
   56     1     438.8921   -161.8084    -21.7459         447.4160   -161.6918    -21.8479
          2    -180.2152    428.5290     61.7665        -180.1740    436.5905     61.7402
          3     -30.2892     49.8398    460.4487         -30.3570     49.8405    468.9499
          (     442.6233    364.9718     -0.0007 ) (     450.9855    364.8741     -0.0013 )
```

The susceptibility's mean is -318.5. For a cell of 753.7 Å³ that is -0.702×10⁻⁶ by volume, so the sample's own field adds −(8π/3) × (-0.702) = 5.88 ppm. Atom 1's tensor without that term has the diagonal 46.64, -7.04, 12.90, whose mean is 17.50. With the term, and averaged over like atoms, O1 has 23.38 ppm. Like atoms differ by at most 0.00 ppm before they are averaged.

| Site | σ₁₁ | σ₂₂ | σ₃₃ | Isotropic |
| --- | --- | --- | --- | --- |
| O1 | -80.3 | 18.8 | 131.7 | 23.4 |
| O2 | -58.7 | -7.3 | 109.5 | 14.5 |
| O3 | -69.9 | -25.3 | 95.4 | 0.1 |
| O4 | -44.5 | 34.4 | 197.2 | 62.3 |
| O5 | -113.2 | -15.7 | 103.2 | -8.6 |
| O6 | -75.9 | 119.6 | 147.6 | 63.8 |
| O7 | -111.1 | 24.4 | 87.8 | 0.3 |
| O8 | -61.7 | 57.9 | 83.1 | 26.4 |
| O9 | -154.9 | 9.0 | 104.4 | -13.8 |
| O10 | -117.8 | 17.7 | 62.4 | -12.6 |
| O11 | -67.4 | 13.1 | 181.7 | 42.5 |
| O12 | -12.3 | 11.8 | 172.0 | 57.2 |
| O13 | -29.5 | 108.8 | 191.7 | 90.3 |
| O14 | -30.7 | 54.5 | 152.2 | 58.7 |
| O15 | -124.2 | -55.4 | -42.3 | -74.0 |
| O16 | -106.6 | -88.0 | -56.6 | -83.7 |
| Mg1 | 569.3 | 579.9 | 584.4 | 577.9 |
| Mg2 | 561.7 | 590.1 | 593.0 | 581.6 |
| Mg3 | 570.0 | 571.7 | 586.4 | 576.0 |
| Mg4 | 560.6 | 572.7 | 583.1 | 572.1 |
| Cu1 | -402.8 | -340.6 | 1463.6 | 240.1 |
| Cu2 | -499.6 | -113.1 | 1385.7 | 257.7 |
| Cu3 | -461.9 | -329.1 | 1638.0 | 282.3 |
| Cu4 | -434.2 | -165.9 | 1552.3 | 317.4 |
| Se1 | 197.1 | 267.5 | 501.8 | 322.1 |
| Se2 | 183.7 | 253.8 | 523.2 | 320.2 |
| Se3 | 112.6 | 312.5 | 483.2 | 302.8 |
| Se4 | -4.1 | 273.7 | 481.1 | 250.2 |
| Se5 | 266.3 | 448.8 | 630.5 | 448.5 |
| Se6 | 320.5 | 436.7 | 564.0 | 440.4 |

The coarser mesh makes the crystal repeat after at least 9.2 Å, with 2 k-points. On it r²SCAN-L's least direct gap is 1.90 eV. VASP's susceptibility, in 10⁻⁶ cm³ per mole of cells, and its tensors, in ppm, are:

```
Approximate magnetic susceptibility, vGv (10^-6 cm^3/mole)
     1       -295.477795        -16.776445          9.236717
     2        -16.911515       -299.605308         -0.699013
     3         10.466900         -2.034646       -329.214144

CSA tensor (J. Mason, Solid State Nucl. Magn. Reson. 2, 285 (1993))
  for chemical shielding  (including the isotropic core contribution)
  BDIR labels direction of applied magnetic field (i.e. B0)
  For BDIR==1, B0 along x-axis, etc.
  Induced field listed along cartesian directions for each BDIR
 ------------------------------------------------------------------------------------------
                 EXCLUDING G=0 CONTRIBUTION              INCLUDING G=0 CONTRIBUTION
 ------------------------------------------------------------------------------------------
  ion  BDIR            X           Y           Z                X           Y           Z
          (   iso_shield        span        skew ) (   iso_shield        span        skew )
 ------------------------------------------------------------------------------------------
    1     1      28.0288    -96.8893    -55.5683          36.2541    -96.8318    -55.9206
          2     -83.4824     -9.1692      2.1089         -83.4817     -0.9811      2.0422
          3     -24.5612    -14.5841     -2.5522         -24.9029    -14.5763      5.9330
          (       5.4358    201.5594      0.0661 ) (      13.7353    201.7840      0.0635 )
    2     1      71.4577    -16.9665     29.8317          79.6831    -16.9090     29.4794
          2      -8.1886    -53.4548    -45.1620          -8.1879    -45.2667    -45.2287
          3      25.4304     -1.8207    -53.1295          25.0887     -1.8129    -44.6442
          (     -11.7088    157.2044      0.4842 ) (      -3.4093    156.9308      0.4819 )
    3     1      71.4577    -16.9665     29.8317          79.6831    -16.9090     29.4794
          2      -8.1886    -53.4548    -45.1620          -8.1879    -45.2667    -45.2287
          3      25.4304     -1.8207    -53.1295          25.0887     -1.8129    -44.6442
          (     -11.7088    157.2044      0.4842 ) (      -3.4093    156.9308      0.4819 )
    4     1      28.0288    -96.8893    -55.5683          36.2541    -96.8318    -55.9206
          2     -83.4824     -9.1692      2.1089         -83.4817     -0.9811      2.0422
          3     -24.5612    -14.5841     -2.5522         -24.9029    -14.5763      5.9330
          (       5.4358    201.5594      0.0661 ) (      13.7353    201.7840      0.0635 )
    5     1     -20.1644    -12.7404     52.9904         -11.9391    -12.6829     52.6381
          2     -37.0599    -60.4989    -28.3255         -37.0592    -52.3108    -28.3923
          3      71.3105    -36.4817     64.3747          70.9688    -36.4738     72.8600
          (      -5.4295    179.4534      0.7583 ) (       2.8700    179.3963      0.7543 )
    6     1       2.0542    -33.6119     51.7638          10.2795    -33.5544     51.4114
          2     -51.4679     40.0938   -105.1801         -51.4673     48.2820   -105.2468
          3      12.8127   -105.3768     97.0935          12.4710   -105.3690    105.5788
          (      46.4139    237.7183      0.6672 ) (      54.7134    237.8244      0.6641 )
    7     1     -49.5682     38.6638    -57.2425         -41.3429     38.7212    -57.5948
          2      59.3006    -79.3761     -0.8767          59.3013    -71.1880     -0.9434
          3     -33.4689      6.9873    109.8381         -33.8106      6.9952    118.3233
          (      -6.3687    241.9726      0.1911 ) (       1.9308    242.4934      0.1929 )
    8     1      73.4390    -85.8969    -34.6258          81.6643    -85.8394    -34.9781
          2     -91.6033    -16.2485    -29.9838         -91.6026     -8.0604    -30.0505
          3      -0.1918    -47.9075    149.9317          -0.5335    -47.8997    158.4169
          (      69.0407    237.4067     -0.7331 ) (      77.3403    237.6932     -0.7322 )
    9     1      73.4390    -85.8969    -34.6258          81.6643    -85.8394    -34.9781
          2     -91.6033    -16.2485    -29.9838         -91.6026     -8.0604    -30.0505
          3      -0.1918    -47.9075    149.9317          -0.5335    -47.8997    158.4169
          (      69.0407    237.4067     -0.7331 ) (      77.3403    237.6932     -0.7322 )
   10     1     -49.5682     38.6638    -57.2425         -41.3429     38.7212    -57.5948
          2      59.3006    -79.3761     -0.8767          59.3013    -71.1880     -0.9434
          3     -33.4689      6.9873    109.8381         -33.8106      6.9952    118.3233
          (      -6.3687    241.9726      0.1911 ) (       1.9308    242.4934      0.1929 )
   11     1       2.0542    -33.6119     51.7638          10.2795    -33.5544     51.4114
          2     -51.4679     40.0938   -105.1801         -51.4673     48.2820   -105.2468
          3      12.8127   -105.3768     97.0935          12.4710   -105.3690    105.5788
          (      46.4139    237.7183      0.6672 ) (      54.7134    237.8244      0.6641 )
   12     1     -20.1644    -12.7404     52.9904         -11.9391    -12.6829     52.6381
          2     -37.0599    -60.4989    -28.3255         -37.0592    -52.3108    -28.3923
          3      71.3105    -36.4817     64.3747          70.9688    -36.4738     72.8600
          (      -5.4295    179.4534      0.7583 ) (       2.8700    179.3963      0.7543 )
   13     1     -69.5347     65.2075     19.9876         -61.3093     65.2650     19.6353
          2      73.0339    -10.0460     16.5243          73.0346     -1.8579     16.4576
          3      27.2947     37.9431     56.6860          26.9530     37.9509     65.1713
          (      -7.6315    198.6135     -0.2489 ) (       0.6680    198.5891     -0.2522 )
   14     1      15.8694    -41.3390     -5.0479          24.0947    -41.2815     -5.4002
          2     -55.8831     22.2828    -31.4537         -55.8824     30.4709    -31.5204
          3     -11.0011    -54.1229     35.0596         -11.3428    -54.1150     43.5448
          (      24.4039    130.8197     -0.2297 ) (      32.7035    130.8546     -0.2386 )
   15     1     -33.4958   -110.8803     -5.7430         -25.2704   -110.8229     -6.0953
          2    -106.8869    -65.1372     28.1378        -106.8862    -56.9491     28.0710
          3     -33.1698     73.4853     66.7055         -33.5115     73.4932     75.1907
          (     -10.6425    275.4254     -0.3051 ) (      -2.3429    275.6938     -0.3021 )
   16     1     -85.1088     64.7469     62.7935         -76.8835     64.8044     62.4412
          2      49.1138      1.1231    -57.2505          49.1144      9.3112    -57.3172
          3      41.4246    -62.2518      2.8529          41.0829    -62.2439     11.3381
          (     -27.0443    211.6179     -0.4802 ) (     -18.7447    211.5253     -0.4768 )
   17     1      52.2992     19.2101    -63.5670          60.5245     19.2676    -63.9193
          2      31.8010     -8.0561    -85.1020          31.8017      0.1321    -85.1687
          3     -60.6530   -114.4163     88.0209         -60.9947   -114.4085     96.5062
          (      44.0880    256.0499      0.2799 ) (      52.3876    256.4760      0.2825 )
   18     1      85.6992     12.3073     58.2963          93.9245     12.3648     57.9440
          2     -29.3980    -14.2883     -3.4253         -29.3973     -6.1002     -3.4920
          3     110.4942     13.2771    101.7747         110.1525     13.2850    110.2599
          (      57.7285    196.3203      0.6922 ) (      66.0281    196.0729      0.6884 )
   19     1      76.6727    102.5254     -0.2572          84.8980    102.5829     -0.6095
          2      68.1552     23.8811    -50.3140          68.1559     32.0692    -50.3807
          3     -13.8003    -54.7989    118.9310         -14.1420    -54.7910    127.4163
          (      73.1616    218.3719     -0.3331 ) (      81.4612    218.7046     -0.3289 )
   20     1      67.5327    -62.9299    -37.0686          75.7580    -62.8724    -37.4209
          2     -19.4206      3.4882     55.9364         -19.4199     11.6763     55.8697
          3     -52.8769     93.0878     98.7753         -53.2186     93.0956    107.2605
          (      56.5987    212.8243      0.2847 ) (      64.8983    213.0883      0.2887 )
   21     1     -33.4958   -110.8803     -5.7430         -25.2704   -110.8229     -6.0953
          2    -106.8869    -65.1372     28.1378        -106.8862    -56.9491     28.0710
          3     -33.1698     73.4853     66.7055         -33.5115     73.4932     75.1907
          (     -10.6425    275.4254     -0.3051 ) (      -2.3429    275.6938     -0.3021 )
   22     1     -85.1088     64.7469     62.7935         -76.8835     64.8044     62.4412
          2      49.1138      1.1231    -57.2505          49.1144      9.3112    -57.3172
          3      41.4246    -62.2518      2.8529          41.0829    -62.2439     11.3381
          (     -27.0443    211.6179     -0.4802 ) (     -18.7447    211.5253     -0.4768 )
   23     1     -69.5347     65.2075     19.9876         -61.3093     65.2650     19.6353
          2      73.0339    -10.0460     16.5243          73.0346     -1.8579     16.4576
          3      27.2947     37.9431     56.6860          26.9530     37.9509     65.1713
          (      -7.6315    198.6135     -0.2489 ) (       0.6680    198.5891     -0.2522 )
   24     1      15.8694    -41.3390     -5.0479          24.0947    -41.2815     -5.4002
          2     -55.8831     22.2828    -31.4537         -55.8824     30.4709    -31.5204
          3     -11.0011    -54.1229     35.0596         -11.3428    -54.1150     43.5448
          (      24.4039    130.8197     -0.2297 ) (      32.7035    130.8546     -0.2386 )
   25     1     -92.5614     42.5563    -20.9482         -84.3361     42.6138    -21.3005
          2      14.6836    -85.6346     23.9536          14.6843    -77.4465     23.8869
          3     -18.6003     -1.1392    -47.6727         -18.9420     -1.1313    -39.1874
          (     -75.2896     84.2740     -0.5013 ) (     -66.9900     84.8797     -0.4924 )
   26     1    -129.9780    -20.7335     31.4492        -121.7527    -20.6760     31.0969
          2     -19.5291    -81.8714     -5.7582         -19.5285    -73.6833     -5.8250
          3      -6.8699    -12.4658    -82.0051          -7.2116    -12.4580    -73.5198
          (     -97.9515     73.9805     -0.2974 ) (     -89.6519     73.8086     -0.3013 )
   27     1    -129.9780    -20.7335     31.4492        -121.7527    -20.6760     31.0969
          2     -19.5291    -81.8714     -5.7582         -19.5285    -73.6833     -5.8250
          3      -6.8699    -12.4658    -82.0051          -7.2116    -12.4580    -73.5198
          (     -97.9515     73.9805     -0.2974 ) (     -89.6519     73.8086     -0.3013 )
   28     1     -92.5614     42.5563    -20.9482         -84.3361     42.6138    -21.3005
          2      14.6836    -85.6346     23.9536          14.6843    -77.4465     23.8869
          3     -18.6003     -1.1392    -47.6727         -18.9420     -1.1313    -39.1874
          (     -75.2896     84.2740     -0.5013 ) (     -66.9900     84.8797     -0.4924 )
   29     1      85.6992     12.3073     58.2963          93.9245     12.3648     57.9440
          2     -29.3980    -14.2883     -3.4253         -29.3973     -6.1002     -3.4920
          3     110.4942     13.2771    101.7747         110.1525     13.2850    110.2599
          (      57.7285    196.3203      0.6922 ) (      66.0281    196.0729      0.6884 )
   30     1      52.2992     19.2101    -63.5670          60.5245     19.2676    -63.9193
          2      31.8010     -8.0561    -85.1020          31.8017      0.1321    -85.1687
          3     -60.6530   -114.4163     88.0209         -60.9947   -114.4085     96.5062
          (      44.0880    256.0499      0.2799 ) (      52.3876    256.4760      0.2825 )
   31     1      67.5327    -62.9299    -37.0686          75.7580    -62.8724    -37.4209
          2     -19.4206      3.4882     55.9364         -19.4199     11.6763     55.8697
          3     -52.8769     93.0878     98.7753         -53.2186     93.0956    107.2605
          (      56.5987    212.8243      0.2847 ) (      64.8983    213.0883      0.2887 )
   32     1      76.6727    102.5254     -0.2572          84.8980    102.5829     -0.6095
          2      68.1552     23.8811    -50.3140          68.1559     32.0692    -50.3807
          3     -13.8003    -54.7989    118.9310         -14.1420    -54.7910    127.4163
          (      73.1616    218.3719     -0.3331 ) (      81.4612    218.7046     -0.3289 )
   33     1     573.0309     -0.5069     -3.3757         581.2562     -0.4494     -3.7280
          2      -5.4991    566.6048      2.3165          -5.4984    574.7929      2.2498
          3       3.6278      1.3493    568.5715           3.2861      1.3571    577.0567
          (     569.4024      9.6388      0.0321 ) (     577.7020      9.5677      0.0456 )
   34     1     589.2723     12.5973      5.1812         597.4976     12.6548      4.8288
          2       9.3058    567.6286     -9.2279           9.3064    575.8167     -9.2946
          3      11.4178     -3.0599    568.0550          11.0761     -3.0521    576.5403
          (     574.9853     38.9266      0.0835 ) (     583.2849     38.6146      0.0796 )
   35     1     560.0315      1.1265      3.9122         568.2568      1.1840      3.5598
          2       0.5797    569.4576     -9.0322           0.5804    577.6457     -9.0989
          3      -2.4682     -1.7610    563.7316          -2.8099     -1.7531    572.2169
          (     564.4069     13.5435      0.6801 ) (     572.7065     13.3173      0.7467 )
   36     1     563.3144      0.1689     -2.4056         571.5397      0.2264     -2.7580
          2       5.7061    566.6620      5.2899           5.7068    574.8501      5.2231
          3      -1.8930      3.4931    567.3199          -2.2347      3.5009    575.8051
          (     565.7655     12.1110     -0.1978 ) (     574.0650     12.3658     -0.2571 )
   37     1    -100.2899    557.4508    273.1988         -92.0646    557.5083    272.8464
          2     537.6148   1081.3848    529.8080         537.6155   1089.5729    529.7413
          3     190.7495    456.6830   -217.4800         190.4077    456.6908   -208.9948
          (     254.5383   1876.8714      0.8898 ) (     262.8378   1876.3099      0.8905 )
   38     1    -100.2899    557.4508    273.1988         -92.0646    557.5083    272.8464
          2     537.6148   1081.3848    529.8080         537.6155   1089.5729    529.7413
          3     190.7495    456.6830   -217.4800         190.4077    456.6908   -208.9948
          (     254.5383   1876.8714      0.8898 ) (     262.8378   1876.3099      0.8905 )
   39     1     434.7936    732.6976    -93.4776         443.0190    732.7551    -93.8299
          2     868.1167    675.0661    170.4908         868.1174    683.2542    170.4240
          3     -91.4840     97.0828   -282.3429         -91.8257     97.0906   -273.8577
          (     275.8389   1792.2343      0.6474 ) (     284.1385   1792.3449      0.6469 )
   40     1    -329.3264    350.8698     61.0980        -321.1011    350.9273     60.7457
          2     367.0865   1305.6618    656.8373         367.0871   1313.8500    656.7706
          3      73.4481    675.7305   -114.1098          73.1064    675.7383   -105.6246
          (     287.4085   2090.1644      0.8681 ) (     295.7081   2090.3274      0.8674 )
   41     1     434.7936    732.6976    -93.4776         443.0190    732.7551    -93.8299
          2     868.1167    675.0661    170.4908         868.1174    683.2542    170.4240
          3     -91.4840     97.0828   -282.3429         -91.8257     97.0906   -273.8577
          (     275.8389   1792.2343      0.6474 ) (     284.1385   1792.3449      0.6469 )
   42     1    -329.3264    350.8698     61.0980        -321.1011    350.9273     60.7457
          2     367.0865   1305.6618    656.8373         367.0871   1313.8500    656.7706
          3      73.4481    675.7305   -114.1098          73.1064    675.7383   -105.6246
          (     287.4085   2090.1644      0.8681 ) (     295.7081   2090.3274      0.8674 )
   43     1     -15.8581    353.7790     83.4173          -7.6328    353.8365     83.0650
          2     461.6709   1356.4926    382.2827         461.6716   1364.6807    382.2159
          3     -15.0172    356.6669   -347.0270         -15.3589    356.6747   -338.5418
          (     331.2025   1970.5063      0.6787 ) (     339.5021   1970.3030      0.6786 )
   44     1     -15.8581    353.7790     83.4173          -7.6328    353.8365     83.0650
          2     461.6709   1356.4926    382.2827         461.6716   1364.6807    382.2159
          3     -15.0172    356.6669   -347.0270         -15.3589    356.6747   -338.5418
          (     331.2025   1970.5063      0.6787 ) (     339.5021   1970.3030      0.6786 )
   45     1     310.8546    109.6507     58.6102         319.0799    109.7082     58.2579
          2     149.6131    321.3405    101.4245         149.6138    329.5286    101.3578
          3      58.8835     63.6101    350.5567          58.5418     63.6180    359.0419
          (     327.5839    324.7009      0.3587 ) (     335.8835    324.6456      0.3551 )
   46     1     439.1223     27.8418    -95.0142         447.3476     27.8993    -95.3665
          2     124.9895    205.1463    -46.7859         124.9901    213.3344    -46.8526
          3     -68.5005    -50.3948    350.4776         -68.8422    -50.3869    358.9629
          (     331.5821    335.7122      0.2657 ) (     339.8816    336.1005      0.2671 )
   47     1     455.3433   -114.6793    -13.8383         463.5686   -114.6218    -14.1906
          2     -87.5165    204.9225    -94.7673         -87.5158    213.1106    -94.8340
          3      25.8669   -130.5290    276.4236          25.5252   -130.5212    284.9088
          (     312.2298    396.5073     -0.1465 ) (     320.5294    396.4132     -0.1492 )
   48     1     447.9698     59.5826     65.0231         456.1951     59.6400     64.6708
          2     -15.8311     19.8817     55.7330         -15.8305     28.0698     55.6663
          3      60.8935     70.1017    344.7613          60.5518     70.1096    353.2465
          (     270.8709    474.7310     -0.3237 ) (     279.1705    474.5299     -0.3263 )
   49     1     455.3433   -114.6793    -13.8383         463.5686   -114.6218    -14.1906
          2     -87.5165    204.9225    -94.7673         -87.5158    213.1106    -94.8340
          3      25.8669   -130.5290    276.4236          25.5252   -130.5212    284.9088
          (     312.2298    396.5073     -0.1465 ) (     320.5294    396.4132     -0.1492 )
   50     1     439.1223     27.8418    -95.0142         447.3476     27.8993    -95.3665
          2     124.9895    205.1463    -46.7859         124.9901    213.3344    -46.8526
          3     -68.5005    -50.3948    350.4776         -68.8422    -50.3869    358.9629
          (     331.5821    335.7122      0.2657 ) (     339.8816    336.1005      0.2671 )
   51     1     310.8546    109.6507     58.6102         319.0799    109.7082     58.2579
          2     149.6131    321.3405    101.4245         149.6138    329.5286    101.3578
          3      58.8835     63.6101    350.5567          58.5418     63.6180    359.0419
          (     327.5839    324.7009      0.3587 ) (     335.8835    324.6456      0.3551 )
   52     1     447.9698     59.5826     65.0231         456.1951     59.6400     64.6708
          2     -15.8311     19.8817     55.7330         -15.8305     28.0698     55.6663
          3      60.8935     70.1017    344.7613          60.5518     70.1096    353.2465
          (     270.8709    474.7310     -0.3237 ) (     279.1705    474.5299     -0.3263 )
   53     1     429.7336   -167.0872    -40.6693         437.9590   -167.0297    -41.0216
          2    -185.7756    433.8927     59.7266        -185.7749    442.0808     59.6599
          3     -32.3839     35.3979    480.2235         -32.7256     35.4057    488.7087
          (     447.9499    376.5497     -0.0727 ) (     456.2495    376.6649     -0.0725 )
   54     1     515.8960    -41.7582    -12.9440         524.1213    -41.7007    -13.2963
          2    -108.5678    340.9260     18.9895        -108.5671    349.1141     18.9228
          3      12.7535    -12.8783    409.6342          12.4118    -12.8705    418.1195
          (     422.1521    230.7710      0.1618 ) (     430.4517    230.7588      0.1596 )
   55     1     515.8960    -41.7582    -12.9440         524.1213    -41.7007    -13.2963
          2    -108.5678    340.9260     18.9895        -108.5671    349.1141     18.9228
          3      12.7535    -12.8783    409.6342          12.4118    -12.8705    418.1195
          (     422.1521    230.7710      0.1618 ) (     430.4517    230.7588      0.1596 )
   56     1     429.7336   -167.0872    -40.6693         437.9590   -167.0297    -41.0216
          2    -185.7756    433.8927     59.7266        -185.7749    442.0808     59.6599
          3     -32.3839     35.3979    480.2235         -32.7256     35.4057    488.7087
          (     447.9499    376.5497     -0.0727 ) (     456.2495    376.6649     -0.0725 )
```

The susceptibility's mean is -308.1. For a cell of 753.7 Å³ that is -0.679×10⁻⁶ by volume, so the sample's own field adds −(8π/3) × (-0.679) = 5.69 ppm. Atom 1's tensor without that term has the diagonal 28.03, -9.17, -2.55, whose mean is 5.44. With the term, and averaged over like atoms, O1 has 11.12 ppm. Like atoms differ by at most 0.00 ppm before they are averaged.

| Site | σ₁₁ | σ₂₂ | σ₃₃ | Isotropic |
| --- | --- | --- | --- | --- |
| O1 | -87.4 | 7.0 | 113.8 | 11.1 |
| O2 | -71.8 | -31.2 | 84.9 | -6.0 |
| O3 | -66.7 | -45.2 | 112.7 | 0.3 |
| O4 | -40.2 | -0.8 | 197.4 | 52.1 |
| O5 | -114.5 | -16.0 | 128.5 | -0.7 |
| O6 | -72.9 | 132.3 | 164.7 | 74.7 |
| O7 | -110.0 | 14.8 | 89.3 | -1.9 |
| O8 | -40.2 | 40.3 | 90.2 | 30.1 |
| O9 | -156.5 | 22.8 | 118.9 | -5.0 |
| O10 | -144.3 | 12.6 | 67.6 | -21.4 |
| O11 | -66.2 | 25.4 | 190.1 | 49.8 |
| O12 | -12.1 | 18.2 | 184.1 | 63.4 |
| O13 | -42.8 | 103.1 | 176.2 | 78.8 |
| O14 | -34.0 | 41.9 | 178.9 | 62.3 |
| O15 | -119.3 | -55.4 | -34.1 | -69.6 |
| O16 | -132.9 | -84.7 | -59.1 | -92.3 |
| Mg1 | 570.4 | 575.3 | 579.6 | 575.1 |
| Mg2 | 561.7 | 579.7 | 600.6 | 580.7 |
| Mg3 | 564.8 | 567.1 | 578.4 | 570.1 |
| Mg4 | 564.6 | 572.5 | 577.3 | 571.5 |
| Cu1 | -399.4 | -296.9 | 1477.1 | 260.2 |
| Cu2 | -421.4 | -105.2 | 1371.1 | 281.5 |
| Cu3 | -449.9 | -311.4 | 1640.6 | 293.1 |
| Cu4 | -425.2 | -109.1 | 1545.0 | 336.9 |
| Se1 | 189.8 | 294.9 | 515.1 | 333.3 |
| Se2 | 184.0 | 307.6 | 520.2 | 337.3 |
| Se3 | 110.1 | 337.7 | 506.0 | 317.9 |
| Se4 | 13.4 | 328.1 | 488.1 | 276.6 |
| Se5 | 260.9 | 462.9 | 637.1 | 453.6 |
| Se6 | 318.7 | 415.8 | 549.0 | 427.8 |

| Site | Atoms | Isotropic shielding (ppm) | Span (ppm) | Skew |
| --- | --- | --- | --- | --- |
| O1 | 2 | 23.4 ± 12.3 | 211.9 ± 10.8 | +0.07 |
| O2 | 2 | 14.5 ± 20.5 | 168.2 ± 11.5 | +0.39 |
| O3 | 2 | 0.1 ± 0.2 | 165.3 ± 14.1 | +0.46 |
| O4 | 2 | 62.3 ± 10.2 | 241.7 ± 4.1 | +0.35 |
| O5 | 2 | -8.6 ± 7.9 | 216.4 ± 26.6 | +0.10 |
| O6 | 2 | 63.8 ± 11.0 | 223.4 ± 14.2 | -0.75 |
| O7 | 2 | 0.3 ± 2.3 | 198.9 ± 0.4 | -0.36 |
| O8 | 2 | 26.4 ± 3.7 | 144.7 ± 14.3 | -0.65 |
| O9 | 2 | -13.8 ± 8.9 | 259.3 ± 16.1 | -0.26 |
| O10 | 2 | -12.6 ± 8.8 | 180.1 ± 31.8 | -0.50 |
| O11 | 2 | 42.5 ± 7.3 | 249.1 ± 7.2 | +0.35 |
| O12 | 2 | 57.2 ± 6.3 | 184.3 ± 11.9 | +0.74 |
| O13 | 2 | 90.3 ± 11.5 | 221.2 ± 2.1 | -0.25 |
| O14 | 2 | 58.7 ± 3.6 | 182.9 ± 30.0 | +0.07 |
| O15 | 2 | -74.0 ± 4.4 | 81.9 ± 3.3 | -0.68 |
| O16 | 2 | -83.7 ± 8.5 | 50.0 ± 23.8 | +0.26 |
| Mg1 | 1 | 577.9 ± 2.8 | 15.1 ± 6.0 | -0.40 |
| Mg2 | 1 | 581.6 ± 0.9 | 31.3 ± 7.6 | -0.82 |
| Mg3 | 1 | 576.0 ± 5.9 | 16.4 ± 2.8 | +0.79 |
| Mg4 | 1 | 572.1 ± 0.7 | 22.5 ± 9.8 | -0.07 |
| Cu1 | 2 | 240.1 ± 20.2 | 1866.4 ± 10.1 | +0.93 |
| Cu2 | 2 | 257.7 ± 23.9 | 1885.3 ± 92.8 | +0.59 |
| Cu3 | 2 | 282.3 ± 10.8 | 2099.9 ± 9.3 | +0.87 |
| Cu4 | 2 | 317.4 ± 19.5 | 1986.5 ± 16.3 | +0.73 |
| Se1 | 2 | 322.1 ± 11.1 | 304.7 ± 20.6 | +0.54 |
| Se2 | 2 | 320.2 ± 17.0 | 339.5 ± 3.3 | +0.59 |
| Se3 | 2 | 302.8 ± 15.2 | 370.6 ± 25.3 | -0.08 |
| Se4 | 2 | 250.2 ± 26.3 | 485.3 ± 10.6 | -0.15 |
| Se5 | 2 | 448.5 ± 5.1 | 364.2 ± 12.0 | +0.00 |
| Se6 | 2 | 440.4 ± 12.6 | 243.4 ± 13.1 | +0.05 |

### CuSeO3, a competing phase

It has no shieldings, since it has unpaired electrons, whose field at a nucleus outweighs the orbital shielding.

### MgSeO3, a competing phase

Within 0.02 Å its space group is C2/c, and its cell of 80 atoms has these vectors in Å, which fix x, y and z: a₁ = (7.7542, -4.9686, 0.0000); a₂ = (7.7542, 4.9686, 0.0000); a₃ = (-5.2506, 0.0000, 13.8747). Each atom's number in VASP's tables for this cell (a supercell has its own), its site and its fractional coordinates are:

```
  1 O1    0.48047 0.94014 0.65581
  2 O2    0.49122 0.27991 0.69946
  3 O3    0.13378 0.19229 0.11917
  4 O4    0.71214 0.67202 0.47456
  5 O4    0.67202 0.71214 0.97456
  6 O5    0.50726 0.88016 0.83453
  7 O6    0.02359 0.63590 0.04709
  8 O7    0.92384 0.38779 0.47883
  9 O3    0.19229 0.13378 0.61917
 10 O7    0.07616 0.61222 0.52117
 11 O4    0.28786 0.32798 0.52545
 12 O5    0.11984 0.49274 0.66547
 13 O8    0.15043 0.14196 0.32444
 14 O6    0.36410 0.97641 0.45291
 15 O9    0.24753 0.36267 0.32301
 16 O10   0.01574 0.04898 0.92321
 17 O7    0.38778 0.92384 0.97883
 18 O11   0.32696 0.89867 0.16486
 19 O6    0.63590 0.02359 0.54709
 20 O2    0.72009 0.50878 0.80054
 21 O2    0.27991 0.49122 0.19946
 22 O5    0.49274 0.11984 0.16547
 23 O6    0.97641 0.36410 0.95291
 24 O11   0.67304 0.10133 0.83514
 25 O10   0.98426 0.95102 0.07679
 26 O2    0.50878 0.72009 0.30054
 27 O9    0.75247 0.63733 0.67700
 28 O1    0.05986 0.51953 0.84419
 29 O12   0.20006 0.72847 0.95352
 30 O11   0.89867 0.32696 0.66486
 31 O7    0.61221 0.07616 0.02117
 32 O12   0.27153 0.79994 0.54648
 33 O11   0.10133 0.67304 0.33514
 34 O8    0.85804 0.84957 0.17556
 35 O9    0.63733 0.75247 0.17700
 36 O8    0.14196 0.15043 0.82444
 37 O8    0.84957 0.85804 0.67556
 38 O9    0.36267 0.24753 0.82301
 39 O1    0.94014 0.48047 0.15581
 40 O3    0.86622 0.80771 0.88083
 41 O10   0.95102 0.98426 0.57679
 42 O5    0.88016 0.50726 0.33453
 43 O3    0.80771 0.86622 0.38083
 44 O12   0.72847 0.20006 0.45352
 45 O4    0.32798 0.28786 0.02545
 46 O10   0.04898 0.01574 0.42321
 47 O1    0.51953 0.05986 0.34419
 48 O12   0.79994 0.27153 0.04648
 49 Mg1   0.81275 0.04638 0.96639
 50 Mg2   0.87681 0.58880 0.91807
 51 Mg3   0.86859 0.68102 0.25773
 52 Mg4   0.89292 0.62909 0.59281
 53 Mg3   0.13141 0.31898 0.74227
 54 Mg4   0.62909 0.89292 0.09281
 55 Mg3   0.68102 0.86859 0.75773
 56 Mg2   0.41120 0.12319 0.58193
 57 Mg1   0.95362 0.18725 0.53361
 58 Mg2   0.12318 0.41120 0.08193
 59 Mg4   0.37091 0.10708 0.90719
 60 Mg1   0.18725 0.95362 0.03361
 61 Mg4   0.10707 0.37091 0.40719
 62 Mg3   0.31898 0.13141 0.24227
 63 Mg2   0.58880 0.87682 0.41807
 64 Mg1   0.04638 0.81275 0.46639
 65 Se1   0.03345 0.79921 0.13613
 66 Se2   0.93557 0.29357 0.14860
 67 Se2   0.06443 0.70643 0.85140
 68 Se3   0.51079 0.23948 0.10365
 69 Se1   0.96655 0.20079 0.86387
 70 Se1   0.20079 0.96655 0.36387
 71 Se2   0.70643 0.06443 0.35140
 72 Se4   0.71269 0.47530 0.68174
 73 Se3   0.48921 0.76052 0.89635
 74 Se4   0.52470 0.28731 0.81826
 75 Se1   0.79921 0.03345 0.63613
 76 Se2   0.29357 0.93557 0.64860
 77 Se4   0.47530 0.71269 0.18174
 78 Se3   0.23948 0.51079 0.60365
 79 Se3   0.76052 0.48921 0.39635
 80 Se4   0.28731 0.52470 0.31826
```

| Site | Atoms in the cell | Neighbours (within 1.2 times either atom's nearest, as they are or scaled by covalent radii, with no atom but hydrogen between; a cation among anions lists only those) |
| --- | --- | --- |
| O1 | 4 | 1 Se at 1.71 Å; 2 Mg at 2.01–2.06 Å |
| O2 | 4 | 1 Se at 1.68 Å; 1 Mg at 2.07 Å |
| O3 | 4 | 1 Se at 1.79 Å; 3 Mg at 2.12–2.20 Å |
| O4 | 4 | 1 Se at 1.70 Å; 2 Mg at 2.03 Å |
| O5 | 4 | 1 Se at 1.71 Å; 2 Mg at 2.09–2.18 Å |
| O6 | 4 | 1 Se at 1.70 Å; 2 Mg at 2.03–2.04 Å |
| O7 | 4 | 1 Se at 1.74 Å; 3 Mg at 2.12–2.32 Å |
| O8 | 4 | 1 Se at 1.72 Å; 2 Mg at 2.04–2.20 Å |
| O9 | 4 | 1 Se at 1.70 Å; 2 Mg at 2.02–2.04 Å |
| O10 | 4 | 1 Se at 1.70 Å; 2 Mg at 2.03–2.16 Å |
| O11 | 4 | 1 Se at 1.72 Å; 2 Mg at 2.06–2.09 Å |
| O12 | 4 | 1 Se at 1.67 Å; 1 Mg at 2.03 Å |
| Mg1 | 4 | 6 O at 2.03–2.16 Å |
| Mg2 | 4 | 6 O at 2.03–2.20 Å |
| Mg3 | 4 | 6 O at 2.01–2.20 Å |
| Mg4 | 4 | 6 O at 2.02–2.32 Å |
| Se1 | 4 | 3 O at 1.70–1.72 Å |
| Se2 | 4 | 3 O at 1.67–1.79 Å |
| Se3 | 4 | 3 O at 1.70–1.74 Å |
| Se4 | 4 | 3 O at 1.68–1.72 Å |

The main mesh makes the crystal repeat after at least 14.8 Å, with 4 k-points. On it r²SCAN-L's least direct gap is 4.20 eV. VASP's susceptibility, in 10⁻⁶ cm³ per mole of cells, and its tensors, in ppm, are:

```
Approximate magnetic susceptibility, vGv (10^-6 cm^3/mole)
     1       -504.336377          0.000000          6.590707
     2          0.000000       -521.398667          0.000000
     3          7.848778          0.000000       -505.588481

CSA tensor (J. Mason, Solid State Nucl. Magn. Reson. 2, 285 (1993))
  for chemical shielding  (including the isotropic core contribution)
  BDIR labels direction of applied magnetic field (i.e. B0)
  For BDIR==1, B0 along x-axis, etc.
  Induced field listed along cartesian directions for each BDIR
 ------------------------------------------------------------------------------------------
                 EXCLUDING G=0 CONTRIBUTION              INCLUDING G=0 CONTRIBUTION
 ------------------------------------------------------------------------------------------
  ion  BDIR            X           Y           Z                X           Y           Z
          (   iso_shield        span        skew ) (   iso_shield        span        skew )
 ------------------------------------------------------------------------------------------
    1     1     101.9377      0.7941     -4.4907         110.0648      0.7941     -4.4969
          2      -7.0749     78.0276     29.1611          -7.0749     86.3096     29.1611
          3      -0.5171     34.2075    -20.4129          -0.5439     34.2075    -12.2415
          (      53.1841    132.5939     -0.7527 ) (      61.3776    132.5515     -0.7545 )
    2     1     -44.5226    -57.2720     24.0384         -36.3956    -57.2720     24.0321
          2     -51.3653     61.3547     -6.1707         -51.3653     69.6366     -6.1707
          3       9.8655    -10.2396     51.3002           9.8387    -10.2396     59.4716
          (      22.7107    158.3593     -0.4647 ) (      30.9042    158.4467     -0.4643 )
    3     1     100.9453    -31.0650      4.5234         109.0723    -31.0650      4.5172
          2     -64.2834     75.7325     49.6170         -64.2834     84.0145     49.6170
          3       8.8591     55.5824    -12.0910           8.8323     55.5824     -3.9196
          (      54.8623    184.9165     -0.1412 ) (      63.0557    184.9191     -0.1409 )
    4     1      41.0543     65.2249      8.6047          49.1814     65.2249      8.5984
          2      46.2941     27.9987     37.1517          46.2941     36.2806     37.1517
          3      14.1597     13.9207     96.0510          14.1329     13.9207    104.2224
          (      55.0347    142.2873     -0.2815 ) (      63.2281    142.2501     -0.2815 )
    5     1      41.0543    -65.2249      8.6047          49.1814    -65.2249      8.5984
          2     -46.2941     27.9987    -37.1517         -46.2941     36.2806    -37.1517
          3      14.1597    -13.9207     96.0510          14.1329    -13.9207    104.2224
          (      55.0347    142.2873     -0.2815 ) (      63.2281    142.2501     -0.2815 )
    6     1      76.5184     17.3029    -32.5799          84.6454     17.3029    -32.5862
          2       9.5388     70.5721    -14.8681           9.5388     78.8540    -14.8681
          3     -20.7649    -35.9204    -19.2517         -20.7917    -35.9204    -11.0803
          (      42.6129    129.4945     -0.3999 ) (      50.8064    129.5238     -0.4003 )
    7     1      88.0679     -5.5340     -1.2281          96.1950     -5.5340     -1.2344
          2      -8.0154    -12.4605     41.4419          -8.0154     -4.1786     41.4419
          3      11.6711     43.1749     80.6320          11.6443     43.1749     88.8034
          (      52.0798    127.0273     -0.8481 ) (      60.2733    126.9326     -0.8474 )
    8     1      -7.6670    -49.0667     13.0654           0.4600    -49.0667     13.0592
          2     -43.6377     72.5019    -28.7689         -43.6377     80.7838    -28.7689
          3       8.2888    -36.6358     90.7959           8.2620    -36.6358     98.9673
          (      51.8769    155.5051     -0.1206 ) (      60.0704    155.5611     -0.1210 )
    9     1     100.9453     31.0650      4.5234         109.0723     31.0650      4.5172
          2      64.2834     75.7325    -49.6170          64.2834     84.0145    -49.6170
          3       8.8591    -55.5824    -12.0910           8.8323    -55.5824     -3.9196
          (      54.8623    184.9165     -0.1412 ) (      63.0557    184.9191     -0.1409 )
   10     1      -7.6670    -49.0667     13.0654           0.4600    -49.0667     13.0592
          2     -43.6377     72.5019    -28.7689         -43.6377     80.7838    -28.7689
          3       8.2888    -36.6358     90.7959           8.2620    -36.6358     98.9673
          (      51.8769    155.5051     -0.1206 ) (      60.0704    155.5611     -0.1210 )
   11     1      41.0543     65.2249      8.6047          49.1814     65.2249      8.5984
          2      46.2941     27.9987     37.1517          46.2941     36.2806     37.1517
          3      14.1597     13.9207     96.0510          14.1329     13.9207    104.2224
          (      55.0347    142.2873     -0.2815 ) (      63.2281    142.2501     -0.2815 )
   12     1      76.5184    -17.3029    -32.5799          84.6454    -17.3029    -32.5862
          2      -9.5388     70.5721     14.8681          -9.5388     78.8540     14.8681
          3     -20.7649     35.9204    -19.2517         -20.7917     35.9204    -11.0803
          (      42.6129    129.4945     -0.3999 ) (      50.8064    129.5238     -0.4003 )
   13     1     100.8757     13.6211     -4.9736         109.0028     13.6211     -4.9799
          2      26.5889     94.6040    -46.2060          26.5889    102.8859    -46.2060
          3       6.5067    -50.8548     -4.8676           6.4799    -50.8548      3.3038
          (      63.5374    152.4763     -0.4910 ) (      71.7308    152.5141     -0.4903 )
   14     1      88.0679      5.5340     -1.2281          96.1950      5.5340     -1.2344
          2       8.0154    -12.4605    -41.4419           8.0154     -4.1786    -41.4419
          3      11.6711    -43.1749     80.6320          11.6443    -43.1749     88.8034
          (      52.0798    127.0273     -0.8481 ) (      60.2733    126.9326     -0.8474 )
   15     1     129.7845     23.3004    -10.5250         137.9115     23.3004    -10.5312
          2      16.2184     44.5661     41.6444          16.2184     52.8481     41.6444
          3      -6.2018     35.6588     22.4344          -6.2286     35.6588     30.6058
          (      65.5950    143.3545     -0.1310 ) (      73.7885    143.2804     -0.1320 )
   16     1      -4.6499     25.6046    -24.5482           3.4771     25.6046    -24.5545
          2      30.1856     97.0125     21.6983          30.1856    105.2945     21.6983
          3     -44.8187     27.6407     73.5497         -44.8455     27.6407     81.7211
          (      55.3041    140.5783     -0.5413 ) (      63.4976    140.6984     -0.5409 )
   17     1      -7.6670     49.0667     13.0654           0.4600     49.0667     13.0592
          2      43.6377     72.5019     28.7689          43.6377     80.7838     28.7689
          3       8.2888     36.6358     90.7959           8.2620     36.6358     98.9673
          (      51.8769    155.5051     -0.1206 ) (      60.0704    155.5611     -0.1210 )
   18     1      54.4282     34.9804    -63.4834          62.5552     34.9804    -63.4897
          2      32.6308    118.9963      9.3781          32.6308    127.2782      9.3781
          3     -51.8158     14.1166    -12.2742         -51.8426     14.1166     -4.1028
          (      53.7168    184.6812     -0.3685 ) (      61.9102    184.7843     -0.3681 )
   19     1      88.0679      5.5340     -1.2281          96.1950      5.5340     -1.2344
          2       8.0154    -12.4605    -41.4419           8.0154     -4.1786    -41.4419
          3      11.6711    -43.1749     80.6320          11.6443    -43.1749     88.8034
          (      52.0798    127.0273     -0.8481 ) (      60.2733    126.9326     -0.8474 )
   20     1     -44.5226     57.2720     24.0384         -36.3956     57.2720     24.0321
          2      51.3653     61.3547      6.1707          51.3653     69.6366      6.1707
          3       9.8655     10.2396     51.3002           9.8387     10.2396     59.4716
          (      22.7107    158.3593     -0.4647 ) (      30.9042    158.4467     -0.4643 )
   21     1     -44.5226     57.2720     24.0384         -36.3956     57.2720     24.0321
          2      51.3653     61.3547      6.1707          51.3653     69.6366      6.1707
          3       9.8655     10.2396     51.3002           9.8387     10.2396     59.4716
          (      22.7107    158.3593     -0.4647 ) (      30.9042    158.4467     -0.4643 )
   22     1      76.5184     17.3029    -32.5799          84.6454     17.3029    -32.5862
          2       9.5388     70.5721    -14.8681           9.5388     78.8540    -14.8681
          3     -20.7649    -35.9204    -19.2517         -20.7917    -35.9204    -11.0803
          (      42.6129    129.4945     -0.3999 ) (      50.8064    129.5238     -0.4003 )
   23     1      88.0679     -5.5340     -1.2281          96.1950     -5.5340     -1.2344
          2      -8.0154    -12.4605     41.4419          -8.0154     -4.1786     41.4419
          3      11.6711     43.1749     80.6320          11.6443     43.1749     88.8034
          (      52.0798    127.0273     -0.8481 ) (      60.2733    126.9326     -0.8474 )
   24     1      54.4282     34.9804    -63.4834          62.5552     34.9804    -63.4897
          2      32.6308    118.9963      9.3781          32.6308    127.2782      9.3781
          3     -51.8158     14.1166    -12.2742         -51.8426     14.1166     -4.1028
          (      53.7168    184.6812     -0.3685 ) (      61.9102    184.7843     -0.3681 )
   25     1      -4.6499     25.6046    -24.5482           3.4771     25.6046    -24.5545
          2      30.1856     97.0125     21.6983          30.1856    105.2945     21.6983
          3     -44.8187     27.6407     73.5497         -44.8455     27.6407     81.7211
          (      55.3041    140.5783     -0.5413 ) (      63.4976    140.6984     -0.5409 )
   26     1     -44.5226    -57.2720     24.0384         -36.3956    -57.2720     24.0321
          2     -51.3653     61.3547     -6.1707         -51.3653     69.6366     -6.1707
          3       9.8655    -10.2396     51.3002           9.8387    -10.2396     59.4716
          (      22.7107    158.3593     -0.4647 ) (      30.9042    158.4467     -0.4643 )
   27     1     129.7845     23.3004    -10.5250         137.9115     23.3004    -10.5312
          2      16.2184     44.5661     41.6444          16.2184     52.8481     41.6444
          3      -6.2018     35.6588     22.4344          -6.2286     35.6588     30.6058
          (      65.5950    143.3545     -0.1310 ) (      73.7885    143.2804     -0.1320 )
   28     1     101.9377     -0.7941     -4.4907         110.0648     -0.7941     -4.4969
          2       7.0749     78.0276    -29.1611           7.0749     86.3096    -29.1611
          3      -0.5171    -34.2075    -20.4129          -0.5439    -34.2075    -12.2415
          (      53.1841    132.5939     -0.7527 ) (      61.3776    132.5515     -0.7545 )
   29     1     -74.6443      2.1386    -11.8791         -66.5172      2.1386    -11.8854
          2      22.4151     92.9117     10.9787          22.4151    101.1936     10.9787
          3       2.7441     -5.9204     29.2684           2.7173     -5.9204     37.4398
          (      15.8453    169.6337     -0.2399 ) (      24.0387    169.7882     -0.2393 )
   30     1      54.4282    -34.9804    -63.4834          62.5552    -34.9804    -63.4897
          2     -32.6308    118.9963     -9.3781         -32.6308    127.2782     -9.3781
          3     -51.8158    -14.1166    -12.2742         -51.8426    -14.1166     -4.1028
          (      53.7168    184.6812     -0.3685 ) (      61.9102    184.7843     -0.3681 )
   31     1      -7.6670     49.0667     13.0654           0.4600     49.0667     13.0592
          2      43.6377     72.5019     28.7689          43.6377     80.7838     28.7689
          3       8.2888     36.6358     90.7959           8.2620     36.6358     98.9673
          (      51.8769    155.5051     -0.1206 ) (      60.0704    155.5611     -0.1210 )
   32     1     -74.6443     -2.1386    -11.8791         -66.5172     -2.1386    -11.8854
          2     -22.4151     92.9117    -10.9787         -22.4151    101.1936    -10.9787
          3       2.7441      5.9204     29.2684           2.7173      5.9204     37.4398
          (      15.8453    169.6337     -0.2399 ) (      24.0387    169.7882     -0.2393 )
   33     1      54.4282    -34.9804    -63.4834          62.5552    -34.9804    -63.4897
          2     -32.6308    118.9963     -9.3781         -32.6308    127.2782     -9.3781
          3     -51.8158    -14.1166    -12.2742         -51.8426    -14.1166     -4.1028
          (      53.7168    184.6812     -0.3685 ) (      61.9102    184.7843     -0.3681 )
   34     1     100.8757    -13.6211     -4.9736         109.0028    -13.6211     -4.9799
          2     -26.5889     94.6040     46.2060         -26.5889    102.8859     46.2060
          3       6.5067     50.8548     -4.8676           6.4799     50.8548      3.3038
          (      63.5374    152.4763     -0.4910 ) (      71.7308    152.5141     -0.4903 )
   35     1     129.7845    -23.3004    -10.5250         137.9115    -23.3004    -10.5312
          2     -16.2184     44.5661    -41.6444         -16.2184     52.8481    -41.6444
          3      -6.2018    -35.6588     22.4344          -6.2286    -35.6588     30.6058
          (      65.5950    143.3545     -0.1310 ) (      73.7885    143.2804     -0.1320 )
   36     1     100.8757    -13.6211     -4.9736         109.0028    -13.6211     -4.9799
          2     -26.5889     94.6040     46.2060         -26.5889    102.8859     46.2060
          3       6.5067     50.8548     -4.8676           6.4799     50.8548      3.3038
          (      63.5374    152.4763     -0.4910 ) (      71.7308    152.5141     -0.4903 )
   37     1     100.8757     13.6211     -4.9736         109.0028     13.6211     -4.9799
          2      26.5889     94.6040    -46.2060          26.5889    102.8859    -46.2060
          3       6.5067    -50.8548     -4.8676           6.4799    -50.8548      3.3038
          (      63.5374    152.4763     -0.4910 ) (      71.7308    152.5141     -0.4903 )
   38     1     129.7845    -23.3004    -10.5250         137.9115    -23.3004    -10.5312
          2     -16.2184     44.5661    -41.6444         -16.2184     52.8481    -41.6444
          3      -6.2018    -35.6588     22.4344          -6.2286    -35.6588     30.6058
          (      65.5950    143.3545     -0.1310 ) (      73.7885    143.2804     -0.1320 )
   39     1     101.9377     -0.7941     -4.4907         110.0648     -0.7941     -4.4969
          2       7.0749     78.0276    -29.1611           7.0749     86.3096    -29.1611
          3      -0.5171    -34.2075    -20.4129          -0.5439    -34.2075    -12.2415
          (      53.1841    132.5939     -0.7527 ) (      61.3776    132.5515     -0.7545 )
   40     1     100.9453    -31.0650      4.5234         109.0723    -31.0650      4.5172
          2     -64.2834     75.7325     49.6170         -64.2834     84.0145     49.6170
          3       8.8591     55.5824    -12.0910           8.8323     55.5824     -3.9196
          (      54.8623    184.9165     -0.1412 ) (      63.0557    184.9191     -0.1409 )
   41     1      -4.6499    -25.6046    -24.5482           3.4771    -25.6046    -24.5545
          2     -30.1856     97.0125    -21.6983         -30.1856    105.2945    -21.6983
          3     -44.8187    -27.6407     73.5497         -44.8455    -27.6407     81.7211
          (      55.3041    140.5783     -0.5413 ) (      63.4976    140.6984     -0.5409 )
   42     1      76.5184    -17.3029    -32.5799          84.6454    -17.3029    -32.5862
          2      -9.5388     70.5721     14.8681          -9.5388     78.8540     14.8681
          3     -20.7649     35.9204    -19.2517         -20.7917     35.9204    -11.0803
          (      42.6129    129.4945     -0.3999 ) (      50.8064    129.5238     -0.4003 )
   43     1     100.9453     31.0650      4.5234         109.0723     31.0650      4.5172
          2      64.2834     75.7325    -49.6170          64.2834     84.0145    -49.6170
          3       8.8591    -55.5824    -12.0910           8.8323    -55.5824     -3.9196
          (      54.8623    184.9165     -0.1412 ) (      63.0557    184.9191     -0.1409 )
   44     1     -74.6443     -2.1386    -11.8791         -66.5172     -2.1386    -11.8854
          2     -22.4151     92.9117    -10.9787         -22.4151    101.1936    -10.9787
          3       2.7441      5.9204     29.2684           2.7173      5.9204     37.4398
          (      15.8453    169.6337     -0.2399 ) (      24.0387    169.7882     -0.2393 )
   45     1      41.0543    -65.2249      8.6047          49.1814    -65.2249      8.5984
          2     -46.2941     27.9987    -37.1517         -46.2941     36.2806    -37.1517
          3      14.1597    -13.9207     96.0510          14.1329    -13.9207    104.2224
          (      55.0347    142.2873     -0.2815 ) (      63.2281    142.2501     -0.2815 )
   46     1      -4.6499    -25.6046    -24.5482           3.4771    -25.6046    -24.5545
          2     -30.1856     97.0125    -21.6983         -30.1856    105.2945    -21.6983
          3     -44.8187    -27.6407     73.5497         -44.8455    -27.6407     81.7211
          (      55.3041    140.5783     -0.5413 ) (      63.4976    140.6984     -0.5409 )
   47     1     101.9377      0.7941     -4.4907         110.0648      0.7941     -4.4969
          2      -7.0749     78.0276     29.1611          -7.0749     86.3096     29.1611
          3      -0.5171     34.2075    -20.4129          -0.5439     34.2075    -12.2415
          (      53.1841    132.5939     -0.7527 ) (      61.3776    132.5515     -0.7545 )
   48     1     -74.6443      2.1386    -11.8791         -66.5172      2.1386    -11.8854
          2      22.4151     92.9117     10.9787          22.4151    101.1936     10.9787
          3       2.7441     -5.9204     29.2684           2.7173     -5.9204     37.4398
          (      15.8453    169.6337     -0.2399 ) (      24.0387    169.7882     -0.2393 )
   49     1     558.4736      3.1493      3.2605         566.6007      3.1493      3.2542
          2       1.8912    561.9161     -4.5018           1.8912    570.1981     -4.5018
          3       5.4458      0.1993    568.5696           5.4190      0.1993    576.7410
          (     562.9864     14.9960     -0.0517 ) (     571.1799     14.9854     -0.0631 )
   50     1     554.9941     -4.1125     -4.8067         563.1211     -4.1125     -4.8130
          2      -3.2483    557.6837      3.5401          -3.2483    565.9656      3.5401
          3      -2.6394      1.0769    549.8409          -2.6662      1.0769    558.0123
          (     554.1729     13.7909      0.2601 ) (     562.3663     13.8643      0.2555 )
   51     1     557.3548      1.1705      9.7253         565.4819      1.1705      9.7191
          2      -1.5397    568.4003      4.5067          -1.5397    576.6822      4.5067
          3       5.4213      2.4778    570.8748           5.3945      2.4778    579.0462
          (     565.5433     21.8448     -0.2300 ) (     573.7368     21.8699     -0.2385 )
   52     1     540.2590     -2.8853      1.2530         548.3861     -2.8853      1.2468
          2      -5.1117    556.7238     -4.1843          -5.1117    565.0057     -4.1843
          3       1.7610     -3.4704    556.7094           1.7342     -3.4704    564.8808
          (     551.2307     21.9617     -0.2549 ) (     559.4242     22.0502     -0.2577 )
   53     1     557.3548      1.1705      9.7253         565.4819      1.1705      9.7191
          2      -1.5397    568.4003      4.5067          -1.5397    576.6822      4.5067
          3       5.4213      2.4778    570.8748           5.3945      2.4778    579.0462
          (     565.5433     21.8448     -0.2300 ) (     573.7368     21.8699     -0.2385 )
   54     1     540.2590      2.8853      1.2530         548.3861      2.8853      1.2468
          2       5.1117    556.7238      4.1843           5.1117    565.0057      4.1843
          3       1.7610      3.4704    556.7094           1.7342      3.4704    564.8808
          (     551.2307     21.9617     -0.2549 ) (     559.4242     22.0502     -0.2577 )
   55     1     557.3548     -1.1705      9.7253         565.4819     -1.1705      9.7191
          2       1.5397    568.4003     -4.5067           1.5397    576.6822     -4.5067
          3       5.4213     -2.4778    570.8748           5.3945     -2.4778    579.0462
          (     565.5433     21.8448     -0.2300 ) (     573.7368     21.8699     -0.2385 )
   56     1     554.9941      4.1125     -4.8067         563.1211      4.1125     -4.8130
          2       3.2483    557.6837     -3.5401           3.2483    565.9656     -3.5401
          3      -2.6394     -1.0769    549.8409          -2.6662     -1.0769    558.0123
          (     554.1729     13.7909      0.2601 ) (     562.3663     13.8643      0.2555 )
   57     1     558.4736     -3.1493      3.2605         566.6007     -3.1493      3.2542
          2      -1.8912    561.9161      4.5018          -1.8912    570.1981      4.5018
          3       5.4458     -0.1993    568.5696           5.4190     -0.1993    576.7410
          (     562.9864     14.9960     -0.0517 ) (     571.1799     14.9854     -0.0631 )
   58     1     554.9941     -4.1125     -4.8067         563.1211     -4.1125     -4.8130
          2      -3.2483    557.6837      3.5401          -3.2483    565.9656      3.5401
          3      -2.6394      1.0769    549.8409          -2.6662      1.0769    558.0123
          (     554.1729     13.7909      0.2601 ) (     562.3663     13.8643      0.2555 )
   59     1     540.2590      2.8853      1.2530         548.3861      2.8853      1.2468
          2       5.1117    556.7238      4.1843           5.1117    565.0057      4.1843
          3       1.7610      3.4704    556.7094           1.7342      3.4704    564.8808
          (     551.2307     21.9617     -0.2549 ) (     559.4242     22.0502     -0.2577 )
   60     1     558.4736      3.1493      3.2605         566.6007      3.1493      3.2542
          2       1.8912    561.9161     -4.5018           1.8912    570.1981     -4.5018
          3       5.4458      0.1993    568.5696           5.4190      0.1993    576.7410
          (     562.9864     14.9960     -0.0517 ) (     571.1799     14.9854     -0.0631 )
   61     1     540.2590     -2.8853      1.2530         548.3861     -2.8853      1.2468
          2      -5.1117    556.7238     -4.1843          -5.1117    565.0057     -4.1843
          3       1.7610     -3.4704    556.7094           1.7342     -3.4704    564.8808
          (     551.2307     21.9617     -0.2549 ) (     559.4242     22.0502     -0.2577 )
   62     1     557.3548     -1.1705      9.7253         565.4819     -1.1705      9.7191
          2       1.5397    568.4003     -4.5067           1.5397    576.6822     -4.5067
          3       5.4213     -2.4778    570.8748           5.3945     -2.4778    579.0462
          (     565.5433     21.8448     -0.2300 ) (     573.7368     21.8699     -0.2385 )
   63     1     554.9941      4.1125     -4.8067         563.1211      4.1125     -4.8130
          2       3.2483    557.6837     -3.5401           3.2483    565.9656     -3.5401
          3      -2.6394     -1.0769    549.8409          -2.6662     -1.0769    558.0123
          (     554.1729     13.7909      0.2601 ) (     562.3663     13.8643      0.2555 )
   64     1     558.4736     -3.1493      3.2605         566.6007     -3.1493      3.2542
          2      -1.8912    561.9161      4.5018          -1.8912    570.1981      4.5018
          3       5.4458     -0.1993    568.5696           5.4190     -0.1993    576.7410
          (     562.9864     14.9960     -0.0517 ) (     571.1799     14.9854     -0.0631 )
   65     1     364.9400    -40.7157     52.6448         373.0670    -40.7157     52.6385
          2     -10.8265    384.2341    -28.1873         -10.8265    392.5160    -28.1873
          3      19.8774    -38.7048    430.8057          19.8506    -38.7048    438.9770
          (     393.3266    122.7541      0.6164 ) (     401.5200    122.7705      0.6150 )
   66     1     119.3526     35.4236    -24.0702         127.4797     35.4236    -24.0765
          2      55.7931    304.1134    -97.0610          55.7931    312.3954    -97.0610
          3     -41.6804   -122.1692    528.2702         -41.7072   -122.1692    536.4416
          (     317.2454    469.3802      0.3325 ) (     325.4389    469.4369      0.3320 )
   67     1     119.3526     35.4236    -24.0702         127.4797     35.4236    -24.0765
          2      55.7931    304.1134    -97.0610          55.7931    312.3954    -97.0610
          3     -41.6804   -122.1692    528.2702         -41.7072   -122.1692    536.4416
          (     317.2454    469.3802      0.3325 ) (     325.4389    469.4369      0.3320 )
   68     1     484.5279     30.5578     75.9508         492.6550     30.5578     75.9445
          2      10.6787    278.5523    -40.0300          10.6787    286.8343    -40.0300
          3      68.4381    -48.1505    306.2681          68.4113    -48.1505    314.4395
          (     356.4494    279.0706      0.3056 ) (     364.6429    278.9617      0.3053 )
   69     1     364.9400    -40.7157     52.6448         373.0670    -40.7157     52.6385
          2     -10.8265    384.2341    -28.1873         -10.8265    392.5160    -28.1873
          3      19.8774    -38.7048    430.8057          19.8506    -38.7048    438.9770
          (     393.3266    122.7541      0.6164 ) (     401.5200    122.7705      0.6150 )
   70     1     364.9400     40.7157     52.6448         373.0670     40.7157     52.6385
          2      10.8265    384.2341     28.1873          10.8265    392.5160     28.1873
          3      19.8774     38.7048    430.8057          19.8506     38.7048    438.9770
          (     393.3266    122.7541      0.6164 ) (     401.5200    122.7705      0.6150 )
   71     1     119.3526    -35.4236    -24.0702         127.4797    -35.4236    -24.0765
          2     -55.7931    304.1134     97.0610         -55.7931    312.3954     97.0610
          3     -41.6804    122.1692    528.2702         -41.7072    122.1692    536.4416
          (     317.2454    469.3802      0.3325 ) (     325.4389    469.4369      0.3320 )
   72     1     346.0754    -12.1697     64.9051         354.2025    -12.1697     64.8989
          2      14.7189    366.4891    -71.4862          14.7189    374.7711    -71.4862
          3      34.8499    -65.3657    481.8337          34.8231    -65.3657    490.0051
          (     398.1328    211.7820      0.5936 ) (     406.3262    211.7622      0.5935 )
   73     1     484.5279     30.5578     75.9508         492.6550     30.5578     75.9445
          2      10.6787    278.5523    -40.0300          10.6787    286.8343    -40.0300
          3      68.4381    -48.1505    306.2681          68.4113    -48.1505    314.4395
          (     356.4494    279.0706      0.3056 ) (     364.6429    278.9617      0.3053 )
   74     1     346.0754     12.1697     64.9051         354.2025     12.1697     64.8989
          2     -14.7189    366.4891     71.4862         -14.7189    374.7711     71.4862
          3      34.8499     65.3657    481.8337          34.8231     65.3657    490.0051
          (     398.1328    211.7820      0.5936 ) (     406.3262    211.7622      0.5935 )
   75     1     364.9400     40.7157     52.6448         373.0670     40.7157     52.6385
          2      10.8265    384.2341     28.1873          10.8265    392.5160     28.1873
          3      19.8774     38.7048    430.8057          19.8506     38.7048    438.9770
          (     393.3266    122.7541      0.6164 ) (     401.5200    122.7705      0.6150 )
   76     1     119.3526    -35.4236    -24.0702         127.4797    -35.4236    -24.0765
          2     -55.7931    304.1134     97.0610         -55.7931    312.3954     97.0610
          3     -41.6804    122.1692    528.2702         -41.7072    122.1692    536.4416
          (     317.2454    469.3802      0.3325 ) (     325.4389    469.4369      0.3320 )
   77     1     346.0754     12.1697     64.9051         354.2025     12.1697     64.8989
          2     -14.7189    366.4891     71.4862         -14.7189    374.7711     71.4862
          3      34.8499     65.3657    481.8337          34.8231     65.3657    490.0051
          (     398.1328    211.7820      0.5936 ) (     406.3262    211.7622      0.5935 )
   78     1     484.5279    -30.5578     75.9508         492.6550    -30.5578     75.9445
          2     -10.6787    278.5523     40.0300         -10.6787    286.8343     40.0300
          3      68.4381     48.1505    306.2681          68.4113     48.1505    314.4395
          (     356.4494    279.0706      0.3056 ) (     364.6429    278.9617      0.3053 )
   79     1     484.5279    -30.5578     75.9508         492.6550    -30.5578     75.9445
          2     -10.6787    278.5523     40.0300         -10.6787    286.8343     40.0300
          3      68.4381     48.1505    306.2681          68.4113     48.1505    314.4395
          (     356.4494    279.0706      0.3056 ) (     364.6429    278.9617      0.3053 )
   80     1     346.0754    -12.1697     64.9051         354.2025    -12.1697     64.8989
          2      14.7189    366.4891    -71.4862          14.7189    374.7711    -71.4862
          3      34.8499    -65.3657    481.8337          34.8231    -65.3657    490.0051
          (     398.1328    211.7820      0.5936 ) (     406.3262    211.7622      0.5935 )
```

The susceptibility's mean is -510.4. For a cell of 1069.1 Å³ that is -0.793×10⁻⁶ by volume, so the sample's own field adds −(8π/3) × (-0.793) = 6.64 ppm. Atom 1's tensor without that term has the diagonal 101.94, 78.03, -20.41, whose mean is 53.18. With the term, and averaged over like atoms, O1 has 59.83 ppm. Like atoms differ by at most 0.00 ppm before they are averaged.

| Site | σ₁₁ | σ₂₂ | σ₃₃ | Isotropic |
| --- | --- | --- | --- | --- |
| O1 | -23.2 | 93.2 | 109.4 | 59.8 |
| O2 | -62.1 | 53.9 | 96.3 | 29.4 |
| O3 | -35.3 | 70.1 | 149.7 | 61.5 |
| O4 | -16.1 | 75.1 | 126.1 | 61.7 |
| O5 | -24.2 | 66.6 | 105.4 | 49.3 |
| O6 | -22.6 | 94.6 | 104.2 | 58.7 |
| O7 | -22.4 | 64.8 | 133.1 | 58.5 |
| O8 | -18.6 | 95.1 | 134.0 | 70.2 |
| O9 | -2.6 | 78.6 | 140.7 | 72.2 |
| O10 | -21.1 | 87.3 | 119.6 | 61.9 |
| O11 | -43.5 | 83.1 | 141.5 | 60.4 |
| O12 | -69.2 | 36.0 | 100.7 | 22.5 |
| Mg1 | 562.0 | 570.0 | 576.9 | 569.6 |
| Mg2 | 554.4 | 559.7 | 568.4 | 560.8 |
| Mg3 | 560.4 | 573.9 | 582.2 | 572.2 |
| Mg4 | 545.9 | 559.8 | 567.9 | 557.9 |
| Se1 | 351.2 | 374.8 | 473.9 | 400.0 |
| Se2 | 115.1 | 272.0 | 584.6 | 323.9 |
| Se3 | 237.8 | 334.7 | 516.7 | 363.1 |
| Se4 | 319.9 | 362.9 | 531.5 | 404.8 |

The coarser mesh makes the crystal repeat after at least 9.9 Å, with 2 k-points. On it r²SCAN-L's least direct gap is 4.22 eV. VASP's susceptibility, in 10⁻⁶ cm³ per mole of cells, and its tensors, in ppm, are:

```
Approximate magnetic susceptibility, vGv (10^-6 cm^3/mole)
     1       -501.448262          0.000000          4.517593
     2          0.000000       -521.136427          0.000000
     3          3.018128          0.000000       -506.711082

CSA tensor (J. Mason, Solid State Nucl. Magn. Reson. 2, 285 (1993))
  for chemical shielding  (including the isotropic core contribution)
  BDIR labels direction of applied magnetic field (i.e. B0)
  For BDIR==1, B0 along x-axis, etc.
  Induced field listed along cartesian directions for each BDIR
 ------------------------------------------------------------------------------------------
                 EXCLUDING G=0 CONTRIBUTION              INCLUDING G=0 CONTRIBUTION
 ------------------------------------------------------------------------------------------
  ion  BDIR            X           Y           Z                X           Y           Z
          (   iso_shield        span        skew ) (   iso_shield        span        skew )
 ------------------------------------------------------------------------------------------
    1     1     106.9281     -1.5781     -5.9308         114.9812     -1.5781     -5.9287
          2      -6.7721     77.9164     29.0576          -6.7721     86.1806     29.0576
          3       4.8578     34.9763    -21.5902           4.8684     34.9763    -13.4533
          (      54.4181    138.7812     -0.6931 ) (      62.5695    138.6948     -0.6956 )
    2     1     -48.7296    -55.9951     37.3078         -40.6765    -55.9951     37.3099
          2     -52.7213     61.5680     -6.5864         -52.7213     69.8322     -6.5864
          3       7.8341     -8.9611     64.6612           7.8447     -8.9611     72.7981
          (      25.8332    166.5679     -0.5735 ) (      33.9846    166.6906     -0.5735 )
    3     1     113.2372    -35.9434     10.4066         121.2903    -35.9434     10.4088
          2     -63.8340     77.5707     51.9744         -63.8340     85.8349     51.9744
          3      23.5798     47.0713     -6.6223          23.5904     47.0713      1.5146
          (      61.3952    188.8499     -0.1852 ) (      69.5466    188.8257     -0.1854 )
    4     1      40.7193     65.5030      9.2939          48.7724     65.5030      9.2960
          2      46.0049     27.3297     37.2097          46.0049     35.5939     37.2097
          3      16.1682     15.0294     98.2351          16.1788     15.0294    106.3720
          (      55.4280    145.0573     -0.2522 ) (      63.5794    145.0340     -0.2517 )
    5     1      40.7193    -65.5030      9.2939          48.7724    -65.5030      9.2960
          2     -46.0049     27.3297    -37.2097         -46.0049     35.5939    -37.2097
          3      16.1682    -15.0294     98.2351          16.1788    -15.0294    106.3720
          (      55.4280    145.0573     -0.2522 ) (      63.5794    145.0340     -0.2517 )
    6     1      76.5322     18.4018    -30.6813          84.5854     18.4018    -30.6792
          2       7.9965     69.6963    -14.3778           7.9965     77.9605    -14.3778
          3     -19.2410    -36.3507    -19.1922         -19.2304    -36.3507    -11.0553
          (      42.3454    127.5546     -0.4073 ) (      50.4969    127.5500     -0.4079 )
    7     1      87.7538     -4.1607      0.4779          95.8070     -4.1607      0.4800
          2      -6.9036    -12.0702     42.2249          -6.9036     -3.8060     42.2249
          3      12.5367     43.9067     79.6374          12.5473     43.9067     87.7743
          (      51.7737    127.8949     -0.8179 ) (      59.9251    127.7921     -0.8165 )
    8     1      -6.2487    -55.6408      5.7182           1.8045    -55.6408      5.7203
          2     -42.8585     72.0151    -30.0493         -42.8585     80.2793    -30.0493
          3       5.7663    -31.9886     98.3930           5.7769    -31.9886    106.5299
          (      54.7198    158.3660     -0.2321 ) (      62.8712    158.4544     -0.2323 )
    9     1     113.2372     35.9434     10.4066         121.2903     35.9434     10.4088
          2      63.8340     77.5707    -51.9744          63.8340     85.8349    -51.9744
          3      23.5798    -47.0713     -6.6223          23.5904    -47.0713      1.5146
          (      61.3952    188.8499     -0.1852 ) (      69.5466    188.8257     -0.1854 )
   10     1      -6.2487    -55.6408      5.7182           1.8045    -55.6408      5.7203
          2     -42.8585     72.0151    -30.0493         -42.8585     80.2793    -30.0493
          3       5.7663    -31.9886     98.3930           5.7769    -31.9886    106.5299
          (      54.7198    158.3660     -0.2321 ) (      62.8712    158.4544     -0.2323 )
   11     1      40.7193     65.5030      9.2939          48.7724     65.5030      9.2960
          2      46.0049     27.3297     37.2097          46.0049     35.5939     37.2097
          3      16.1682     15.0294     98.2351          16.1788     15.0294    106.3720
          (      55.4280    145.0573     -0.2522 ) (      63.5794    145.0340     -0.2517 )
   12     1      76.5322    -18.4018    -30.6813          84.5854    -18.4018    -30.6792
          2      -7.9965     69.6963     14.3778          -7.9965     77.9605     14.3778
          3     -19.2410     36.3507    -19.1922         -19.2304     36.3507    -11.0553
          (      42.3454    127.5546     -0.4073 ) (      50.4969    127.5500     -0.4079 )
   13     1     116.6658     11.1239     -3.8318         124.7189     11.1239     -3.8297
          2      26.7929     95.0024    -46.0008          26.7929    103.2666    -46.0008
          3       9.8478    -51.5128     -5.1797           9.8584    -51.5128      2.9572
          (      68.8295    158.2226     -0.5844 ) (      76.9809    158.2118     -0.5845 )
   14     1      87.7538      4.1607      0.4779          95.8070      4.1607      0.4800
          2       6.9036    -12.0702    -42.2249           6.9036     -3.8060    -42.2249
          3      12.5367    -43.9067     79.6374          12.5473    -43.9067     87.7743
          (      51.7737    127.8949     -0.8179 ) (      59.9251    127.7921     -0.8165 )
   15     1     128.4727     24.9292     -9.9811         136.5258     24.9292     -9.9790
          2      15.8003     44.5304     41.2472          15.8003     52.7946     41.2472
          3      -5.3248     36.5226     13.9699          -5.3142     36.5226     22.1068
          (      62.3243    147.9355     -0.1267 ) (      70.4757    147.8212     -0.1280 )
   16     1      -5.5750     22.2869    -25.6759           2.4781     22.2869    -25.6738
          2      30.6634     96.8997     20.5623          30.6634    105.1639     20.5623
          3     -48.3940     34.1335     88.5572         -48.3834     34.1335     96.6941
          (      59.9606    148.3984     -0.5492 ) (      68.1121    148.5209     -0.5490 )
   17     1      -6.2487     55.6408      5.7182           1.8045     55.6408      5.7203
          2      42.8585     72.0151     30.0493          42.8585     80.2793     30.0493
          3       5.7663     31.9886     98.3930           5.7769     31.9886    106.5299
          (      54.7198    158.3660     -0.2321 ) (      62.8712    158.4544     -0.2323 )
   18     1      58.4391     36.5652    -59.8768          66.4922     36.5652    -59.8746
          2      31.6988    118.5788      8.5041          31.6988    126.8430      8.5041
          3     -47.2856     19.3655     -0.4375         -47.2750     19.3655      7.6994
          (      58.8601    172.6410     -0.3591 ) (      67.0115    172.7357     -0.3582 )
   19     1      87.7538      4.1607      0.4779          95.8070      4.1607      0.4800
          2       6.9036    -12.0702    -42.2249           6.9036     -3.8060    -42.2249
          3      12.5367    -43.9067     79.6374          12.5473    -43.9067     87.7743
          (      51.7737    127.8949     -0.8179 ) (      59.9251    127.7921     -0.8165 )
   20     1     -48.7296     55.9951     37.3078         -40.6765     55.9951     37.3099
          2      52.7213     61.5680      6.5864          52.7213     69.8322      6.5864
          3       7.8341      8.9611     64.6612           7.8447      8.9611     72.7981
          (      25.8332    166.5679     -0.5735 ) (      33.9846    166.6906     -0.5735 )
   21     1     -48.7296     55.9951     37.3078         -40.6765     55.9951     37.3099
          2      52.7213     61.5680      6.5864          52.7213     69.8322      6.5864
          3       7.8341      8.9611     64.6612           7.8447      8.9611     72.7981
          (      25.8332    166.5679     -0.5735 ) (      33.9846    166.6906     -0.5735 )
   22     1      76.5322     18.4018    -30.6813          84.5854     18.4018    -30.6792
          2       7.9965     69.6963    -14.3778           7.9965     77.9605    -14.3778
          3     -19.2410    -36.3507    -19.1922         -19.2304    -36.3507    -11.0553
          (      42.3454    127.5546     -0.4073 ) (      50.4969    127.5500     -0.4079 )
   23     1      87.7538     -4.1607      0.4779          95.8070     -4.1607      0.4800
          2      -6.9036    -12.0702     42.2249          -6.9036     -3.8060     42.2249
          3      12.5367     43.9067     79.6374          12.5473     43.9067     87.7743
          (      51.7737    127.8949     -0.8179 ) (      59.9251    127.7921     -0.8165 )
   24     1      58.4391     36.5652    -59.8768          66.4922     36.5652    -59.8746
          2      31.6988    118.5788      8.5041          31.6988    126.8430      8.5041
          3     -47.2856     19.3655     -0.4375         -47.2750     19.3655      7.6994
          (      58.8601    172.6410     -0.3591 ) (      67.0115    172.7357     -0.3582 )
   25     1      -5.5750     22.2869    -25.6759           2.4781     22.2869    -25.6738
          2      30.6634     96.8997     20.5623          30.6634    105.1639     20.5623
          3     -48.3940     34.1335     88.5572         -48.3834     34.1335     96.6941
          (      59.9606    148.3984     -0.5492 ) (      68.1121    148.5209     -0.5490 )
   26     1     -48.7296    -55.9951     37.3078         -40.6765    -55.9951     37.3099
          2     -52.7213     61.5680     -6.5864         -52.7213     69.8322     -6.5864
          3       7.8341     -8.9611     64.6612           7.8447     -8.9611     72.7981
          (      25.8332    166.5679     -0.5735 ) (      33.9846    166.6906     -0.5735 )
   27     1     128.4727     24.9292     -9.9811         136.5258     24.9292     -9.9790
          2      15.8003     44.5304     41.2472          15.8003     52.7946     41.2472
          3      -5.3248     36.5226     13.9699          -5.3142     36.5226     22.1068
          (      62.3243    147.9355     -0.1267 ) (      70.4757    147.8212     -0.1280 )
   28     1     106.9281      1.5781     -5.9308         114.9812      1.5781     -5.9287
          2       6.7721     77.9164    -29.0576           6.7721     86.1806    -29.0576
          3       4.8578    -34.9763    -21.5902           4.8684    -34.9763    -13.4533
          (      54.4181    138.7812     -0.6931 ) (      62.5695    138.6948     -0.6956 )
   29     1     -74.6064     -4.6148      3.9318         -66.5532     -4.6148      3.9339
          2      22.4682     93.1955      9.7936          22.4682    101.4597      9.7936
          3      10.0778     -6.0993     39.8574          10.0884     -6.0993     47.9943
          (      19.4822    169.2530     -0.3668 ) (      27.6336    169.4632     -0.3661 )
   30     1      58.4391    -36.5652    -59.8768          66.4922    -36.5652    -59.8746
          2     -31.6988    118.5788     -8.5041         -31.6988    126.8430     -8.5041
          3     -47.2856    -19.3655     -0.4375         -47.2750    -19.3655      7.6994
          (      58.8601    172.6410     -0.3591 ) (      67.0115    172.7357     -0.3582 )
   31     1      -6.2487     55.6408      5.7182           1.8045     55.6408      5.7203
          2      42.8585     72.0151     30.0493          42.8585     80.2793     30.0493
          3       5.7663     31.9886     98.3930           5.7769     31.9886    106.5299
          (      54.7198    158.3660     -0.2321 ) (      62.8712    158.4544     -0.2323 )
   32     1     -74.6064      4.6148      3.9318         -66.5532      4.6148      3.9339
          2     -22.4682     93.1955     -9.7936         -22.4682    101.4597     -9.7936
          3      10.0778      6.0993     39.8574          10.0884      6.0993     47.9943
          (      19.4822    169.2530     -0.3668 ) (      27.6336    169.4632     -0.3661 )
   33     1      58.4391    -36.5652    -59.8768          66.4922    -36.5652    -59.8746
          2     -31.6988    118.5788     -8.5041         -31.6988    126.8430     -8.5041
          3     -47.2856    -19.3655     -0.4375         -47.2750    -19.3655      7.6994
          (      58.8601    172.6410     -0.3591 ) (      67.0115    172.7357     -0.3582 )
   34     1     116.6658    -11.1239     -3.8318         124.7189    -11.1239     -3.8297
          2     -26.7929     95.0024     46.0008         -26.7929    103.2666     46.0008
          3       9.8478     51.5128     -5.1797           9.8584     51.5128      2.9572
          (      68.8295    158.2226     -0.5844 ) (      76.9809    158.2118     -0.5845 )
   35     1     128.4727    -24.9292     -9.9811         136.5258    -24.9292     -9.9790
          2     -15.8003     44.5304    -41.2472         -15.8003     52.7946    -41.2472
          3      -5.3248    -36.5226     13.9699          -5.3142    -36.5226     22.1068
          (      62.3243    147.9355     -0.1267 ) (      70.4757    147.8212     -0.1280 )
   36     1     116.6658    -11.1239     -3.8318         124.7189    -11.1239     -3.8297
          2     -26.7929     95.0024     46.0008         -26.7929    103.2666     46.0008
          3       9.8478     51.5128     -5.1797           9.8584     51.5128      2.9572
          (      68.8295    158.2226     -0.5844 ) (      76.9809    158.2118     -0.5845 )
   37     1     116.6658     11.1239     -3.8318         124.7189     11.1239     -3.8297
          2      26.7929     95.0024    -46.0008          26.7929    103.2666    -46.0008
          3       9.8478    -51.5128     -5.1797           9.8584    -51.5128      2.9572
          (      68.8295    158.2226     -0.5844 ) (      76.9809    158.2118     -0.5845 )
   38     1     128.4727    -24.9292     -9.9811         136.5258    -24.9292     -9.9790
          2     -15.8003     44.5304    -41.2472         -15.8003     52.7946    -41.2472
          3      -5.3248    -36.5226     13.9699          -5.3142    -36.5226     22.1068
          (      62.3243    147.9355     -0.1267 ) (      70.4757    147.8212     -0.1280 )
   39     1     106.9281      1.5781     -5.9308         114.9812      1.5781     -5.9287
          2       6.7721     77.9164    -29.0576           6.7721     86.1806    -29.0576
          3       4.8578    -34.9763    -21.5902           4.8684    -34.9763    -13.4533
          (      54.4181    138.7812     -0.6931 ) (      62.5695    138.6948     -0.6956 )
   40     1     113.2372    -35.9434     10.4066         121.2903    -35.9434     10.4088
          2     -63.8340     77.5707     51.9744         -63.8340     85.8349     51.9744
          3      23.5798     47.0713     -6.6223          23.5904     47.0713      1.5146
          (      61.3952    188.8499     -0.1852 ) (      69.5466    188.8257     -0.1854 )
   41     1      -5.5750    -22.2869    -25.6759           2.4781    -22.2869    -25.6738
          2     -30.6634     96.8997    -20.5623         -30.6634    105.1639    -20.5623
          3     -48.3940    -34.1335     88.5572         -48.3834    -34.1335     96.6941
          (      59.9606    148.3984     -0.5492 ) (      68.1121    148.5209     -0.5490 )
   42     1      76.5322    -18.4018    -30.6813          84.5854    -18.4018    -30.6792
          2      -7.9965     69.6963     14.3778          -7.9965     77.9605     14.3778
          3     -19.2410     36.3507    -19.1922         -19.2304     36.3507    -11.0553
          (      42.3454    127.5546     -0.4073 ) (      50.4969    127.5500     -0.4079 )
   43     1     113.2372     35.9434     10.4066         121.2903     35.9434     10.4088
          2      63.8340     77.5707    -51.9744          63.8340     85.8349    -51.9744
          3      23.5798    -47.0713     -6.6223          23.5904    -47.0713      1.5146
          (      61.3952    188.8499     -0.1852 ) (      69.5466    188.8257     -0.1854 )
   44     1     -74.6064      4.6148      3.9318         -66.5532      4.6148      3.9339
          2     -22.4682     93.1955     -9.7936         -22.4682    101.4597     -9.7936
          3      10.0778      6.0993     39.8574          10.0884      6.0993     47.9943
          (      19.4822    169.2530     -0.3668 ) (      27.6336    169.4632     -0.3661 )
   45     1      40.7193    -65.5030      9.2939          48.7724    -65.5030      9.2960
          2     -46.0049     27.3297    -37.2097         -46.0049     35.5939    -37.2097
          3      16.1682    -15.0294     98.2351          16.1788    -15.0294    106.3720
          (      55.4280    145.0573     -0.2522 ) (      63.5794    145.0340     -0.2517 )
   46     1      -5.5750    -22.2869    -25.6759           2.4781    -22.2869    -25.6738
          2     -30.6634     96.8997    -20.5623         -30.6634    105.1639    -20.5623
          3     -48.3940    -34.1335     88.5572         -48.3834    -34.1335     96.6941
          (      59.9606    148.3984     -0.5492 ) (      68.1121    148.5209     -0.5490 )
   47     1     106.9281     -1.5781     -5.9308         114.9812     -1.5781     -5.9287
          2      -6.7721     77.9164     29.0576          -6.7721     86.1806     29.0576
          3       4.8578     34.9763    -21.5902           4.8684     34.9763    -13.4533
          (      54.4181    138.7812     -0.6931 ) (      62.5695    138.6948     -0.6956 )
   48     1     -74.6064     -4.6148      3.9318         -66.5532     -4.6148      3.9339
          2      22.4682     93.1955      9.7936          22.4682    101.4597      9.7936
          3      10.0778     -6.0993     39.8574          10.0884     -6.0993     47.9943
          (      19.4822    169.2530     -0.3668 ) (      27.6336    169.4632     -0.3661 )
   49     1     560.6458      1.3118      3.2237         568.6989      1.3118      3.2258
          2       2.3989    561.4676     -4.4365           2.3989    569.7318     -4.4365
          3       3.4007      1.2345    569.0340           3.4113      1.2345    577.1709
          (     563.7158     12.3030      0.2023 ) (     571.8672     12.3163      0.1906 )
   50     1     555.2165     -4.7710     -3.8452         563.2697     -4.7710     -3.8431
          2      -2.9984    557.4680      3.8952          -2.9984    565.7322      3.8952
          3      -2.0488      0.8316    551.3836          -2.0382      0.8316    559.5205
          (     554.6894     11.9232      0.5265 ) (     562.8408     11.9724      0.5235 )
   51     1     557.8078      0.4527      9.5073         565.8610      0.4527      9.5094
          2      -1.6834    568.5306      4.4761          -1.6834    576.7948      4.4761
          3       4.3473      3.2694    571.5710           4.3579      3.2694    579.7079
          (     565.9698     21.3813     -0.1882 ) (     574.1212     21.4691     -0.1988 )
   52     1     537.3512     -1.8131      2.5400         545.4044     -1.8131      2.5421
          2      -5.1994    556.6630     -4.1720          -5.1994    564.9272     -4.1720
          3       4.4248     -4.0683    555.2359           4.4354     -4.0683    563.3728
          (     549.7500     24.8290     -0.2450 ) (     557.9014     24.9777     -0.2483 )
   53     1     557.8078      0.4527      9.5073         565.8610      0.4527      9.5094
          2      -1.6834    568.5306      4.4761          -1.6834    576.7948      4.4761
          3       4.3473      3.2694    571.5710           4.3579      3.2694    579.7079
          (     565.9698     21.3813     -0.1882 ) (     574.1212     21.4691     -0.1988 )
   54     1     537.3512      1.8131      2.5400         545.4044      1.8131      2.5421
          2       5.1994    556.6630      4.1720           5.1994    564.9272      4.1720
          3       4.4248      4.0683    555.2359           4.4354      4.0683    563.3728
          (     549.7500     24.8290     -0.2450 ) (     557.9014     24.9777     -0.2483 )
   55     1     557.8078     -0.4527      9.5073         565.8610     -0.4527      9.5094
          2       1.6834    568.5306     -4.4761           1.6834    576.7948     -4.4761
          3       4.3473     -3.2694    571.5710           4.3579     -3.2694    579.7079
          (     565.9698     21.3813     -0.1882 ) (     574.1212     21.4691     -0.1988 )
   56     1     555.2165      4.7710     -3.8452         563.2697      4.7710     -3.8431
          2       2.9984    557.4680     -3.8952           2.9984    565.7322     -3.8952
          3      -2.0488     -0.8316    551.3836          -2.0382     -0.8316    559.5205
          (     554.6894     11.9232      0.5265 ) (     562.8408     11.9724      0.5235 )
   57     1     560.6458     -1.3118      3.2237         568.6989     -1.3118      3.2258
          2      -2.3989    561.4676      4.4365          -2.3989    569.7318      4.4365
          3       3.4007     -1.2345    569.0340           3.4113     -1.2345    577.1709
          (     563.7158     12.3030      0.2023 ) (     571.8672     12.3163      0.1906 )
   58     1     555.2165     -4.7710     -3.8452         563.2697     -4.7710     -3.8431
          2      -2.9984    557.4680      3.8952          -2.9984    565.7322      3.8952
          3      -2.0488      0.8316    551.3836          -2.0382      0.8316    559.5205
          (     554.6894     11.9232      0.5265 ) (     562.8408     11.9724      0.5235 )
   59     1     537.3512      1.8131      2.5400         545.4044      1.8131      2.5421
          2       5.1994    556.6630      4.1720           5.1994    564.9272      4.1720
          3       4.4248      4.0683    555.2359           4.4354      4.0683    563.3728
          (     549.7500     24.8290     -0.2450 ) (     557.9014     24.9777     -0.2483 )
   60     1     560.6458      1.3118      3.2237         568.6989      1.3118      3.2258
          2       2.3989    561.4676     -4.4365           2.3989    569.7318     -4.4365
          3       3.4007      1.2345    569.0340           3.4113      1.2345    577.1709
          (     563.7158     12.3030      0.2023 ) (     571.8672     12.3163      0.1906 )
   61     1     537.3512     -1.8131      2.5400         545.4044     -1.8131      2.5421
          2      -5.1994    556.6630     -4.1720          -5.1994    564.9272     -4.1720
          3       4.4248     -4.0683    555.2359           4.4354     -4.0683    563.3728
          (     549.7500     24.8290     -0.2450 ) (     557.9014     24.9777     -0.2483 )
   62     1     557.8078     -0.4527      9.5073         565.8610     -0.4527      9.5094
          2       1.6834    568.5306     -4.4761           1.6834    576.7948     -4.4761
          3       4.3473     -3.2694    571.5710           4.3579     -3.2694    579.7079
          (     565.9698     21.3813     -0.1882 ) (     574.1212     21.4691     -0.1988 )
   63     1     555.2165      4.7710     -3.8452         563.2697      4.7710     -3.8431
          2       2.9984    557.4680     -3.8952           2.9984    565.7322     -3.8952
          3      -2.0488     -0.8316    551.3836          -2.0382     -0.8316    559.5205
          (     554.6894     11.9232      0.5265 ) (     562.8408     11.9724      0.5235 )
   64     1     560.6458     -1.3118      3.2237         568.6989     -1.3118      3.2258
          2      -2.3989    561.4676      4.4365          -2.3989    569.7318      4.4365
          3       3.4007     -1.2345    569.0340           3.4113     -1.2345    577.1709
          (     563.7158     12.3030      0.2023 ) (     571.8672     12.3163      0.1906 )
   65     1     361.0237    -43.2103     50.0265         369.0769    -43.2103     50.0286
          2     -10.8227    385.2350    -29.4087         -10.8227    393.4992    -29.4087
          3      12.6164    -38.9177    431.8367          12.6270    -38.9177    439.9736
          (     392.6985    123.1285      0.5508 ) (     400.8499    123.1905      0.5493 )
   66     1     117.1540     37.4104    -24.7091         125.2072     37.4104    -24.7070
          2      54.7361    303.1928    -97.7453          54.7361    311.4571    -97.7453
          3     -33.1170   -122.3537    537.7655         -33.1064   -122.3537    545.9024
          (     319.3708    479.0995      0.3322 ) (     327.5222    479.1887      0.3316 )
   67     1     117.1540     37.4104    -24.7091         125.2072     37.4104    -24.7070
          2      54.7361    303.1928    -97.7453          54.7361    311.4571    -97.7453
          3     -33.1170   -122.3537    537.7655         -33.1064   -122.3537    545.9024
          (     319.3708    479.0995      0.3322 ) (     327.5222    479.1887      0.3316 )
   68     1     492.1424     34.4808     74.4705         500.1955     34.4808     74.4726
          2      11.7025    278.8217    -39.0410          11.7025    287.0859    -39.0410
          3      63.1121    -52.1326    313.1138          63.1228    -52.1326    321.2507
          (     361.3593    282.4613      0.2796 ) (     369.5107    282.3257      0.2793 )
   69     1     361.0237    -43.2103     50.0265         369.0769    -43.2103     50.0286
          2     -10.8227    385.2350    -29.4087         -10.8227    393.4992    -29.4087
          3      12.6164    -38.9177    431.8367          12.6270    -38.9177    439.9736
          (     392.6985    123.1285      0.5508 ) (     400.8499    123.1905      0.5493 )
   70     1     361.0237     43.2103     50.0265         369.0769     43.2103     50.0286
          2      10.8227    385.2350     29.4087          10.8227    393.4992     29.4087
          3      12.6164     38.9177    431.8367          12.6270     38.9177    439.9736
          (     392.6985    123.1285      0.5508 ) (     400.8499    123.1905      0.5493 )
   71     1     117.1540    -37.4104    -24.7091         125.2072    -37.4104    -24.7070
          2     -54.7361    303.1928     97.7453         -54.7361    311.4571     97.7453
          3     -33.1170    122.3537    537.7655         -33.1064    122.3537    545.9024
          (     319.3708    479.0995      0.3322 ) (     327.5222    479.1887      0.3316 )
   72     1     346.9624    -12.8374     79.3292         355.0156    -12.8374     79.3313
          2      17.2528    365.8220    -70.8772          17.2528    374.0863    -70.8772
          3      30.5894    -64.2383    511.3969          30.6000    -64.2383    519.5338
          (     408.0605    235.2926      0.6326 ) (     416.2119    235.3123      0.6323 )
   73     1     492.1424     34.4808     74.4705         500.1955     34.4808     74.4726
          2      11.7025    278.8217    -39.0410          11.7025    287.0859    -39.0410
          3      63.1121    -52.1326    313.1138          63.1228    -52.1326    321.2507
          (     361.3593    282.4613      0.2796 ) (     369.5107    282.3257      0.2793 )
   74     1     346.9624     12.8374     79.3292         355.0156     12.8374     79.3313
          2     -17.2528    365.8220     70.8772         -17.2528    374.0863     70.8772
          3      30.5894     64.2383    511.3969          30.6000     64.2383    519.5338
          (     408.0605    235.2926      0.6326 ) (     416.2119    235.3123      0.6323 )
   75     1     361.0237     43.2103     50.0265         369.0769     43.2103     50.0286
          2      10.8227    385.2350     29.4087          10.8227    393.4992     29.4087
          3      12.6164     38.9177    431.8367          12.6270     38.9177    439.9736
          (     392.6985    123.1285      0.5508 ) (     400.8499    123.1905      0.5493 )
   76     1     117.1540    -37.4104    -24.7091         125.2072    -37.4104    -24.7070
          2     -54.7361    303.1928     97.7453         -54.7361    311.4571     97.7453
          3     -33.1170    122.3537    537.7655         -33.1064    122.3537    545.9024
          (     319.3708    479.0995      0.3322 ) (     327.5222    479.1887      0.3316 )
   77     1     346.9624     12.8374     79.3292         355.0156     12.8374     79.3313
          2     -17.2528    365.8220     70.8772         -17.2528    374.0863     70.8772
          3      30.5894     64.2383    511.3969          30.6000     64.2383    519.5338
          (     408.0605    235.2926      0.6326 ) (     416.2119    235.3123      0.6323 )
   78     1     492.1424    -34.4808     74.4705         500.1955    -34.4808     74.4726
          2     -11.7025    278.8217     39.0410         -11.7025    287.0859     39.0410
          3      63.1121     52.1326    313.1138          63.1228     52.1326    321.2507
          (     361.3593    282.4613      0.2796 ) (     369.5107    282.3257      0.2793 )
   79     1     492.1424    -34.4808     74.4705         500.1955    -34.4808     74.4726
          2     -11.7025    278.8217     39.0410         -11.7025    287.0859     39.0410
          3      63.1121     52.1326    313.1138          63.1228     52.1326    321.2507
          (     361.3593    282.4613      0.2796 ) (     369.5107    282.3257      0.2793 )
   80     1     346.9624    -12.8374     79.3292         355.0156    -12.8374     79.3313
          2      17.2528    365.8220    -70.8772          17.2528    374.0863    -70.8772
          3      30.5894    -64.2383    511.3969          30.6000    -64.2383    519.5338
          (     408.0605    235.2926      0.6326 ) (     416.2119    235.3123      0.6323 )
```

The susceptibility's mean is -509.8. For a cell of 1069.1 Å³ that is -0.792×10⁻⁶ by volume, so the sample's own field adds −(8π/3) × (-0.792) = 6.63 ppm. Atom 1's tensor without that term has the diagonal 106.93, 77.92, -21.59, whose mean is 54.42. With the term, and averaged over like atoms, O1 has 61.05 ppm. Like atoms differ by at most 0.00 ppm before they are averaged.

| Site | σ₁₁ | σ₂₂ | σ₃₃ | Isotropic |
| --- | --- | --- | --- | --- |
| O1 | -24.4 | 93.2 | 114.3 | 61.1 |
| O2 | -66.8 | 64.3 | 99.9 | 32.5 |
| O3 | -32.2 | 79.7 | 156.6 | 68.0 |
| O4 | -16.5 | 74.3 | 128.4 | 62.1 |
| O5 | -23.5 | 66.3 | 104.1 | 49.0 |
| O6 | -22.9 | 93.2 | 104.9 | 58.4 |
| O7 | -24.0 | 73.7 | 134.4 | 61.4 |
| O8 | -19.1 | 106.3 | 139.2 | 75.5 |
| O9 | -8.1 | 75.3 | 139.7 | 69.0 |
| O10 | -21.3 | 93.8 | 127.3 | 66.6 |
| O11 | -31.3 | 86.2 | 141.6 | 65.5 |
| O12 | -69.0 | 46.8 | 100.5 | 26.1 |
| Mg1 | 564.6 | 569.6 | 576.8 | 570.3 |
| Mg2 | 556.3 | 559.3 | 568.4 | 561.3 |
| Mg3 | 561.2 | 574.0 | 582.6 | 572.6 |
| Mg4 | 542.9 | 558.4 | 567.8 | 556.4 |
| Se1 | 349.0 | 376.8 | 472.2 | 399.3 |
| Se2 | 112.9 | 273.1 | 592.1 | 326.0 |
| Se3 | 240.0 | 341.7 | 522.3 | 368.0 |
| Se4 | 321.9 | 365.1 | 557.1 | 414.7 |

| Site | Atoms | Isotropic shielding (ppm) | Span (ppm) | Skew |
| --- | --- | --- | --- | --- |
| O1 | 4 | 59.8 ± 1.2 | 132.6 ± 6.1 | -0.76 |
| O2 | 4 | 29.4 ± 3.1 | 158.4 ± 8.2 | -0.46 |
| O3 | 4 | 61.5 ± 6.5 | 184.9 ± 3.9 | -0.14 |
| O4 | 4 | 61.7 ± 0.4 | 142.2 ± 2.8 | -0.28 |
| O5 | 4 | 49.3 ± 0.3 | 129.6 ± 2.0 | -0.40 |
| O6 | 4 | 58.7 ± 0.3 | 126.8 ± 0.9 | -0.85 |
| O7 | 4 | 58.5 ± 2.8 | 155.5 ± 2.9 | -0.12 |
| O8 | 4 | 70.2 ± 5.3 | 152.6 ± 5.7 | -0.49 |
| O9 | 4 | 72.2 ± 3.3 | 143.3 ± 4.5 | -0.13 |
| O10 | 4 | 61.9 ± 4.6 | 140.8 ± 7.8 | -0.54 |
| O11 | 4 | 60.4 ± 5.1 | 184.9 ± 12.1 | -0.37 |
| O12 | 4 | 22.5 ± 3.6 | 169.9 ± 0.4 | -0.24 |
| Mg1 | 4 | 569.6 ± 0.7 | 14.9 ± 2.6 | -0.07 |
| Mg2 | 4 | 560.8 ± 0.5 | 14.0 ± 1.9 | +0.24 |
| Mg3 | 4 | 572.2 ± 0.4 | 21.8 ± 0.4 | -0.24 |
| Mg4 | 4 | 557.9 ± 1.5 | 22.0 ± 2.9 | -0.26 |
| Se1 | 4 | 400.0 ± 0.6 | 122.7 ± 0.5 | +0.61 |
| Se2 | 4 | 323.9 ± 2.1 | 469.4 ± 9.8 | +0.33 |
| Se3 | 4 | 363.1 ± 4.9 | 278.9 ± 3.4 | +0.31 |
| Se4 | 4 | 404.8 ± 9.9 | 211.7 ± 23.6 | +0.59 |

### Cu3Se2, a competing phase

It has no shieldings, since it has unpaired electrons, whose field at a nucleus outweighs the orbital shielding.

### CuSe2, a competing phase

It has no shieldings, since it has next to no gap in r²SCAN.

### Shifts

O's mean shielding in MgSeO3 is 55.5 ppm, so O1 has a shift of 55.5 − (23.4) = +32.1 ppm. The others follow in the same way.

| Element | Reference | Its mean shielding (ppm) |
| --- | --- | --- |
| O | MgSeO3 | 55.5 |
| Mg | MgSeO3 | 565.1 |
| Se | MgSeO3 | 372.9 |

| Phase | Site | Reference | Shift (ppm) |
| --- | --- | --- | --- |
| S2 | O1 | MgSeO3 | +32.1 ± 14.7 |
| S2 | O2 | MgSeO3 | +41.0 ± 22.9 |
| S2 | O3 | MgSeO3 | +55.4 ± 2.2 |
| S2 | O4 | MgSeO3 | -6.8 ± 12.6 |
| S2 | O5 | MgSeO3 | +64.1 ± 5.5 |
| S2 | O6 | MgSeO3 | -8.3 ± 8.5 |
| S2 | O7 | MgSeO3 | +55.2 ± 4.7 |
| S2 | O8 | MgSeO3 | +29.1 ± 1.3 |
| S2 | O9 | MgSeO3 | +69.3 ± 6.5 |
| S2 | O10 | MgSeO3 | +68.1 ± 11.2 |
| S2 | O11 | MgSeO3 | +13.0 ± 4.9 |
| S2 | O12 | MgSeO3 | -1.6 ± 3.9 |
| S2 | O13 | MgSeO3 | -34.8 ± 13.9 |
| S2 | O14 | MgSeO3 | -3.2 ± 1.2 |
| S2 | O15 | MgSeO3 | +129.5 ± 2.0 |
| S2 | O16 | MgSeO3 | +139.2 ± 10.9 |
| MgSeO3 | O1 | MgSeO3 | -4.3 ± 1.2 |
| MgSeO3 | O2 | MgSeO3 | +26.2 ± 0.7 |
| MgSeO3 | O3 | MgSeO3 | -6.0 ± 4.1 |
| MgSeO3 | O4 | MgSeO3 | -6.2 ± 2.0 |
| MgSeO3 | O5 | MgSeO3 | +6.3 ± 2.7 |
| MgSeO3 | O6 | MgSeO3 | -3.2 ± 2.7 |
| MgSeO3 | O7 | MgSeO3 | -3.0 ± 0.4 |
| MgSeO3 | O8 | MgSeO3 | -14.7 ± 2.9 |
| MgSeO3 | O9 | MgSeO3 | -16.7 ± 5.7 |
| MgSeO3 | O10 | MgSeO3 | -6.4 ± 2.2 |
| MgSeO3 | O11 | MgSeO3 | -4.9 ± 2.7 |
| MgSeO3 | O12 | MgSeO3 | +33.0 ± 1.2 |
| S2 | Mg1 | MgSeO3 | -12.8 ± 2.8 |
| S2 | Mg2 | MgSeO3 | -16.5 ± 1.0 |
| S2 | Mg3 | MgSeO3 | -10.9 ± 6.0 |
| S2 | Mg4 | MgSeO3 | -7.0 ± 0.7 |
| MgSeO3 | Mg1 | MgSeO3 | -4.5 ± 0.7 |
| MgSeO3 | Mg2 | MgSeO3 | +4.3 ± 0.5 |
| MgSeO3 | Mg3 | MgSeO3 | -7.1 ± 0.4 |
| MgSeO3 | Mg4 | MgSeO3 | +7.3 ± 1.5 |
| S2 | Se1 | MgSeO3 | +50.8 ± 7.1 |
| S2 | Se2 | MgSeO3 | +52.7 ± 13.0 |
| S2 | Se3 | MgSeO3 | +70.2 ± 11.1 |
| S2 | Se4 | MgSeO3 | +122.7 ± 22.2 |
| S2 | Se5 | MgSeO3 | -75.6 ± 1.1 |
| S2 | Se6 | MgSeO3 | -67.5 ± 16.6 |
| MgSeO3 | Se1 | MgSeO3 | -27.0 ± 4.7 |
| MgSeO3 | Se2 | MgSeO3 | +49.0 ± 2.0 |
| MgSeO3 | Se3 | MgSeO3 | +9.8 ± 0.8 |
| MgSeO3 | Se4 | MgSeO3 | -31.8 ± 5.8 |

### Pictures

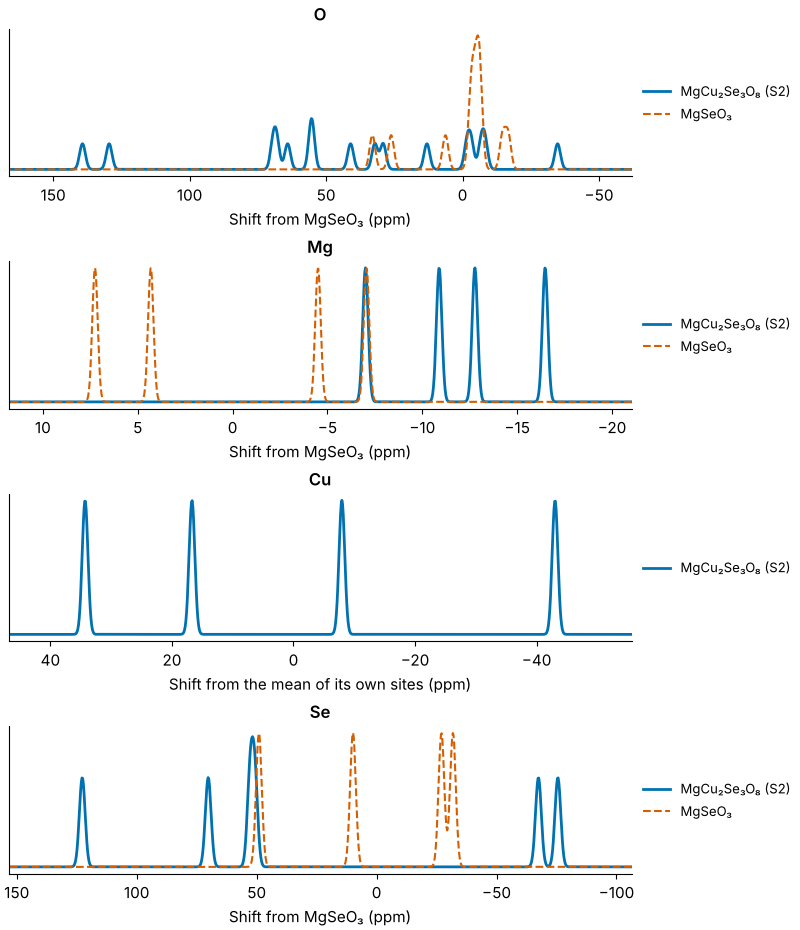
The isotropic NMR lines of MgCu2Se3O8 (S2) and of its competing phases, as fast spinning would leave them, in r²SCAN-L. Areas follow the numbers of atoms. The widths are only for drawing, and quadrupolar shifts and broadening are left out.

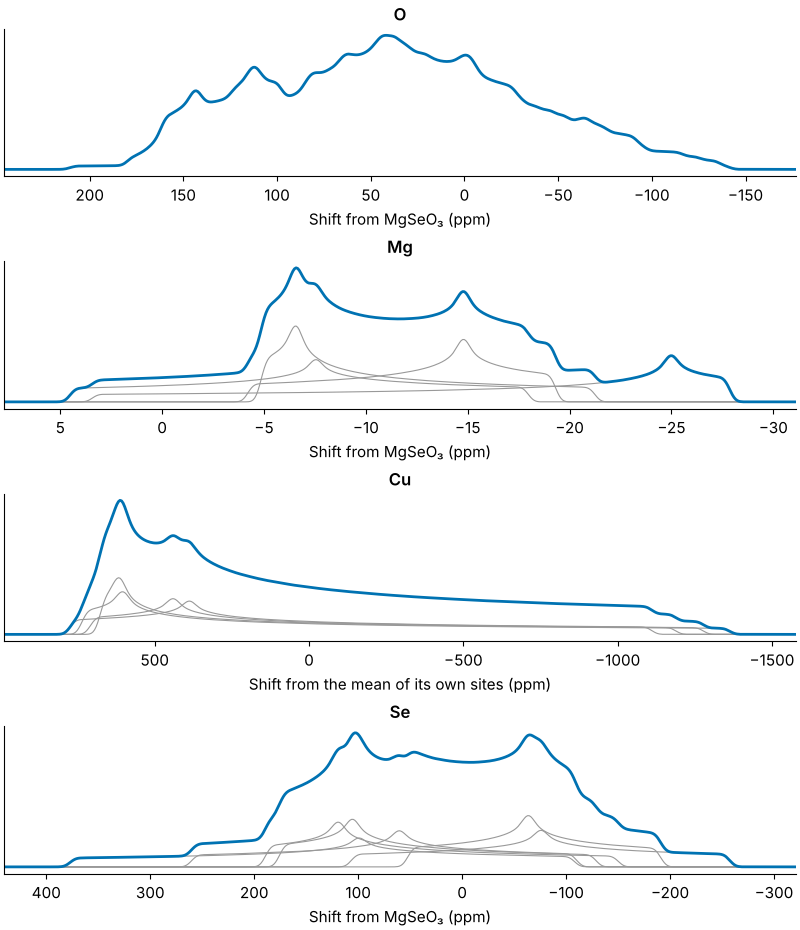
The lines of a powder of MgCu2Se3O8 (S2) at rest, from the shieldings' anisotropy alone. Thick lines are the sums, and thin ones single sites. Quadrupolar and dipolar broadening are left out.

### Wall times

Each is the whole time from the start to the converged result. Like runs can differ several times over from one machine to another.

```
VASP, r²SCAN-L, NMR shieldings, MgCu2Se3O8 (S2), 56 atoms, 600 eV, 4 k-points: 88.9 min on 16 virtual CPU cores (AMD EPYC)
VASP, r²SCAN-L, NMR shieldings, MgCu2Se3O8 (S2), 56 atoms, 600 eV, 2 k-points: 103.1 min on 16 virtual CPU cores (AMD EPYC)
VASP, r²SCAN-L, NMR shieldings, MgSeO3, 80 atoms, 600 eV, 4 k-points: 57.1 min on 16 virtual CPU cores (AMD EPYC)
VASP, r²SCAN-L, NMR shieldings, MgSeO3, 80 atoms, 600 eV, 2 k-points: 131.3 min on 16 virtual CPU cores (AMD EPYC)
```

## Core-level photoemission of MgCu2Se3O8, polymorph S2

A core electron's binding energy is the cost of taking it out, and has two parts. The first is the depth of its level in the ground state, which follows the electrostatic potential at the atom. The second is the energy that the other electrons gain as they screen the hole. The second's change between crystals can outweigh the first's, so both are calculated. What the hole adds to the depth is E(hole) − E(ground) + the level in that supercell + the images' correction, or in a metal less the Fermi level in place of that correction. Softer PAW files move the zero of all levels, so a supercell's level differs from that in the crystal's own cell.

The depths come from the crystal's own cell, in r²SCAN at a cutoff of 500 eV, on the structure that r²SCAN+rVV10 relaxed. They are repeated in LAK, a meta-GGA of another design, for an error bar. A level includes exchange and correlation, and feels the potential over its own shell, so its shifts differ from shell to shell, and from those of the electrostatic potential at the core. The holes are made one at a time in supercells, in the same functional at 450 eV with the atoms held, and with softer PAW files for the atoms that only screen. They are made on sites that are picked to differ in depth and in neighbours, and each other site takes the screening of the one that is most like it in both.

Every energy with a hole holds a constant of that atom's PAW file, so the sums below aren't binding energies, and only their differences between crystals or sites have meaning. Each crystal's energies are counted from its own valence top, or from its Fermi level if it has no gap. A spectrometer counts from the Fermi level, whose place in a gap depends on the sample, so a measurement would shift all of one insulator's lines together, and their spacings are the safer test. Spin–orbit partners, multiplets and satellites aren't calculated.

Polymorph S2 has the space group P-1 and 56 atoms in its cell. Taken as metals: Cu3Se2, CuSe2.

Spins in CuSeO3 are parallel (ferromagnetic), as relaxed, which need not be the lowest order; in Cu3Se2 are parallel (ferromagnetic), as relaxed, which need not be the lowest order, though one or more runs here ended with 0 and 1.3 μB in the cell, where the relaxation had 0.5. No phase here has a Hubbard U.

For reference, CuSeO3, MgSeO3, Cu3Se2 and CuSe2 are relaxed in the same way and put through the same calculation. They made up the lowest mixture of competing phases at 0 K in the learned potential of the structure search. DFT may favour another mixture, so a sample that split could hold other phases, with other spectra.

### MgCu2Se3O8, polymorph S2

Within 0.02 Å its space group is P-1, and its cell of 56 atoms has these vectors in Å, which fix x, y and z: a₁ = (6.8035, 0.0223, 0.0442); a₂ = (-0.5698, 9.2228, -0.0217); a₃ = (-0.0907, -0.5717, 12.0102). Each atom's number in VASP's tables for this cell (a supercell has its own), its site and its fractional coordinates are:

(This output is printed above, under “Field gradients at the nuclei of MgCu2Se3O8, polymorph S2”.)

(This table is printed above, under “NMR shieldings of MgCu2Se3O8, polymorph S2”.)

The ground state in r²SCAN, on a 4×3×2 mesh, where the highest filled level is at 3.9722 and the lowest empty one at 5.9582 eV. Its core levels, by atom, are:

```
       N       E                     dE             d eps       ncg     rms          rms(c)
DAV:  11    -0.526116799516E+03   -0.46601E-05   -0.13274E-05  6040   0.485E-02
   1 F= -.52611680E+03 E0= -.52611680E+03  d E =-.398708E-20

the core state eigenenergies are
   1-  1s   -515.5806
   2-  1s   -515.7418
   3-  1s   -515.7418
   4-  1s   -515.5806
   5-  1s   -515.3016
   6-  1s   -515.9165
   7-  1s   -515.3046
   8-  1s   -516.0351
   9-  1s   -516.0351
  10-  1s   -515.3046
  11-  1s   -515.9165
  12-  1s   -515.3016
  13-  1s   -515.3976
  14-  1s   -515.5491
  15-  1s   -515.3834
  16-  1s   -515.5338
  17-  1s   -515.8428
  18-  1s   -515.6905
  19-  1s   -515.9881
  20-  1s   -515.7936
  21-  1s   -515.3834
  22-  1s   -515.5338
  23-  1s   -515.3976
  24-  1s   -515.5491
  25-  1s   -516.2562
  26-  1s   -516.2942
  27-  1s   -516.2942
  28-  1s   -516.2562
  29-  1s   -515.6905
  30-  1s   -515.8428
  31-  1s   -515.7936
  32-  1s   -515.9881
  33-  1s  -1272.9844  2s    -77.2329  2p    -43.3569
  34-  1s  -1273.0559  2s    -77.2408  2p    -43.3642
  35-  1s  -1272.5941  2s    -76.8760  2p    -43.0004
  36-  1s  -1272.7385  2s    -77.0203  2p    -43.1445
  37-  1s  -8904.7859  2s  -1075.1423  2p   -930.7901
  38-  1s  -8904.7859  2s  -1075.1423  2p   -930.7901
  39-  1s  -8904.4634  2s  -1074.7542  2p   -930.4073
  40-  1s  -8904.3979  2s  -1074.7052  2p   -930.3570
  41-  1s  -8904.4634  2s  -1074.7542  2p   -930.4073
  42-  1s  -8904.3979  2s  -1074.7052  2p   -930.3570
  43-  1s  -8904.3172  2s  -1074.5652  2p   -930.2223
  44-  1s  -8904.3172  2s  -1074.5652  2p   -930.2223
  45-  1s -12572.4818  2s  -1626.2985  2p  -1434.2107  3s   -218.4051  3p   -157.0914
       3d    -55.3078
  46-  1s -12572.2798  2s  -1626.0975  2p  -1434.0097  3s   -218.2068  3p   -156.8933
       3d    -55.1103
  47-  1s -12572.4645  2s  -1626.2765  2p  -1434.1904  3s   -218.3500  3p   -157.0358
       3d    -55.2511
  48-  1s -12572.1502  2s  -1625.9718  2p  -1433.8841  3s   -218.0708  3p   -156.7576
       3d    -54.9754
  49-  1s -12572.4645  2s  -1626.2766  2p  -1434.1904  3s   -218.3500  3p   -157.0358
       3d    -55.2511
  50-  1s -12572.2798  2s  -1626.0975  2p  -1434.0097  3s   -218.2068  3p   -156.8933
       3d    -55.1103
  51-  1s -12572.4818  2s  -1626.2985  2p  -1434.2107  3s   -218.4051  3p   -157.0914
       3d    -55.3078
  52-  1s -12572.1502  2s  -1625.9718  2p  -1433.8841  3s   -218.0708  3p   -156.7576
       3d    -54.9754
  53-  1s -12572.0404  2s  -1625.8756  2p  -1433.7850  3s   -218.0254  3p   -156.7132
       3d    -54.9343
  54-  1s -12572.2099  2s  -1626.0390  2p  -1433.9498  3s   -218.1614  3p   -156.8485
       3d    -55.0679
  55-  1s -12572.2099  2s  -1626.0390  2p  -1433.9498  3s   -218.1614  3p   -156.8485
       3d    -55.0679
  56-  1s -12572.0404  2s  -1625.8756  2p  -1433.7850  3s   -218.0254  3p   -156.7132
       3d    -54.9343
```

The ground state in LAK, on a 4×3×2 mesh, where the highest filled level is at 4.2301 and the lowest empty one at 6.2392 eV. Its core levels, by atom, are:

```
       N       E                     dE             d eps       ncg     rms          rms(c)
DAV:  14     0.531600614853E+02   -0.53825E-05   -0.50839E-06  5424   0.324E-02
   1 F= 0.53160061E+02 E0= 0.53160061E+02  d E =-.179208E-19

the core state eigenenergies are
   1-  1s   -516.0982
   2-  1s   -516.2331
   3-  1s   -516.2331
   4-  1s   -516.0982
   5-  1s   -515.8769
   6-  1s   -516.4407
   7-  1s   -515.8920
   8-  1s   -516.5834
   9-  1s   -516.5834
  10-  1s   -515.8920
  11-  1s   -516.4407
  12-  1s   -515.8769
  13-  1s   -515.9570
  14-  1s   -516.0935
  15-  1s   -515.9309
  16-  1s   -516.0958
  17-  1s   -516.3854
  18-  1s   -516.2310
  19-  1s   -516.5422
  20-  1s   -516.3307
  21-  1s   -515.9309
  22-  1s   -516.0958
  23-  1s   -515.9570
  24-  1s   -516.0935
  25-  1s   -516.8460
  26-  1s   -516.8759
  27-  1s   -516.8759
  28-  1s   -516.8460
  29-  1s   -516.2310
  30-  1s   -516.3854
  31-  1s   -516.3307
  32-  1s   -516.5422
  33-  1s  -1274.7179  2s    -78.8799  2p    -44.5678
  34-  1s  -1274.7559  2s    -78.8634  2p    -44.5489
  35-  1s  -1274.3186  2s    -78.5095  2p    -44.1984
  36-  1s  -1274.4581  2s    -78.6509  2p    -44.3395
  37-  1s  -8916.1604  2s  -1080.4175  2p   -936.7952
  38-  1s  -8916.1604  2s  -1080.4175  2p   -936.7952
  39-  1s  -8915.8276  2s  -1080.0286  2p   -936.4097
  40-  1s  -8915.7622  2s  -1079.9806  2p   -936.3606
  41-  1s  -8915.8276  2s  -1080.0286  2p   -936.4097
  42-  1s  -8915.7622  2s  -1079.9806  2p   -936.3606
  43-  1s  -8915.6852  2s  -1079.8485  2p   -936.2327
  44-  1s  -8915.6852  2s  -1079.8485  2p   -936.2327
  45-  1s -12586.6550  2s  -1633.4799  2p  -1442.2036  3s   -221.7969  3p   -160.1825
       3d    -57.6342
  46-  1s -12586.4488  2s  -1633.2756  2p  -1441.9990  3s   -221.5974  3p   -159.9836
       3d    -57.4370
  47-  1s -12586.6397  2s  -1633.4614  2p  -1442.1866  3s   -221.7506  3p   -160.1364
       3d    -57.5882
  48-  1s -12586.3118  2s  -1633.1444  2p  -1441.8679  3s   -221.4612  3p   -159.8483
       3d    -57.3039
  49-  1s -12586.6398  2s  -1633.4615  2p  -1442.1867  3s   -221.7508  3p   -160.1366
       3d    -57.5883
  50-  1s -12586.4489  2s  -1633.2757  2p  -1441.9991  3s   -221.5975  3p   -159.9837
       3d    -57.4370
  51-  1s -12586.6550  2s  -1633.4800  2p  -1442.2037  3s   -221.7970  3p   -160.1826
       3d    -57.6343
  52-  1s -12586.3118  2s  -1633.1444  2p  -1441.8679  3s   -221.4612  3p   -159.8483
       3d    -57.3039
  53-  1s -12586.1918  2s  -1633.0355  2p  -1441.7562  3s   -221.3970  3p   -159.7840
       3d    -57.2399
  54-  1s -12586.3659  2s  -1633.2039  2p  -1441.9261  3s   -221.5400  3p   -159.9266
       3d    -57.3813
  55-  1s -12586.3660  2s  -1633.2040  2p  -1441.9262  3s   -221.5401  3p   -159.9267
       3d    -57.3813
  56-  1s -12586.1919  2s  -1633.0356  2p  -1441.7563  3s   -221.3971  3p   -159.7841
       3d    -57.2399
```

A level's depth is the highest filled level less its own energy:

| Site | Shell | Depth in r²SCAN (eV) | Depth in LAK (eV) |
| --- | --- | --- | --- |
| O1 | 1s | 519.553 | 520.328 |
| O2 | 1s | 519.714 | 520.463 |
| O3 | 1s | 519.274 | 520.107 |
| O4 | 1s | 519.889 | 520.671 |
| O5 | 1s | 519.277 | 520.122 |
| O6 | 1s | 520.007 | 520.813 |
| O7 | 1s | 519.370 | 520.187 |
| O8 | 1s | 519.521 | 520.324 |
| O9 | 1s | 519.356 | 520.161 |
| O10 | 1s | 519.506 | 520.326 |
| O11 | 1s | 519.815 | 520.615 |
| O12 | 1s | 519.663 | 520.461 |
| O13 | 1s | 519.960 | 520.772 |
| O14 | 1s | 519.766 | 520.561 |
| O15 | 1s | 520.228 | 521.076 |
| O16 | 1s | 520.266 | 521.106 |
| Mg1 | 2p | 47.329 | 48.798 |
| Mg2 | 2p | 47.336 | 48.779 |
| Mg3 | 2p | 46.973 | 48.428 |
| Mg4 | 2p | 47.117 | 48.570 |
| Cu1 | 2p | 934.762 | 941.025 |
| Cu2 | 2p | 934.380 | 940.640 |
| Cu3 | 2p | 934.329 | 940.591 |
| Cu4 | 2p | 934.195 | 940.463 |
| Se1 | 3d | 59.280 | 61.864 |
| Se2 | 3d | 59.083 | 61.667 |
| Se3 | 3d | 59.223 | 61.818 |
| Se4 | 3d | 58.948 | 61.534 |
| Se5 | 3d | 58.907 | 61.470 |
| Se6 | 3d | 59.040 | 61.611 |

Its holes are made in a supercell of 112 atoms, in which a hole's images lie at least 11.2 Å away. The electron leaves the cell, whose charge a uniform background cancels.

The charge's images are screened by the electrons' permittivity, which r²SCAN gives, for independent particles and at zero frequency, as:

```
  frequency dependent      REAL DIELECTRIC FUNCTION (independent particle, no local field effects) density-density
     E(ev)        X           Y           Z          XY          YZ          ZX
  --------------------------------------------------------------------------------------------------------------
    0.000000    4.156986    4.480538    4.805285   -0.094121    0.006473   -0.088658
```

With it, Ewald's sum for a point charge in this supercell gives 0.403 eV, which the images have taken off the hole's energy and is added back.

A hole in O2's 1s shell, on a 2×2×2 mesh. The settings with the hole are below, and then the last cycles without it and with it.

```
ENCUT = 450
LREAL = Auto
NBANDS = 377
ISMEAR = 0
SIGMA = 0.03
METAGGA = R2SCAN
ICORELEVEL = 2
CLNT = 1
CLN = 1
CLL = 0
CLZ = 1
NELECT = 720.0

       N       E                     dE             d eps       ncg     rms          rms(c)
DAV:   8    -0.104976354342E+04   -0.20827E-03   -0.35113E-03  8190   0.315E-01    0.712E-02
DAV:   9    -0.104976356802E+04   -0.24594E-04   -0.96826E-04  4965   0.239E-01
   1 F= -.10497636E+04 E0= -.10497636E+04  d E =-.113833E-18
the core state eigenenergies are
   1-  1s   -516.3577

       N       E                     dE             d eps       ncg     rms          rms(c)
DAV:  13    -0.117894342082E+04    0.49363E-03   -0.25345E-03  9990   0.296E-01    0.806E-02
DAV:  14    -0.117894338911E+04    0.31718E-04   -0.10054E-03  8205   0.147E-01
   1 F= -.11789434E+04 E0= -.11789434E+04  d E =-.156832E-23
```

VASP's list of core levels for the supercell without the hole has it at -516.3577 eV. So the hole adds (-1178.943) − (-1049.764) + (-516.358) + 0.403 = -645.134 eV to the level's depth.

A hole in O3's 1s shell, on a 2×2×2 mesh. The settings with the hole are below, and then the last cycles without it and with it.

```
ENCUT = 450
LREAL = Auto
NBANDS = 377
ISMEAR = 0
SIGMA = 0.03
METAGGA = R2SCAN
ICORELEVEL = 2
CLNT = 1
CLN = 1
CLL = 0
CLZ = 1
NELECT = 720.0

       N       E                     dE             d eps       ncg     rms          rms(c)
DAV:   8    -0.104977321175E+04   -0.17719E-03   -0.35488E-03  8010   0.331E-01    0.715E-02
DAV:   9    -0.104977323678E+04   -0.25029E-04   -0.99786E-04  5010   0.243E-01
   1 F= -.10497732E+04 E0= -.10497732E+04  d E =-.525767E-17
the core state eigenenergies are
   1-  1s   -515.9121

       N       E                     dE             d eps       ncg     rms          rms(c)
DAV:  14    -0.117916652506E+04    0.11852E-03   -0.12706E-03  8295   0.143E-01    0.713E-02
DAV:  15    -0.117916652047E+04    0.45980E-05   -0.41906E-04  5520   0.111E-01
   1 F= -.11791665E+04 E0= -.11791665E+04  d E =-.147210E-20
```

VASP's list of core levels for the supercell without the hole has it at -515.9121 eV. So the hole adds (-1179.167) − (-1049.773) + (-515.912) + 0.403 = -644.902 eV to the level's depth.

A hole in O6's 1s shell, on a 2×2×2 mesh. The settings with the hole are below, and then the last cycles without it and with it.

```
ENCUT = 450
LREAL = Auto
NBANDS = 377
ISMEAR = 0
SIGMA = 0.03
METAGGA = R2SCAN
ICORELEVEL = 2
CLNT = 1
CLN = 1
CLL = 0
CLZ = 1
NELECT = 720.0

       N       E                     dE             d eps       ncg     rms          rms(c)
DAV:   8    -0.104975916343E+04   -0.13060E-03   -0.34410E-03  7785   0.336E-01    0.730E-02
DAV:   9    -0.104975919584E+04   -0.32407E-04   -0.10286E-03  5055   0.249E-01
   1 F= -.10497592E+04 E0= -.10497592E+04  d E =-.472618E-20
the core state eigenenergies are
   1-  1s   -516.6510

       N       E                     dE             d eps       ncg     rms          rms(c)
DAV:  13    -0.117859085304E+04    0.83153E-05   -0.22189E-03  8685   0.240E-01    0.915E-02
DAV:  14    -0.117859080088E+04    0.52165E-04   -0.54646E-04  5985   0.967E-02
   1 F= -.11785908E+04 E0= -.11785908E+04  d E =-.125561E-10
```

VASP's list of core levels for the supercell without the hole has it at -516.6510 eV. So the hole adds (-1178.591) − (-1049.759) + (-516.651) + 0.403 = -645.080 eV to the level's depth.

A hole in O16's 1s shell, on a 2×2×2 mesh. The settings with the hole are below, and then the last cycles without it and with it.

```
ENCUT = 450
LREAL = Auto
NBANDS = 377
ISMEAR = 0
SIGMA = 0.03
METAGGA = R2SCAN
ICORELEVEL = 2
CLNT = 1
CLN = 1
CLL = 0
CLZ = 1
NELECT = 720.0

       N       E                     dE             d eps       ncg     rms          rms(c)
DAV:   8    -0.104976121551E+04   -0.17625E-03   -0.35165E-03  7860   0.327E-01    0.708E-02
DAV:   9    -0.104976124408E+04   -0.28568E-04   -0.10226E-03  5025   0.246E-01
   1 F= -.10497612E+04 E0= -.10497612E+04  d E =-.104086E-19
the core state eigenenergies are
   1-  1s   -516.9075

       N       E                     dE             d eps       ncg     rms          rms(c)
DAV:  14    -0.117876368998E+04    0.20743E-04   -0.15124E-03  8580   0.156E-01    0.759E-02
DAV:  15    -0.117876365515E+04    0.34827E-04   -0.64742E-04  7275   0.874E-02
   1 F= -.11787637E+04 E0= -.11787637E+04  d E =-.644593E-18
```

VASP's list of core levels for the supercell without the hole has it at -516.9075 eV. So the hole adds (-1178.764) − (-1049.761) + (-516.908) + 0.403 = -645.507 eV to the level's depth.

A hole in Mg2's 2p shell, on a 2×2×2 mesh. The settings with the hole are below, and then the last cycles without it and with it.

```
ENCUT = 450
LREAL = Auto
NBANDS = 377
ISMEAR = 0
SIGMA = 0.03
METAGGA = R2SCAN
ICORELEVEL = 2
CLNT = 2
CLN = 2
CLL = 1
CLZ = 1
NELECT = 720.0

       N       E                     dE             d eps       ncg     rms          rms(c)
DAV:   9    -0.104976614902E+04   -0.71642E-04   -0.15494E-03  5176   0.261E-01    0.562E-02
DAV:  10    -0.104976617483E+04   -0.25809E-04   -0.46384E-04  4552   0.156E-01
   1 F= -.10497662E+04 E0= -.10497662E+04  d E =-.592530E-14
the core state eigenenergies are
  65-  1s  -1273.5203  2s    -77.7056  2p    -43.8289

       N       E                     dE             d eps       ncg     rms          rms(c)
DAV:  23    -0.104317345081E+04    0.11078E-02   -0.10945E-02  6384   0.171E-01    0.574E-03
DAV:  24    -0.104317354480E+04   -0.93988E-04   -0.94175E-04  6856   0.506E-02
   1 F= -.10431735E+04 E0= -.10431735E+04  d E =-.272025E-15
```

VASP's list of core levels for the supercell without the hole has it at -43.8289 eV. So the hole adds (-1043.174) − (-1049.766) + (-43.829) + 0.403 = -36.833 eV to the level's depth.

A hole in Mg3's 2p shell, on a 2×2×2 mesh. The settings with the hole are below, and then the last cycles without it and with it.

```
ENCUT = 450
LREAL = Auto
NBANDS = 377
ISMEAR = 0
SIGMA = 0.03
METAGGA = R2SCAN
ICORELEVEL = 2
CLNT = 2
CLN = 2
CLL = 1
CLZ = 1
NELECT = 720.0

       N       E                     dE             d eps       ncg     rms          rms(c)
DAV:   9    -0.104976866513E+04   -0.65774E-04   -0.13667E-03  5664   0.225E-01    0.540E-02
DAV:  10    -0.104976868911E+04   -0.23980E-04   -0.32284E-04  4224   0.141E-01
   1 F= -.10497687E+04 E0= -.10497687E+04  d E =-.110869E-22
the core state eigenenergies are
  65-  1s  -1273.0566  2s    -77.3392  2p    -43.4637

       N       E                     dE             d eps       ncg     rms          rms(c)
DAV:  21    -0.104358975808E+04    0.10691E-03   -0.26174E-03  5864   0.794E-02    0.903E-03
DAV:  22    -0.104358973161E+04    0.26463E-04   -0.84147E-04  5168   0.453E-02
   1 F= -.10435897E+04 E0= -.10435897E+04  d E =-.115310E-10
```

VASP's list of core levels for the supercell without the hole has it at -43.4637 eV. So the hole adds (-1043.590) − (-1049.769) + (-43.464) + 0.403 = -36.882 eV to the level's depth.

A hole in Cu1's 2p shell, on a 2×2×2 mesh. The settings with the hole are below, and then the last cycles without it and with it.

```
ENCUT = 450
LREAL = Auto
NBANDS = 381
ISMEAR = 0
SIGMA = 0.03
NELECT = 728.0
METAGGA = R2SCAN
ICORELEVEL = 2
CLNT = 3
CLN = 2
CLL = 1
CLZ = 1

       N       E                     dE             d eps       ncg     rms          rms(c)
DAV:   9    -0.104976471294E+04   -0.15880E-04   -0.19533E-03  5232   0.370E-01    0.705E-02
DAV:  10    -0.104976476898E+04   -0.56039E-04   -0.77252E-04  5480   0.173E-01
   1 F= -.10497648E+04 E0= -.10497648E+04  d E =-.305500E-19
the core state eigenenergies are
  73-  1s  -8905.6592  2s  -1075.8602  2p   -931.5286

       N       E                     dE             d eps       ncg     rms          rms(c)
DAV:  14    -0.168441043603E+04    0.42213E-04   -0.11384E-03  7240   0.192E-01    0.723E-02
DAV:  15    -0.168441034386E+04    0.92169E-04   -0.66450E-04  6408   0.118E-01
   1 F= -.16844103E+04 E0= -.16844103E+04  d E =-.165079E-25
```

VASP's list of core levels for the supercell without the hole has it at -931.5286 eV. So the hole adds (-1684.410) − (-1049.765) + (-931.529) + 0.403 = -1565.771 eV to the level's depth.

A hole in Cu2's 2p shell, on a 2×2×2 mesh. The settings with the hole are below, and then the last cycles without it and with it.

```
ENCUT = 450
LREAL = Auto
NBANDS = 381
ISMEAR = 0
SIGMA = 0.03
NELECT = 728.0
METAGGA = R2SCAN
ICORELEVEL = 2
CLNT = 3
CLN = 2
CLL = 1
CLZ = 1

       N       E                     dE             d eps       ncg     rms          rms(c)
DAV:   9    -0.104976158977E+04   -0.36449E-04   -0.18825E-03  5480   0.416E-01    0.675E-02
DAV:  10    -0.104976161735E+04   -0.27584E-04   -0.59094E-04  5056   0.184E-01
   1 F= -.10497616E+04 E0= -.10497616E+04  d E =-.378656E-25
the core state eigenenergies are
  73-  1s  -8905.3231  2s  -1075.4606  2p   -931.1340

       N       E                     dE             d eps       ncg     rms          rms(c)
DAV:  14    -0.168474977097E+04    0.14435E-03   -0.11342E-03  7000   0.258E-01    0.559E-02
DAV:  15    -0.168474970389E+04    0.67082E-04   -0.76364E-04  6504   0.119E-01
   1 F= -.16847497E+04 E0= -.16847497E+04  d E =-.104854E-35
```

VASP's list of core levels for the supercell without the hole has it at -931.1340 eV. So the hole adds (-1684.750) − (-1049.762) + (-931.134) + 0.403 = -1565.719 eV to the level's depth.

A hole in Cu3's 2p shell, on a 2×2×2 mesh. The settings with the hole are below, and then the last cycles without it and with it.

```
ENCUT = 450
LREAL = Auto
NBANDS = 381
ISMEAR = 0
SIGMA = 0.03
NELECT = 728.0
METAGGA = R2SCAN
ICORELEVEL = 2
CLNT = 3
CLN = 2
CLL = 1
CLZ = 1

       N       E                     dE             d eps       ncg     rms          rms(c)
DAV:   9    -0.104976403850E+04   -0.30020E-04   -0.21019E-03  5360   0.381E-01    0.719E-02
DAV:  10    -0.104976407828E+04   -0.39788E-04   -0.73614E-04  5224   0.180E-01
   1 F= -.10497641E+04 E0= -.10497641E+04  d E =-.193169E-29
the core state eigenenergies are
  73-  1s  -8905.2590  2s  -1075.4120  2p   -931.0842

       N       E                     dE             d eps       ncg     rms          rms(c)
DAV:  13    -0.168468154741E+04    0.24342E-03   -0.24798E-03  9984   0.333E-01    0.801E-02
DAV:  14    -0.168468151021E+04    0.37196E-04   -0.79787E-04  5912   0.137E-01
   1 F= -.16846815E+04 E0= -.16846815E+04  d E =-.798517E-31
```

VASP's list of core levels for the supercell without the hole has it at -931.0842 eV. So the hole adds (-1684.682) − (-1049.764) + (-931.084) + 0.403 = -1565.599 eV to the level's depth.

A hole in Cu4's 2p shell, on a 2×2×2 mesh. The settings with the hole are below, and then the last cycles without it and with it.

```
ENCUT = 450
LREAL = Auto
NBANDS = 381
ISMEAR = 0
SIGMA = 0.03
NELECT = 728.0
METAGGA = R2SCAN
ICORELEVEL = 2
CLNT = 3
CLN = 2
CLL = 1
CLZ = 1

       N       E                     dE             d eps       ncg     rms          rms(c)
DAV:   9    -0.104975707573E+04   -0.36943E-04   -0.20267E-03  5408   0.358E-01    0.656E-02
DAV:  10    -0.104975713248E+04   -0.56753E-04   -0.73617E-04  5496   0.209E-01
   1 F= -.10497571E+04 E0= -.10497571E+04  d E =-.186825E-30
the core state eigenenergies are
  73-  1s  -8905.1740  2s  -1075.2685  2p   -930.9459

       N       E                     dE             d eps       ncg     rms          rms(c)
DAV:  13    -0.168474343683E+04    0.44775E-03   -0.23837E-03 10360   0.288E-01    0.868E-02
DAV:  14    -0.168474339005E+04    0.46782E-04   -0.92288E-04  6376   0.123E-01
   1 F= -.16847434E+04 E0= -.16847434E+04  d E =-.228033E-38
```

VASP's list of core levels for the supercell without the hole has it at -930.9459 eV. So the hole adds (-1684.743) − (-1049.757) + (-930.946) + 0.403 = -1565.529 eV to the level's depth.

A hole in Se1's 3d shell, on a 2×2×2 mesh. The settings with the hole are below, and then the last cycles without it and with it.

```
ENCUT = 450
LREAL = Auto
NBANDS = 377
ISMEAR = 0
SIGMA = 0.03
METAGGA = R2SCAN
ICORELEVEL = 2
CLNT = 4
CLN = 3
CLL = 2
CLZ = 1
NELECT = 720.0

       N       E                     dE             d eps       ncg     rms          rms(c)
DAV:   9    -0.104977735621E+04   -0.53632E-04   -0.15329E-03  5008   0.275E-01    0.544E-02
DAV:  10    -0.104977738796E+04   -0.31744E-04   -0.44131E-04  4592   0.142E-01
   1 F= -.10497774E+04 E0= -.10497774E+04  d E =-.551223E-25
the core state eigenenergies are
  89-  1s -12572.9782  2s  -1626.7964  2p  -1434.7084  3s   -218.9070  3p   -157.5934
       3d    -55.8102

       N       E                     dE             d eps       ncg     rms          rms(c)
DAV:  16    -0.109448175790E+04    0.22890E-03   -0.48957E-04  5280   0.135E-01    0.944E-02
DAV:  17    -0.109448172418E+04    0.33727E-04   -0.55874E-04  5840   0.123E-01
   1 F= -.10944817E+04 E0= -.10944813E+04  d E =-.773361E-03
```

VASP's list of core levels for the supercell without the hole has it at -55.8102 eV. So the hole adds (-1094.481) − (-1049.777) + (-55.810) + 0.403 = -100.111 eV to the level's depth.

A hole in Se2's 3d shell, on a 2×2×2 mesh. The hole pulls an empty level down to the valence top or below it, and the gap, which is negative if an empty level of one spin lies under a filled one of the other, goes from 1.99 to 0.07 eV. Electrons flow into that level, and the charge may spread. The settings with the hole are below, and then the last cycles without it and with it.

```
ENCUT = 450
LREAL = Auto
NBANDS = 377
ISMEAR = 0
SIGMA = 0.03
METAGGA = R2SCAN
ICORELEVEL = 2
CLNT = 4
CLN = 3
CLL = 2
CLZ = 1
NELECT = 720.0

       N       E                     dE             d eps       ncg     rms          rms(c)
DAV:   9    -0.104977790721E+04   -0.59100E-04   -0.14984E-03  5200   0.266E-01    0.558E-02
DAV:  10    -0.104977793319E+04   -0.25977E-04   -0.41138E-04  4504   0.151E-01
   1 F= -.10497779E+04 E0= -.10497779E+04  d E =-.238171E-25
the core state eigenenergies are
  89-  1s -12572.7761  2s  -1626.5952  2p  -1434.5072  3s   -218.7083  3p   -157.3949
       3d    -55.6123

       N       E                     dE             d eps       ncg     rms          rms(c)
DAV:  18    -0.109461818823E+04    0.21802E-03   -0.99129E-04  7248   0.176E-01    0.891E-02
DAV:  19    -0.109461820247E+04   -0.14244E-04   -0.48062E-04  4736   0.770E-02
   1 F= -.10946182E+04 E0= -.10946162E+04  d E =-.399228E-02
```

VASP's list of core levels for the supercell without the hole has it at -55.6123 eV. So the hole adds (-1094.616) − (-1049.778) + (-55.612) + 0.403 = -100.048 eV to the level's depth.

A hole in Se5's 3d shell, on a 2×2×2 mesh. The settings with the hole are below, and then the last cycles without it and with it.

```
ENCUT = 450
LREAL = Auto
NBANDS = 377
ISMEAR = 0
SIGMA = 0.03
METAGGA = R2SCAN
ICORELEVEL = 2
CLNT = 4
CLN = 3
CLL = 2
CLZ = 1
NELECT = 720.0

       N       E                     dE             d eps       ncg     rms          rms(c)
DAV:   9    -0.104977870386E+04   -0.60803E-04   -0.14975E-03  5152   0.262E-01    0.551E-02
DAV:  10    -0.104977873302E+04   -0.29163E-04   -0.41966E-04  4496   0.150E-01
   1 F= -.10497787E+04 E0= -.10497787E+04  d E =-.134293E-10
the core state eigenenergies are
  89-  1s -12572.5315  2s  -1626.3686  2p  -1434.2777  3s   -218.5231  3p   -157.2110
       3d    -55.4326

       N       E                     dE             d eps       ncg     rms          rms(c)
DAV:  15    -0.109486898331E+04    0.69738E-03   -0.22551E-03  8648   0.294E-01    0.117E-01
DAV:  16    -0.109486894742E+04    0.35887E-04   -0.10639E-03  6952   0.108E-01
   1 F= -.10948689E+04 E0= -.10948689E+04  d E =-.460553E-13
```

VASP's list of core levels for the supercell without the hole has it at -55.4326 eV. So the hole adds (-1094.869) − (-1049.779) + (-55.433) + 0.403 = -100.120 eV to the level's depth.

| Site | Depth (eV) | Hole taken from | What it adds (eV) | Sum (eV) |
| --- | --- | --- | --- | --- |
| O1 | 519.553 | O2 | -645.134 | -125.582 |
| O2 | 519.714 | O2 | -645.134 | -125.420 |
| O3 | 519.274 | O3 | -644.902 | -125.629 |
| O4 | 519.889 | O6 | -645.080 | -125.191 |
| O5 | 519.277 | O3 | -644.902 | -125.626 |
| O6 | 520.007 | O6 | -645.080 | -125.072 |
| O7 | 519.370 | O3 | -644.902 | -125.533 |
| O8 | 519.521 | O3 | -644.902 | -125.381 |
| O9 | 519.356 | O3 | -644.902 | -125.547 |
| O10 | 519.506 | O3 | -644.902 | -125.396 |
| O11 | 519.815 | O6 | -645.080 | -125.265 |
| O12 | 519.663 | O6 | -645.080 | -125.417 |
| O13 | 519.960 | O6 | -645.080 | -125.119 |
| O14 | 519.766 | O6 | -645.080 | -125.314 |
| O15 | 520.228 | O16 | -645.507 | -125.278 |
| O16 | 520.266 | O16 | -645.507 | -125.240 |
| Mg1 | 47.329 | Mg2 | -36.833 | 10.496 |
| Mg2 | 47.336 | Mg2 | -36.833 | 10.503 |
| Mg3 | 46.973 | Mg3 | -36.882 | 10.091 |
| Mg4 | 47.117 | Mg3 | -36.882 | 10.235 |
| Cu1 | 934.762 | Cu1 | -1565.771 | -631.009 |
| Cu2 | 934.380 | Cu2 | -1565.719 | -631.340 |
| Cu3 | 934.329 | Cu3 | -1565.599 | -631.269 |
| Cu4 | 934.195 | Cu4 | -1565.529 | -631.335 |
| Se1 | 59.280 | Se1 | -100.111 | -40.831 |
| Se2 | 59.083 | Se2 | -100.048 | -40.965 |
| Se3 | 59.223 | Se1 | -100.111 | -40.888 |
| Se4 | 58.948 | Se5 | -100.120 | -41.172 |
| Se5 | 58.907 | Se5 | -100.120 | -41.213 |
| Se6 | 59.040 | Se2 | -100.048 | -41.007 |

### CuSeO3, a competing phase

Within 0.02 Å its space group is Pbca, and its cell of 40 atoms has these vectors in Å, which fix x, y and z: a₁ = (-5.9339, 0.0000, 0.0000); a₂ = (0.0000, 0.0000, -6.8889); a₃ = (0.0000, -12.2043, 0.0000). Each atom's number in VASP's tables for this cell (a supercell has its own), its site and its fractional coordinates are:

(This output is printed above, under “Field gradients at the nuclei of MgCu2Se3O8, polymorph S2”.)

(This table is printed above, under “Field gradients at the nuclei of MgCu2Se3O8, polymorph S2”.)

The ground state in r²SCAN, on a 4×4×2 mesh, where the highest filled level is at 3.4177 and the lowest empty one at 4.2282 eV. Its core levels, by atom, are:

```
       N       E                     dE             d eps       ncg     rms          rms(c)
DAV:  19    -0.377502811469E+03   -0.66169E-05   -0.10134E-05 11672   0.431E-02
   1 F= -.37750281E+03 E0= -.37750281E+03  d E =-.188050E-47  mag=     8.0000

the core state eigenenergies are
   1-  1s   -515.0062
   2-  1s   -515.0062
   3-  1s   -515.0062
   4-  1s   -515.0062
   5-  1s   -515.0062
   6-  1s   -515.0062
   7-  1s   -515.0062
   8-  1s   -515.0062
   9-  1s   -515.1722
  10-  1s   -515.1722
  11-  1s   -515.1722
  12-  1s   -515.1722
  13-  1s   -515.1722
  14-  1s   -515.1722
  15-  1s   -515.1722
  16-  1s   -515.1722
  17-  1s   -514.9345
  18-  1s   -514.9345
  19-  1s   -514.9345
  20-  1s   -514.9345
  21-  1s   -514.9345
  22-  1s   -514.9345
  23-  1s   -514.9345
  24-  1s   -514.9345
  25-  1s  -8906.0349  2s  -1076.4880  2p   -932.1231
  26-  1s  -8906.0349  2s  -1076.4880  2p   -932.1231
  27-  1s  -8906.0349  2s  -1076.4880  2p   -932.1231
  28-  1s  -8906.0349  2s  -1076.4880  2p   -932.1231
  29-  1s  -8906.0349  2s  -1076.4880  2p   -932.1231
  30-  1s  -8906.0349  2s  -1076.4880  2p   -932.1231
  31-  1s  -8906.0349  2s  -1076.4880  2p   -932.1231
  32-  1s  -8906.0349  2s  -1076.4880  2p   -932.1231
  33-  1s -12571.5138  2s  -1625.3305  2p  -1433.2434  3s   -217.4236  3p   -156.1098
       3d    -54.3263
  34-  1s -12571.5138  2s  -1625.3305  2p  -1433.2434  3s   -217.4236  3p   -156.1098
       3d    -54.3263
  35-  1s -12571.5138  2s  -1625.3305  2p  -1433.2434  3s   -217.4236  3p   -156.1098
       3d    -54.3263
  36-  1s -12571.5138  2s  -1625.3305  2p  -1433.2434  3s   -217.4236  3p   -156.1098
       3d    -54.3263
  37-  1s -12571.5138  2s  -1625.3305  2p  -1433.2434  3s   -217.4236  3p   -156.1098
       3d    -54.3263
  38-  1s -12571.5138  2s  -1625.3305  2p  -1433.2434  3s   -217.4236  3p   -156.1098
       3d    -54.3263
  39-  1s -12571.5138  2s  -1625.3305  2p  -1433.2434  3s   -217.4236  3p   -156.1098
       3d    -54.3263
  40-  1s -12571.5138  2s  -1625.3305  2p  -1433.2434  3s   -217.4236  3p   -156.1098
       3d    -54.3263
```

The ground state in LAK, on a 4×4×2 mesh, where the highest filled level is at 3.5950 and the lowest empty one at 4.7183 eV. Its core levels, by atom, are:

```
       N       E                     dE             d eps       ncg     rms          rms(c)
DAV:  20     0.608076902691E+02   -0.50495E-05   -0.53291E-06 11520   0.383E-02
   1 F= 0.60807690E+02 E0= 0.60807690E+02  d E =-.253454E-45  mag=     8.0000

the core state eigenenergies are
   1-  1s   -515.4648
   2-  1s   -515.4648
   3-  1s   -515.4648
   4-  1s   -515.4648
   5-  1s   -515.4648
   6-  1s   -515.4648
   7-  1s   -515.4648
   8-  1s   -515.4648
   9-  1s   -515.6359
  10-  1s   -515.6359
  11-  1s   -515.6359
  12-  1s   -515.6359
  13-  1s   -515.6359
  14-  1s   -515.6359
  15-  1s   -515.6359
  16-  1s   -515.6359
  17-  1s   -515.4024
  18-  1s   -515.4024
  19-  1s   -515.4024
  20-  1s   -515.4024
  21-  1s   -515.4024
  22-  1s   -515.4024
  23-  1s   -515.4024
  24-  1s   -515.4024
  25-  1s  -8917.5545  2s  -1081.9474  2p   -938.3047
  26-  1s  -8917.5545  2s  -1081.9474  2p   -938.3047
  27-  1s  -8917.5545  2s  -1081.9474  2p   -938.3047
  28-  1s  -8917.5545  2s  -1081.9474  2p   -938.3047
  29-  1s  -8917.5545  2s  -1081.9474  2p   -938.3047
  30-  1s  -8917.5545  2s  -1081.9474  2p   -938.3047
  31-  1s  -8917.5545  2s  -1081.9474  2p   -938.3047
  32-  1s  -8917.5545  2s  -1081.9474  2p   -938.3047
  33-  1s -12585.6319  2s  -1632.4585  2p  -1441.1825  3s   -220.7670  3p   -159.1530
       3d    -56.6054
  34-  1s -12585.6319  2s  -1632.4585  2p  -1441.1825  3s   -220.7670  3p   -159.1530
       3d    -56.6054
  35-  1s -12585.6320  2s  -1632.4585  2p  -1441.1825  3s   -220.7670  3p   -159.1530
       3d    -56.6054
  36-  1s -12585.6320  2s  -1632.4585  2p  -1441.1825  3s   -220.7670  3p   -159.1530
       3d    -56.6054
  37-  1s -12585.6320  2s  -1632.4585  2p  -1441.1825  3s   -220.7670  3p   -159.1530
       3d    -56.6054
  38-  1s -12585.6320  2s  -1632.4585  2p  -1441.1825  3s   -220.7670  3p   -159.1530
       3d    -56.6054
  39-  1s -12585.6319  2s  -1632.4585  2p  -1441.1825  3s   -220.7670  3p   -159.1530
       3d    -56.6054
  40-  1s -12585.6319  2s  -1632.4585  2p  -1441.1825  3s   -220.7670  3p   -159.1530
       3d    -56.6054
```

A level's depth is the highest filled level less its own energy:

| Site | Shell | Depth in r²SCAN (eV) | Depth in LAK (eV) |
| --- | --- | --- | --- |
| O1 | 1s | 518.424 | 519.060 |
| O2 | 1s | 518.590 | 519.231 |
| O3 | 1s | 518.352 | 518.997 |
| Cu1 | 2p | 935.541 | 941.900 |
| Se1 | 3d | 57.744 | 60.200 |

Its holes are made in a supercell of 80 atoms, in which a hole's images lie at least 9.1 Å away. The electron leaves the cell, whose charge a uniform background cancels.

The charge's images are screened by the electrons' permittivity, which r²SCAN gives, for independent particles and at zero frequency, as:

```
  frequency dependent      REAL DIELECTRIC FUNCTION (independent particle, no local field effects) density-density
     E(ev)        X           Y           Z          XY          YZ          ZX
  --------------------------------------------------------------------------------------------------------------
    0.000000    6.568868    5.686145    4.236461    0.000000    0.000000   -0.000000
```

With it, Ewald's sum for a point charge in this supercell gives 0.371 eV, which the images have taken off the hole's energy and is added back.

A hole in O1's 1s shell, on a 3×3×2 mesh, with a net moment of 16 μB before it. The net moment is held, since making a hole flips no spin. The settings with the hole are below, and then the last cycles without it and with it.

```
ENCUT = 450
LREAL = Auto
NBANDS = 300
ISMEAR = 0
SIGMA = 0.03
ISPIN = 2
METAGGA = R2SCAN
ICORELEVEL = 2
CLNT = 1
CLN = 1
CLL = 0
CLZ = 1
NELECT = 560.0
NUPDOWN = 16

       N       E                     dE             d eps       ncg     rms          rms(c)
DAV:  17    -0.752414873525E+03   -0.19177E-04   -0.16270E-03 17286   0.110E-01    0.636E-02
DAV:  18    -0.752414916043E+03   -0.42517E-04   -0.17859E-04  6855   0.701E-02
   1 F= -.75241492E+03 E0= -.75241492E+03  d E =-.284892E-13  mag=    16.0000
the core state eigenenergies are
   1-  1s   -515.6912

       N       E                     dE             d eps       ncg     rms          rms(c)
DAV:  14    -0.882485492171E+03    0.53915E-05   -0.14152E-03 14775   0.271E-01    0.757E-02
DAV:  15    -0.882485487393E+03    0.47779E-05   -0.63370E-04 11526   0.153E-01
   1 F= -.88248549E+03 E0= -.88248549E+03  d E =-.167522E-14  mag=    16.0000
```

VASP's list of core levels for the supercell without the hole has it at -515.6912 eV. So the hole adds (-882.485) − (-752.415) + (-515.691) + 0.371 = -645.390 eV to the level's depth.

A hole in O3's 1s shell, on a 3×3×2 mesh, with a net moment of 16 μB before it. The net moment is held, since making a hole flips no spin. The settings with the hole are below, and then the last cycles without it and with it.

```
ENCUT = 450
LREAL = Auto
NBANDS = 300
ISMEAR = 0
SIGMA = 0.03
ISPIN = 2
METAGGA = R2SCAN
ICORELEVEL = 2
CLNT = 1
CLN = 1
CLL = 0
CLZ = 1
NELECT = 560.0
NUPDOWN = 16

       N       E                     dE             d eps       ncg     rms          rms(c)
DAV:  17    -0.752420301977E+03   -0.18027E-04   -0.16493E-03 17268   0.111E-01    0.642E-02
DAV:  18    -0.752420350608E+03   -0.48631E-04   -0.18619E-04  6954   0.705E-02
   1 F= -.75242035E+03 E0= -.75242035E+03  d E =-.111876E-12  mag=    16.0000
the core state eigenenergies are
   1-  1s   -515.6227

       N       E                     dE             d eps       ncg     rms          rms(c)
DAV:  15    -0.882502330569E+03    0.10084E-03   -0.11563E-03 16359   0.154E-01    0.651E-02
DAV:  16    -0.882502313836E+03    0.16732E-04   -0.29228E-04  8943   0.143E-01
   1 F= -.88250231E+03 E0= -.88250231E+03  d E =-.138869E-18  mag=    16.0000
```

VASP's list of core levels for the supercell without the hole has it at -515.6227 eV. So the hole adds (-882.502) − (-752.420) + (-515.623) + 0.371 = -645.333 eV to the level's depth.

A hole in Cu1's 2p shell, on a 3×3×2 mesh, with a net moment of 16 μB before it. The atom's own moment goes from 0.69 to 0.01 μB. The net moment is held, since making a hole flips no spin. The hole pulls an empty level down to the valence top or below it, and the gap, which is negative if an empty level of one spin lies under a filled one of the other, goes from 0.73 to 0.01 eV. Electrons flow into that level, and the charge may spread. The settings with the hole are below, and then the last cycles without it and with it.

```
ENCUT = 450
LREAL = Auto
NBANDS = 304
ISMEAR = 0
SIGMA = 0.1
ISPIN = 2
NELECT = 568.0
METAGGA = R2SCAN
ICORELEVEL = 2
CLNT = 2
CLN = 2
CLL = 1
CLZ = 1
NUPDOWN = 16

       N       E                     dE             d eps       ncg     rms          rms(c)
DAV:  17    -0.752465945702E+03   -0.12576E-03   -0.13014E-03 17752   0.127E-01    0.663E-02
DAV:  18    -0.752465941022E+03    0.46806E-05   -0.32362E-04  9072   0.864E-02
   1 F= -.75246594E+03 E0= -.75246594E+03  d E =-.112111E-07  mag=    16.0000
the core state eigenenergies are
  49-  1s  -8906.9891  2s  -1077.2855  2p   -932.9414

       N       E                     dE             d eps       ncg     rms          rms(c)
DAV:  14    -0.138779751699E+04   -0.32604E-03   -0.53276E-03 23000   0.674E-01    0.134E-01
DAV:  15    -0.138779746370E+04    0.53294E-04   -0.75381E-04 14272   0.188E-01
   1 F= -.13877975E+04 E0= -.13877592E+04  d E =-.764959E-01  mag=    16.0000
```

VASP's list of core levels for the supercell without the hole has it at -932.9414 eV. So the hole adds (-1387.759) − (-752.466) + (-932.941) + 0.371 = -1567.863 eV to the level's depth.

A hole in Se1's 3d shell, on a 3×3×2 mesh, with a net moment of 16 μB before it. The net moment is held, since making a hole flips no spin. The settings with the hole are below, and then the last cycles without it and with it.

```
ENCUT = 450
LREAL = Auto
NBANDS = 300
ISMEAR = 0
SIGMA = 0.03
ISPIN = 2
METAGGA = R2SCAN
ICORELEVEL = 2
CLNT = 3
CLN = 3
CLL = 2
CLZ = 1
NELECT = 560.0
NUPDOWN = 16

       N       E                     dE             d eps       ncg     rms          rms(c)
DAV:  17    -0.752428349195E+03   -0.69172E-06   -0.17479E-03 17288   0.114E-01    0.659E-02
DAV:  18    -0.752428384648E+03   -0.35453E-04   -0.16656E-04  6840   0.671E-02
   1 F= -.75242838E+03 E0= -.75242838E+03  d E =-.713291E-11  mag=    16.0000
the core state eigenenergies are
  65-  1s -12572.0738  2s  -1625.8929  2p  -1433.8054  3s   -217.9914  3p   -156.6778
       3d    -54.8949

       N       E                     dE             d eps       ncg     rms          rms(c)
DAV:  14    -0.798072138197E+03    0.30636E-04   -0.10367E-03 14624   0.151E-01    0.504E-02
DAV:  15    -0.798072119367E+03    0.18830E-04   -0.15375E-04  7128   0.127E-01
   1 F= -.79807212E+03 E0= -.79807212E+03  d E =-.252509E-22  mag=    16.0000
```

VASP's list of core levels for the supercell without the hole has it at -54.8949 eV. So the hole adds (-798.072) − (-752.428) + (-54.895) + 0.371 = -100.167 eV to the level's depth.

| Site | Depth (eV) | Hole taken from | What it adds (eV) | Sum (eV) |
| --- | --- | --- | --- | --- |
| O1 | 518.424 | O1 | -645.390 | -126.966 |
| O2 | 518.590 | O1 | -645.390 | -126.800 |
| O3 | 518.352 | O3 | -645.333 | -126.981 |
| Cu1 | 935.541 | Cu1 | -1567.863 | -632.322 |
| Se1 | 57.744 | Se1 | -100.167 | -42.423 |

### MgSeO3, a competing phase

Within 0.02 Å its space group is C2/c, and its cell of 80 atoms has these vectors in Å, which fix x, y and z: a₁ = (7.7542, -4.9686, -0.0056); a₂ = (7.7542, 4.9686, -0.0056); a₃ = (-5.2405, 0.0000, 13.8785). Each atom's number in VASP's tables for this cell (a supercell has its own), its site and its fractional coordinates are:

(This output is printed above, under “Field gradients at the nuclei of MgCu2Se3O8, polymorph S2”.)

(This table is printed above, under “NMR shieldings of MgCu2Se3O8, polymorph S2”.)

The ground state in r²SCAN, on a 3×3×2 mesh, where the highest filled level is at 1.8533 and the lowest empty one at 6.3290 eV. Its core levels, by atom, are:

```
       N       E                     dE             d eps       ncg     rms          rms(c)
DAV:   7    -0.728709159340E+03   -0.13763E-05   -0.50187E-05  3936   0.256E-02
   1 F= -.72870916E+03 E0= -.72870916E+03  d E =-.495940E-23

the core state eigenenergies are
   1-  1s   -515.2337
   2-  1s   -515.5816
   3-  1s   -515.6002
   4-  1s   -515.8698
   5-  1s   -515.8698
   6-  1s   -515.9097
   7-  1s   -515.3084
   8-  1s   -515.9847
   9-  1s   -515.6002
  10-  1s   -515.9847
  11-  1s   -515.8698
  12-  1s   -515.9097
  13-  1s   -515.5535
  14-  1s   -515.3084
  15-  1s   -515.5450
  16-  1s   -515.5207
  17-  1s   -515.9847
  18-  1s   -515.7130
  19-  1s   -515.3084
  20-  1s   -515.5816
  21-  1s   -515.5816
  22-  1s   -515.9097
  23-  1s   -515.3084
  24-  1s   -515.7130
  25-  1s   -515.5207
  26-  1s   -515.5816
  27-  1s   -515.5450
  28-  1s   -515.2337
  29-  1s   -515.2009
  30-  1s   -515.7130
  31-  1s   -515.9847
  32-  1s   -515.2009
  33-  1s   -515.7130
  34-  1s   -515.5535
  35-  1s   -515.5450
  36-  1s   -515.5535
  37-  1s   -515.5535
  38-  1s   -515.5450
  39-  1s   -515.2337
  40-  1s   -515.6002
  41-  1s   -515.5207
  42-  1s   -515.9097
  43-  1s   -515.6002
  44-  1s   -515.2009
  45-  1s   -515.8698
  46-  1s   -515.5207
  47-  1s   -515.2337
  48-  1s   -515.2009
  49-  1s  -1272.8436  2s    -77.1529  2p    -43.2774
  50-  1s  -1272.5630  2s    -76.9168  2p    -43.0418
  51-  1s  -1273.0867  2s    -77.3458  2p    -43.4697
  52-  1s  -1273.1946  2s    -77.5175  2p    -43.6421
  53-  1s  -1273.0867  2s    -77.3458  2p    -43.4698
  54-  1s  -1273.1946  2s    -77.5175  2p    -43.6421
  55-  1s  -1273.0867  2s    -77.3458  2p    -43.4697
  56-  1s  -1272.5630  2s    -76.9169  2p    -43.0418
  57-  1s  -1272.8436  2s    -77.1529  2p    -43.2774
  58-  1s  -1272.5630  2s    -76.9169  2p    -43.0418
  59-  1s  -1273.1946  2s    -77.5175  2p    -43.6420
  60-  1s  -1272.8436  2s    -77.1529  2p    -43.2774
  61-  1s  -1273.1946  2s    -77.5175  2p    -43.6420
  62-  1s  -1273.0867  2s    -77.3458  2p    -43.4698
  63-  1s  -1272.5630  2s    -76.9168  2p    -43.0418
  64-  1s  -1272.8436  2s    -77.1529  2p    -43.2774
  65-  1s -12572.2860  2s  -1626.1037  2p  -1434.0146  3s   -218.2474  3p   -156.9344
       3d    -55.1515
  66-  1s -12572.2094  2s  -1626.0283  2p  -1433.9400  3s   -218.1463  3p   -156.8328
       3d    -55.0500
  67-  1s -12572.2094  2s  -1626.0283  2p  -1433.9400  3s   -218.1463  3p   -156.8328
       3d    -55.0500
  68-  1s -12572.9206  2s  -1626.7342  2p  -1434.6468  3s   -218.8368  3p   -157.5229
       3d    -55.7388
  69-  1s -12572.2860  2s  -1626.1037  2p  -1434.0146  3s   -218.2474  3p   -156.9344
       3d    -55.1515
  70-  1s -12572.2860  2s  -1626.1037  2p  -1434.0146  3s   -218.2474  3p   -156.9344
       3d    -55.1515
  71-  1s -12572.2094  2s  -1626.0283  2p  -1433.9400  3s   -218.1463  3p   -156.8328
       3d    -55.0500
  72-  1s -12572.4593  2s  -1626.2773  2p  -1434.1880  3s   -218.4219  3p   -157.1087
       3d    -55.3259
  73-  1s -12572.9206  2s  -1626.7342  2p  -1434.6468  3s   -218.8368  3p   -157.5229
       3d    -55.7388
  74-  1s -12572.4593  2s  -1626.2773  2p  -1434.1880  3s   -218.4219  3p   -157.1087
       3d    -55.3259
  75-  1s -12572.2860  2s  -1626.1037  2p  -1434.0146  3s   -218.2474  3p   -156.9344
       3d    -55.1515
  76-  1s -12572.2094  2s  -1626.0283  2p  -1433.9400  3s   -218.1463  3p   -156.8328
       3d    -55.0500
  77-  1s -12572.4593  2s  -1626.2773  2p  -1434.1880  3s   -218.4219  3p   -157.1087
       3d    -55.3259
  78-  1s -12572.9206  2s  -1626.7342  2p  -1434.6468  3s   -218.8368  3p   -157.5229
       3d    -55.7388
  79-  1s -12572.9206  2s  -1626.7342  2p  -1434.6468  3s   -218.8368  3p   -157.5229
       3d    -55.7388
  80-  1s -12572.4593  2s  -1626.2773  2p  -1434.1880  3s   -218.4219  3p   -157.1087
       3d    -55.3259
```

The ground state in LAK, on a 3×3×2 mesh, where the highest filled level is at 1.9504 and the lowest empty one at 6.4238 eV. Its core levels, by atom, are:

```
       N       E                     dE             d eps       ncg     rms          rms(c)
DAV:  10    -0.149511299076E+03   -0.58041E-06   -0.94642E-06  3240   0.122E-02
   1 F= -.14951130E+03 E0= -.14951130E+03  d E =-.267807E-20

the core state eigenenergies are
   1-  1s   -515.8763
   2-  1s   -516.1815
   3-  1s   -516.2314
   4-  1s   -516.5196
   5-  1s   -516.5196
   6-  1s   -516.5385
   7-  1s   -515.9388
   8-  1s   -516.6164
   9-  1s   -516.2314
  10-  1s   -516.6164
  11-  1s   -516.5196
  12-  1s   -516.5385
  13-  1s   -516.1824
  14-  1s   -515.9388
  15-  1s   -516.1797
  16-  1s   -516.1398
  17-  1s   -516.6164
  18-  1s   -516.3285
  19-  1s   -515.9388
  20-  1s   -516.1815
  21-  1s   -516.1815
  22-  1s   -516.5385
  23-  1s   -515.9388
  24-  1s   -516.3285
  25-  1s   -516.1398
  26-  1s   -516.1815
  27-  1s   -516.1797
  28-  1s   -515.8763
  29-  1s   -515.8296
  30-  1s   -516.3285
  31-  1s   -516.6164
  32-  1s   -515.8296
  33-  1s   -516.3285
  34-  1s   -516.1824
  35-  1s   -516.1797
  36-  1s   -516.1824
  37-  1s   -516.1824
  38-  1s   -516.1797
  39-  1s   -515.8763
  40-  1s   -516.2314
  41-  1s   -516.1398
  42-  1s   -516.5385
  43-  1s   -516.2314
  44-  1s   -515.8296
  45-  1s   -516.5196
  46-  1s   -516.1398
  47-  1s   -515.8763
  48-  1s   -515.8296
  49-  1s  -1274.6292  2s    -78.8461  2p    -44.5354
  50-  1s  -1274.3514  2s    -78.6069  2p    -44.2976
  51-  1s  -1274.8667  2s    -79.0404  2p    -44.7281
  52-  1s  -1274.9851  2s    -79.2160  2p    -44.9055
  53-  1s  -1274.8667  2s    -79.0404  2p    -44.7281
  54-  1s  -1274.9851  2s    -79.2160  2p    -44.9055
  55-  1s  -1274.8667  2s    -79.0404  2p    -44.7281
  56-  1s  -1274.3514  2s    -78.6069  2p    -44.2976
  57-  1s  -1274.6292  2s    -78.8461  2p    -44.5354
  58-  1s  -1274.3514  2s    -78.6069  2p    -44.2976
  59-  1s  -1274.9851  2s    -79.2160  2p    -44.9055
  60-  1s  -1274.6292  2s    -78.8461  2p    -44.5354
  61-  1s  -1274.9851  2s    -79.2160  2p    -44.9055
  62-  1s  -1274.8667  2s    -79.0404  2p    -44.7281
  63-  1s  -1274.3514  2s    -78.6069  2p    -44.2976
  64-  1s  -1274.6292  2s    -78.8461  2p    -44.5354
  65-  1s -12586.5026  2s  -1633.3269  2p  -1442.0492  3s   -221.6753  3p   -160.0607
       3d    -57.5111
  66-  1s -12586.4433  2s  -1633.2687  2p  -1441.9920  3s   -221.5933  3p   -159.9789
       3d    -57.4303
  67-  1s -12586.4433  2s  -1633.2687  2p  -1441.9920  3s   -221.5933  3p   -159.9789
       3d    -57.4303
  68-  1s -12587.1630  2s  -1633.9815  2p  -1442.7059  3s   -222.2884  3p   -160.6735
       3d    -58.1232
  69-  1s -12586.5025  2s  -1633.3269  2p  -1442.0491  3s   -221.6752  3p   -160.0606
       3d    -57.5112
  70-  1s -12586.5025  2s  -1633.3269  2p  -1442.0491  3s   -221.6752  3p   -160.0606
       3d    -57.5112
  71-  1s -12586.4433  2s  -1633.2687  2p  -1441.9920  3s   -221.5933  3p   -159.9789
       3d    -57.4303
  72-  1s -12586.7001  2s  -1633.5202  2p  -1442.2429  3s   -221.8620  3p   -160.2469
       3d    -57.6960
  73-  1s -12587.1630  2s  -1633.9815  2p  -1442.7059  3s   -222.2884  3p   -160.6735
       3d    -58.1232
  74-  1s -12586.7001  2s  -1633.5202  2p  -1442.2429  3s   -221.8620  3p   -160.2469
       3d    -57.6960
  75-  1s -12586.5026  2s  -1633.3269  2p  -1442.0492  3s   -221.6753  3p   -160.0607
       3d    -57.5111
  76-  1s -12586.4433  2s  -1633.2687  2p  -1441.9920  3s   -221.5933  3p   -159.9789
       3d    -57.4303
  77-  1s -12586.7001  2s  -1633.5202  2p  -1442.2429  3s   -221.8620  3p   -160.2469
       3d    -57.6960
  78-  1s -12587.1630  2s  -1633.9815  2p  -1442.7059  3s   -222.2884  3p   -160.6735
       3d    -58.1232
  79-  1s -12587.1630  2s  -1633.9815  2p  -1442.7059  3s   -222.2884  3p   -160.6735
       3d    -58.1232
  80-  1s -12586.7001  2s  -1633.5202  2p  -1442.2429  3s   -221.8620  3p   -160.2469
       3d    -57.6960
```

A level's depth is the highest filled level less its own energy:

| Site | Shell | Depth in r²SCAN (eV) | Depth in LAK (eV) |
| --- | --- | --- | --- |
| O1 | 1s | 517.087 | 517.827 |
| O2 | 1s | 517.435 | 518.132 |
| O3 | 1s | 517.453 | 518.182 |
| O4 | 1s | 517.723 | 518.470 |
| O5 | 1s | 517.763 | 518.489 |
| O6 | 1s | 517.162 | 517.889 |
| O7 | 1s | 517.838 | 518.567 |
| O8 | 1s | 517.407 | 518.133 |
| O9 | 1s | 517.398 | 518.130 |
| O10 | 1s | 517.374 | 518.090 |
| O11 | 1s | 517.566 | 518.279 |
| O12 | 1s | 517.054 | 517.780 |
| Mg1 | 2p | 45.131 | 46.486 |
| Mg2 | 2p | 44.895 | 46.248 |
| Mg3 | 2p | 45.323 | 46.678 |
| Mg4 | 2p | 45.495 | 46.856 |
| Se1 | 3d | 57.005 | 59.462 |
| Se2 | 3d | 56.903 | 59.381 |
| Se3 | 3d | 57.592 | 60.074 |
| Se4 | 3d | 57.179 | 59.646 |

Its holes are made in a supercell of 80 atoms, in which a hole's images lie at least 9.2 Å away. The electron leaves the cell, whose charge a uniform background cancels.

The charge's images are screened by the electrons' permittivity, which r²SCAN gives, for independent particles and at zero frequency, as:

```
  frequency dependent      REAL DIELECTRIC FUNCTION (independent particle, no local field effects) density-density
     E(ev)        X           Y           Z          XY          YZ          ZX
  --------------------------------------------------------------------------------------------------------------
    0.000000    3.277175    3.397368    3.232964    0.000000    0.000000   -0.070295
```

With it, Ewald's sum for a point charge in this supercell gives 0.559 eV, which the images have taken off the hole's energy and is added back.

A hole in O2's 1s shell, on a 2×2×2 mesh. The settings with the hole are below, and then the last cycles without it and with it.

```
ENCUT = 450
LREAL = Auto
NBANDS = 220
ISMEAR = 0
SIGMA = 0.03
METAGGA = R2SCAN
ICORELEVEL = 2
CLNT = 1
CLN = 1
CLL = 0
CLZ = 1
NELECT = 416.0

       N       E                     dE             d eps       ncg     rms          rms(c)
DAV:   6    -0.727125319222E+03    0.98586E-04   -0.10695E-03  4304   0.116E-01    0.760E-02
DAV:   7    -0.727125342850E+03   -0.23629E-04   -0.75195E-04  4472   0.862E-02
   1 F= -.72712534E+03 E0= -.72712534E+03  d E =-.736951E-11
the core state eigenenergies are
   1-  1s   -516.2416

       N       E                     dE             d eps       ncg     rms          rms(c)
DAV:  16    -0.856062574638E+03    0.18166E-03   -0.96766E-04  3848   0.129E-01    0.486E-02
DAV:  17    -0.856062617904E+03   -0.43266E-04   -0.46069E-04  3440   0.683E-02
   1 F= -.85606262E+03 E0= -.85606262E+03  d E =-.445061E-21
```

VASP's list of core levels for the supercell without the hole has it at -516.2416 eV. So the hole adds (-856.063) − (-727.125) + (-516.242) + 0.559 = -644.620 eV to the level's depth.

A hole in O7's 1s shell, on a 2×2×2 mesh. The settings with the hole are below, and then the last cycles without it and with it.

```
ENCUT = 450
LREAL = Auto
NBANDS = 220
ISMEAR = 0
SIGMA = 0.03
METAGGA = R2SCAN
ICORELEVEL = 2
CLNT = 1
CLN = 1
CLL = 0
CLZ = 1
NELECT = 416.0

       N       E                     dE             d eps       ncg     rms          rms(c)
DAV:   6    -0.727116109723E+03    0.10941E-03   -0.94996E-04  4304   0.112E-01    0.715E-02
DAV:   7    -0.727116124788E+03   -0.15065E-04   -0.54684E-04  3840   0.697E-02
   1 F= -.72711612E+03 E0= -.72711612E+03  d E =-.256963E-14
the core state eigenenergies are
   1-  1s   -516.6436

       N       E                     dE             d eps       ncg     rms          rms(c)
DAV:  16    -0.855531151390E+03   -0.23696E-04   -0.84519E-04  3976   0.921E-02    0.526E-02
DAV:  17    -0.855531144977E+03    0.64133E-05   -0.80854E-05  2112   0.299E-02
   1 F= -.85553114E+03 E0= -.85553114E+03  d E =-.341320E-27
```

VASP's list of core levels for the supercell without the hole has it at -516.6436 eV. So the hole adds (-855.531) − (-727.116) + (-516.644) + 0.559 = -644.500 eV to the level's depth.

A hole in O11's 1s shell, on a 2×2×2 mesh. The settings with the hole are below, and then the last cycles without it and with it.

```
ENCUT = 450
LREAL = Auto
NBANDS = 220
ISMEAR = 0
SIGMA = 0.03
METAGGA = R2SCAN
ICORELEVEL = 2
CLNT = 1
CLN = 1
CLL = 0
CLZ = 1
NELECT = 416.0

       N       E                     dE             d eps       ncg     rms          rms(c)
DAV:   6    -0.727115319787E+03    0.11610E-03   -0.11486E-03  4560   0.127E-01    0.729E-02
DAV:   7    -0.727115341120E+03   -0.21333E-04   -0.65625E-04  4312   0.772E-02
   1 F= -.72711534E+03 E0= -.72711534E+03  d E =-.539554E-11
the core state eigenenergies are
   1-  1s   -516.3705

       N       E                     dE             d eps       ncg     rms          rms(c)
DAV:  15    -0.855839760066E+03    0.19362E-03   -0.11246E-03  4472   0.149E-01    0.554E-02
DAV:  16    -0.855839707340E+03    0.52726E-04   -0.55078E-04  3688   0.827E-02
   1 F= -.85583971E+03 E0= -.85583971E+03  d E =-.962205E-11
```

VASP's list of core levels for the supercell without the hole has it at -516.3705 eV. So the hole adds (-855.840) − (-727.115) + (-516.370) + 0.559 = -644.536 eV to the level's depth.

A hole in O12's 1s shell, on a 2×2×2 mesh. The settings with the hole are below, and then the last cycles without it and with it.

```
ENCUT = 450
LREAL = Auto
NBANDS = 220
ISMEAR = 0
SIGMA = 0.03
METAGGA = R2SCAN
ICORELEVEL = 2
CLNT = 1
CLN = 1
CLL = 0
CLZ = 1
NELECT = 416.0

       N       E                     dE             d eps       ncg     rms          rms(c)
DAV:   6    -0.727127841596E+03    0.74195E-04   -0.10254E-03  4352   0.117E-01    0.727E-02
DAV:   7    -0.727127854150E+03   -0.12554E-04   -0.48966E-04  3648   0.623E-02
   1 F= -.72712785E+03 E0= -.72712785E+03  d E =-.891920E-25
the core state eigenenergies are
   1-  1s   -515.8510

       N       E                     dE             d eps       ncg     rms          rms(c)
DAV:  15    -0.856426763378E+03    0.14317E-03   -0.76732E-04  3936   0.814E-02    0.476E-02
DAV:  16    -0.856426743939E+03    0.19439E-04   -0.11806E-04  2152   0.492E-02
   1 F= -.85642674E+03 E0= -.85642674E+03  d E =-.832289E-22
```

VASP's list of core levels for the supercell without the hole has it at -515.8510 eV. So the hole adds (-856.427) − (-727.128) + (-515.851) + 0.559 = -644.591 eV to the level's depth.

A hole in Mg2's 2p shell, on a 2×2×2 mesh. The settings with the hole are below, and then the last cycles without it and with it.

```
ENCUT = 450
LREAL = Auto
NBANDS = 220
ISMEAR = 0
SIGMA = 0.03
METAGGA = R2SCAN
ICORELEVEL = 2
CLNT = 2
CLN = 2
CLL = 1
CLZ = 1
NELECT = 416.0

       N       E                     dE             d eps       ncg     rms          rms(c)
DAV:   6    -0.727121727202E+03    0.76020E-04   -0.93242E-04  4272   0.986E-02    0.680E-02
DAV:   7    -0.727121740641E+03   -0.13439E-04   -0.51994E-04  3416   0.636E-02
   1 F= -.72712174E+03 E0= -.72712174E+03  d E =-.814976E-11
the core state eigenenergies are
  49-  1s  -1273.0663  2s    -77.4203  2p    -43.5453

       N       E                     dE             d eps       ncg     rms          rms(c)
DAV:  15    -0.720804858284E+03    0.28676E-03   -0.37117E-03  4048   0.144E-01    0.549E-02
DAV:  16    -0.720804827603E+03    0.30682E-04   -0.25916E-04  2524   0.498E-02
   1 F= -.72080483E+03 E0= -.72080483E+03  d E =-.155925E-13
```

VASP's list of core levels for the supercell without the hole has it at -43.5453 eV. So the hole adds (-720.805) − (-727.122) + (-43.545) + 0.559 = -36.669 eV to the level's depth.

A hole in Mg3's 2p shell, on a 2×2×2 mesh. The settings with the hole are below, and then the last cycles without it and with it.

```
ENCUT = 450
LREAL = Auto
NBANDS = 220
ISMEAR = 0
SIGMA = 0.03
METAGGA = R2SCAN
ICORELEVEL = 2
CLNT = 2
CLN = 2
CLL = 1
CLZ = 1
NELECT = 416.0

       N       E                     dE             d eps       ncg     rms          rms(c)
DAV:   6    -0.727119598601E+03    0.71220E-04   -0.90856E-04  4288   0.965E-02    0.677E-02
DAV:   7    -0.727119611052E+03   -0.12450E-04   -0.49594E-04  3384   0.621E-02
   1 F= -.72711961E+03 E0= -.72711961E+03  d E =-.712736E-24
the core state eigenenergies are
  49-  1s  -1273.5894  2s    -77.8486  2p    -43.9726

       N       E                     dE             d eps       ncg     rms          rms(c)
DAV:  37    -0.720345161341E+03    0.16086E-03   -0.14909E-04  2544   0.245E-02    0.169E-02
DAV:  38    -0.720345147413E+03    0.13928E-04   -0.54931E-05  2080   0.165E-02
   1 F= -.72034515E+03 E0= -.72034515E+03  d E =-.764045E-15
```

VASP's list of core levels for the supercell without the hole has it at -43.9726 eV. So the hole adds (-720.345) − (-727.120) + (-43.973) + 0.559 = -36.639 eV to the level's depth.

A hole in Mg4's 2p shell, on a 2×2×2 mesh. The settings with the hole are below, and then the last cycles without it and with it.

```
ENCUT = 450
LREAL = Auto
NBANDS = 220
ISMEAR = 0
SIGMA = 0.03
METAGGA = R2SCAN
ICORELEVEL = 2
CLNT = 2
CLN = 2
CLL = 1
CLZ = 1
NELECT = 416.0

       N       E                     dE             d eps       ncg     rms          rms(c)
DAV:   6    -0.727120128025E+03    0.71975E-04   -0.92549E-04  4272   0.977E-02    0.672E-02
DAV:   7    -0.727120140623E+03   -0.12598E-04   -0.47667E-04  3396   0.604E-02
   1 F= -.72712014E+03 E0= -.72712014E+03  d E =-.138725E-14
the core state eigenenergies are
  49-  1s  -1273.7071  2s    -78.0308  2p    -44.1554

       N       E                     dE             d eps       ncg     rms          rms(c)
DAV:  27    -0.720183109531E+03    0.16343E-03   -0.56858E-05  2184   0.169E-02    0.862E-02
DAV:  28    -0.720183039577E+03    0.69954E-04   -0.81649E-06  2000   0.661E-03
   1 F= -.72018304E+03 E0= -.72018304E+03  d E =-.402959E-17
```

VASP's list of core levels for the supercell without the hole has it at -44.1554 eV. So the hole adds (-720.183) − (-727.120) + (-44.155) + 0.559 = -36.659 eV to the level's depth.

A hole in Se2's 3d shell, on a 2×2×2 mesh. The settings with the hole are below, and then the last cycles without it and with it.

```
ENCUT = 450
LREAL = Auto
NBANDS = 220
ISMEAR = 0
SIGMA = 0.03
METAGGA = R2SCAN
ICORELEVEL = 2
CLNT = 3
CLN = 3
CLL = 2
CLZ = 1
NELECT = 416.0

       N       E                     dE             d eps       ncg     rms          rms(c)
DAV:   6    -0.727130995707E+03    0.59135E-04   -0.89009E-04  4128   0.943E-02    0.691E-02
DAV:   7    -0.727131015943E+03   -0.20236E-04   -0.46646E-04  3480   0.593E-02
   1 F= -.72713102E+03 E0= -.72713102E+03  d E =-.550370E-23
the core state eigenenergies are
  65-  1s -12572.7380  2s  -1626.5580  2p  -1434.4695  3s   -218.6794  3p   -157.3661
       3d    -55.5836

       N       E                     dE             d eps       ncg     rms          rms(c)
DAV:  15    -0.771573307008E+03    0.25911E-03   -0.18665E-03  4296   0.188E-01    0.302E-02
DAV:  16    -0.771573364631E+03   -0.57623E-04   -0.68297E-04  3656   0.629E-02
   1 F= -.77157336E+03 E0= -.77157336E+03  d E =-.107887E-10
```

VASP's list of core levels for the supercell without the hole has it at -55.5836 eV. So the hole adds (-771.573) − (-727.131) + (-55.584) + 0.559 = -99.467 eV to the level's depth.

A hole in Se3's 3d shell, on a 2×2×2 mesh. The settings with the hole are below, and then the last cycles without it and with it.

```
ENCUT = 450
LREAL = Auto
NBANDS = 220
ISMEAR = 0
SIGMA = 0.03
METAGGA = R2SCAN
ICORELEVEL = 2
CLNT = 3
CLN = 3
CLL = 2
CLZ = 1
NELECT = 416.0

       N       E                     dE             d eps       ncg     rms          rms(c)
DAV:   6    -0.727130173546E+03    0.60155E-04   -0.88056E-04  4104   0.940E-02    0.673E-02
DAV:   7    -0.727130194230E+03   -0.20684E-04   -0.46258E-04  3504   0.589E-02
   1 F= -.72713019E+03 E0= -.72713019E+03  d E =-.537348E-23
the core state eigenenergies are
  65-  1s -12573.4475  2s  -1627.2632  2p  -1435.1755  3s   -219.3709  3p   -158.0571
       3d    -56.2735

       N       E                     dE             d eps       ncg     rms          rms(c)
DAV:  15    -0.770909039716E+03    0.24370E-03   -0.10657E-03  3920   0.144E-01    0.333E-02
DAV:  16    -0.770909076847E+03   -0.37131E-04   -0.56536E-04  3432   0.664E-02
   1 F= -.77090908E+03 E0= -.77090908E+03  d E =-.476880E-19
```

VASP's list of core levels for the supercell without the hole has it at -56.2735 eV. So the hole adds (-770.909) − (-727.130) + (-56.273) + 0.559 = -99.493 eV to the level's depth.

A hole in Se4's 3d shell, on a 2×2×2 mesh. The settings with the hole are below, and then the last cycles without it and with it.

```
ENCUT = 450
LREAL = Auto
NBANDS = 220
ISMEAR = 0
SIGMA = 0.03
METAGGA = R2SCAN
ICORELEVEL = 2
CLNT = 3
CLN = 3
CLL = 2
CLZ = 1
NELECT = 416.0

       N       E                     dE             d eps       ncg     rms          rms(c)
DAV:   6    -0.727130918994E+03    0.58792E-04   -0.87875E-04  4112   0.937E-02    0.686E-02
DAV:   7    -0.727130939515E+03   -0.20521E-04   -0.46041E-04  3480   0.589E-02
   1 F= -.72713094E+03 E0= -.72713094E+03  d E =-.757281E-23
the core state eigenenergies are
  65-  1s -12572.9855  2s  -1626.8057  2p  -1434.7161  3s   -218.9557  3p   -157.6427
       3d    -55.8604

       N       E                     dE             d eps       ncg     rms          rms(c)
DAV:  15    -0.771284705432E+03    0.17167E-03   -0.11548E-03  4016   0.140E-01    0.303E-02
DAV:  16    -0.771284743259E+03   -0.37826E-04   -0.46945E-04  3432   0.525E-02
   1 F= -.77128474E+03 E0= -.77128474E+03  d E =-.640897E-12
```

VASP's list of core levels for the supercell without the hole has it at -55.8604 eV. So the hole adds (-771.285) − (-727.131) + (-55.860) + 0.559 = -99.455 eV to the level's depth.

| Site | Depth (eV) | Hole taken from | What it adds (eV) | Sum (eV) |
| --- | --- | --- | --- | --- |
| O1 | 517.087 | O12 | -644.591 | -127.504 |
| O2 | 517.435 | O2 | -644.620 | -127.185 |
| O3 | 517.453 | O7 | -644.500 | -127.046 |
| O4 | 517.723 | O11 | -644.536 | -126.813 |
| O5 | 517.763 | O11 | -644.536 | -126.773 |
| O6 | 517.162 | O11 | -644.536 | -127.374 |
| O7 | 517.838 | O7 | -644.500 | -126.662 |
| O8 | 517.407 | O11 | -644.536 | -127.129 |
| O9 | 517.398 | O11 | -644.536 | -127.138 |
| O10 | 517.374 | O11 | -644.536 | -127.162 |
| O11 | 517.566 | O11 | -644.536 | -126.970 |
| O12 | 517.054 | O12 | -644.591 | -127.537 |
| Mg1 | 45.131 | Mg3 | -36.639 | 8.492 |
| Mg2 | 44.895 | Mg2 | -36.669 | 8.226 |
| Mg3 | 45.323 | Mg3 | -36.639 | 8.684 |
| Mg4 | 45.495 | Mg4 | -36.659 | 8.836 |
| Se1 | 57.005 | Se2 | -99.467 | -42.462 |
| Se2 | 56.903 | Se2 | -99.467 | -42.564 |
| Se3 | 57.592 | Se3 | -99.493 | -41.901 |
| Se4 | 57.179 | Se4 | -99.455 | -42.276 |

### Cu3Se2, a competing phase

Within 0.02 Å its space group is P-421m, and its cell of 10 atoms has these vectors in Å, which fix x, y and z: a₁ = (0.0000, 0.0000, 4.3057); a₂ = (6.2933, 0.0000, 0.0000); a₃ = (0.0000, 6.2933, 0.0000). Each atom's number in VASP's tables for this cell (a supercell has its own), its site and its fractional coordinates are:

(This output is printed above, under “Field gradients at the nuclei of MgCu2Se3O8, polymorph S2”.)

(This table is printed above, under “Field gradients at the nuclei of MgCu2Se3O8, polymorph S2”.)

The ground state in r²SCAN, on a 8×5×5 mesh, where the Fermi level is at 5.0971 eV. Its core levels, by atom, are:

```
       N       E                     dE             d eps       ncg     rms          rms(c)
DAV:  34    -0.124304667189E+03    0.14808E-05   -0.11961E-06  6000   0.304E-02
   1 F= -.12430467E+03 E0= -.12427801E+03  d E =-.533188E-01  mag=     0.1170

the core state eigenenergies are
   1-  1s  -8904.6597  2s  -1075.0251  2p   -930.6731
   2-  1s  -8904.6597  2s  -1075.0251  2p   -930.6731
   3-  1s  -8904.6417  2s  -1075.0635  2p   -930.7066
   4-  1s  -8904.6417  2s  -1075.0635  2p   -930.7066
   5-  1s  -8904.6417  2s  -1075.0635  2p   -930.7066
   6-  1s  -8904.6417  2s  -1075.0635  2p   -930.7066
   7-  1s -12568.1567  2s  -1622.1501  2p  -1430.0508  3s   -214.1595  3p   -152.8474
       3d    -51.0956
   8-  1s -12568.1567  2s  -1622.1501  2p  -1430.0508  3s   -214.1595  3p   -152.8474
       3d    -51.0956
   9-  1s -12568.1567  2s  -1622.1501  2p  -1430.0508  3s   -214.1595  3p   -152.8474
       3d    -51.0956
  10-  1s -12568.1567  2s  -1622.1501  2p  -1430.0508  3s   -214.1595  3p   -152.8474
       3d    -51.0956
```

The ground state in LAK, on a 8×5×5 mesh, where the Fermi level is at 5.4627 eV. Its core levels, by atom, are:

```
       N       E                     dE             d eps       ncg     rms          rms(c)
DAV:  30     0.126443487092E+03   -0.11491E-05   -0.24000E-06  6232   0.375E-02
   1 F= 0.12644349E+03 E0= 0.12645829E+03  d E =-.296016E-01  mag=     1.3434

the core state eigenenergies are
   1-  1s  -8915.9476  2s  -1080.2031  2p   -936.5828
   2-  1s  -8915.9476  2s  -1080.2031  2p   -936.5828
   3-  1s  -8915.8751  2s  -1080.1840  2p   -936.5596
   4-  1s  -8915.8751  2s  -1080.1840  2p   -936.5596
   5-  1s  -8915.8751  2s  -1080.1840  2p   -936.5596
   6-  1s  -8915.8751  2s  -1080.1840  2p   -936.5596
   7-  1s -12582.1447  2s  -1629.1274  2p  -1437.8466  3s   -217.3556  3p   -155.7436
       3d    -53.2274
   8-  1s -12582.1447  2s  -1629.1274  2p  -1437.8466  3s   -217.3556  3p   -155.7436
       3d    -53.2274
   9-  1s -12582.1447  2s  -1629.1274  2p  -1437.8466  3s   -217.3556  3p   -155.7436
       3d    -53.2274
  10-  1s -12582.1447  2s  -1629.1274  2p  -1437.8466  3s   -217.3556  3p   -155.7436
       3d    -53.2274
```

A level's depth is the Fermi level less its own energy:

| Site | Shell | Depth in r²SCAN (eV) | Depth in LAK (eV) |
| --- | --- | --- | --- |
| Cu1 | 2p | 935.770 | 942.045 |
| Cu2 | 2p | 935.804 | 942.022 |
| Se1 | 3d | 56.193 | 58.690 |

Its holes are made in a supercell of 40 atoms, in which a hole's images lie at least 8.9 Å away. It has no gap, so the electron stays in the cell, at the Fermi level.

A hole in Cu1's 2p shell, on a 4×4×4 mesh. The settings with the hole are below, and then the last cycles without it and with it.

```
ENCUT = 450
LREAL = Auto
NBANDS = 203
ISMEAR = 0
SIGMA = 0.1
ISPIN = 2
NELECT = 369.0
METAGGA = R2SCAN
ICORELEVEL = 2
CLNT = 1
CLN = 2
CLL = 1
CLZ = 1

       N       E                     dE             d eps       ncg     rms          rms(c)
DAV:  29    -0.496679754236E+03   -0.23863E-03   -0.36589E-04 12008   0.146E-01    0.282E-02
DAV:  30    -0.496679734897E+03    0.19339E-04   -0.35680E-05  6252   0.702E-02
   1 F= -.49667973E+03 E0= -.49656357E+03  d E =-.232322E+00  mag=    -0.0897
the core state eigenenergies are
   1-  1s  -8905.0514  2s  -1075.2604  2p   -930.9292

       N       E                     dE             d eps       ncg     rms          rms(c)
DAV:  12    -0.112765875397E+04    0.81334E-04   -0.23644E-03 18488   0.590E-01    0.545E-02
DAV:  13    -0.112765875256E+04    0.14117E-05   -0.38535E-04 12524   0.172E-01
   1 F= -.11276588E+04 E0= -.11275578E+04  d E =-.201845E+00  mag=    -0.0513
```

VASP's list of core levels for the supercell without the hole has it at -930.9292 eV, and that run has its Fermi level at 5.0851 eV. So the hole adds (-1127.558) − (-496.564) + (-930.929) − (5.085) = -1567.009 eV to the level's depth.

A hole in Cu2's 2p shell, on a 4×4×4 mesh, with a net moment of 3 μB before it. The settings with the hole are below, and then the last cycles without it and with it.

```
ENCUT = 450
LREAL = Auto
NBANDS = 203
ISMEAR = 0
SIGMA = 0.1
ISPIN = 2
NELECT = 369.0
METAGGA = R2SCAN
ICORELEVEL = 2
CLNT = 1
CLN = 2
CLL = 1
CLZ = 1

       N       E                     dE             d eps       ncg     rms          rms(c)
DAV:  27    -0.496692077836E+03   -0.23000E-04   -0.17774E-03 34932   0.211E-01    0.357E-02
DAV:  28    -0.496692062659E+03    0.15178E-04   -0.16353E-04 16492   0.116E-01
   1 F= -.49669206E+03 E0= -.49660357E+03  d E =-.176991E+00  mag=     3.0412
the core state eigenenergies are
   1-  1s  -8905.0342  2s  -1075.2986  2p   -930.9625

       N       E                     dE             d eps       ncg     rms          rms(c)
DAV:  13    -0.112765809110E+04    0.10020E-03   -0.33681E-04 22512   0.219E-01    0.466E-02
DAV:  14    -0.112765810330E+04   -0.12199E-04   -0.31815E-04 18668   0.281E-01
   1 F= -.11276581E+04 E0= -.11275625E+04  d E =-.191281E+00  mag=     1.1726
```

VASP's list of core levels for the supercell without the hole has it at -930.9625 eV, and that run has its Fermi level at 5.0885 eV. So the hole adds (-1127.562) − (-496.604) + (-930.962) − (5.088) = -1567.010 eV to the level's depth.

A hole in Se1's 3d shell, on a 4×4×4 mesh, with a net moment of 3 μB before it. The settings with the hole are below, and then the last cycles without it and with it.

```
ENCUT = 450
LREAL = Auto
NBANDS = 199
ISMEAR = 0
SIGMA = 0.1
ISPIN = 2
METAGGA = R2SCAN
ICORELEVEL = 2
CLNT = 2
CLN = 3
CLL = 2
CLZ = 1
NELECT = 361.0

       N       E                     dE             d eps       ncg     rms          rms(c)
DAV:  31    -0.496705516424E+03   -0.35797E-03   -0.66137E-04 26696   0.182E-01    0.160E-02
DAV:  32    -0.496705540356E+03   -0.23932E-04   -0.44417E-05 10664   0.421E-02
   1 F= -.49670554E+03 E0= -.49661571E+03  d E =-.179664E+00  mag=     3.1597
the core state eigenenergies are
  25-  1s -12568.1345  2s  -1622.1291  2p  -1430.0297  3s   -214.1395  3p   -152.8275
       3d    -51.0760

       N       E                     dE             d eps       ncg     rms          rms(c)
DAV:  13    -0.542145550566E+03    0.35816E-05   -0.40712E-04 24272   0.188E-01    0.422E-02
DAV:  14    -0.542145547249E+03    0.33171E-05   -0.66351E-05 11088   0.783E-02
   1 F= -.54214555E+03 E0= -.54205224E+03  d E =-.186620E+00  mag=     1.4268
```

VASP's list of core levels for the supercell without the hole has it at -51.0760 eV, and that run has its Fermi level at 5.0886 eV. So the hole adds (-542.052) − (-496.616) + (-51.076) − (5.089) = -101.601 eV to the level's depth.

| Site | Depth (eV) | Hole taken from | What it adds (eV) | Sum (eV) |
| --- | --- | --- | --- | --- |
| Cu1 | 935.770 | Cu1 | -1567.009 | -631.238 |
| Cu2 | 935.804 | Cu2 | -1567.010 | -631.206 |
| Se1 | 56.193 | Se1 | -101.601 | -45.408 |

### CuSe2, a competing phase

Within 0.02 Å its space group is Pa-3, and its cell of 12 atoms has these vectors in Å, which fix x, y and z: a₁ = (6.0979, 0.0000, 0.0000); a₂ = (0.0000, 6.0979, 0.0000); a₃ = (0.0000, 0.0000, 6.0979). Each atom's number in VASP's tables for this cell (a supercell has its own), its site and its fractional coordinates are:

(This output is printed above, under “Field gradients at the nuclei of MgCu2Se3O8, polymorph S2”.)

| Site | Atoms in the cell | Neighbours (within 1.2 times either atom's nearest, as they are or scaled by covalent radii, with no atom but hydrogen between; a cation among anions lists only those) |
| --- | --- | --- |
| Cu1 | 4 | 6 Se at 2.56 Å |
| Se1 | 8 | 1 Se at 2.34 Å; 3 Cu at 2.56 Å |

The ground state in r²SCAN, on a 6×6×6 mesh, where the Fermi level is at 5.1142 eV. Its core levels, by atom, are:

```
       N       E                     dE             d eps       ncg     rms          rms(c)
DAV:  10    -0.159451808405E+03   -0.90175E-06   -0.24619E-06  2400   0.299E-02
   1 F= -.15945181E+03 E0= -.15942913E+03  d E =-.453565E-01

the core state eigenenergies are
   1-  1s  -8904.8022  2s  -1075.1888  2p   -930.8344
   2-  1s  -8904.8022  2s  -1075.1888  2p   -930.8344
   3-  1s  -8904.8022  2s  -1075.1888  2p   -930.8344
   4-  1s  -8904.8022  2s  -1075.1888  2p   -930.8344
   5-  1s -12568.4406  2s  -1622.4325  2p  -1430.3344  3s   -214.4214  3p   -153.1096
       3d    -51.3576
   6-  1s -12568.4406  2s  -1622.4325  2p  -1430.3344  3s   -214.4214  3p   -153.1096
       3d    -51.3576
   7-  1s -12568.4406  2s  -1622.4325  2p  -1430.3344  3s   -214.4214  3p   -153.1096
       3d    -51.3576
   8-  1s -12568.4406  2s  -1622.4325  2p  -1430.3344  3s   -214.4214  3p   -153.1096
       3d    -51.3576
   9-  1s -12568.4406  2s  -1622.4325  2p  -1430.3344  3s   -214.4214  3p   -153.1096
       3d    -51.3576
  10-  1s -12568.4406  2s  -1622.4325  2p  -1430.3344  3s   -214.4214  3p   -153.1096
       3d    -51.3576
  11-  1s -12568.4406  2s  -1622.4325  2p  -1430.3344  3s   -214.4214  3p   -153.1096
       3d    -51.3576
  12-  1s -12568.4406  2s  -1622.4325  2p  -1430.3344  3s   -214.4214  3p   -153.1096
       3d    -51.3576
```

The ground state in LAK, on a 6×6×6 mesh, where the Fermi level is at 5.4289 eV. Its core levels, by atom, are:

```
       N       E                     dE             d eps       ncg     rms          rms(c)
DAV:  10     0.164762024239E+03   -0.10457E-05   -0.16897E-06  2400   0.276E-02
   1 F= 0.16476202E+03 E0= 0.16478491E+03  d E =-.457783E-01

the core state eigenenergies are
   1-  1s  -8916.0898  2s  -1080.3602  2p   -936.7382
   2-  1s  -8916.0898  2s  -1080.3602  2p   -936.7382
   3-  1s  -8916.0898  2s  -1080.3602  2p   -936.7382
   4-  1s  -8916.0898  2s  -1080.3602  2p   -936.7382
   5-  1s -12582.4179  2s  -1629.4056  2p  -1438.1251  3s   -217.6288  3p   -156.0192
       3d    -53.5070
   6-  1s -12582.4179  2s  -1629.4056  2p  -1438.1251  3s   -217.6288  3p   -156.0192
       3d    -53.5070
   7-  1s -12582.4179  2s  -1629.4056  2p  -1438.1251  3s   -217.6288  3p   -156.0192
       3d    -53.5070
   8-  1s -12582.4179  2s  -1629.4056  2p  -1438.1251  3s   -217.6288  3p   -156.0192
       3d    -53.5070
   9-  1s -12582.4179  2s  -1629.4056  2p  -1438.1251  3s   -217.6288  3p   -156.0192
       3d    -53.5070
  10-  1s -12582.4179  2s  -1629.4056  2p  -1438.1251  3s   -217.6288  3p   -156.0192
       3d    -53.5070
  11-  1s -12582.4179  2s  -1629.4056  2p  -1438.1251  3s   -217.6288  3p   -156.0192
       3d    -53.5070
  12-  1s -12582.4179  2s  -1629.4056  2p  -1438.1251  3s   -217.6288  3p   -156.0192
       3d    -53.5070
```

A level's depth is the Fermi level less its own energy:

| Site | Shell | Depth in r²SCAN (eV) | Depth in LAK (eV) |
| --- | --- | --- | --- |
| Cu1 | 2p | 935.949 | 942.167 |
| Se1 | 3d | 56.472 | 58.936 |

Its holes are made in a supercell of 24 atoms, in which a hole's images lie at least 8.6 Å away. It has no gap, so the electron stays in the cell, at the Fermi level.

A hole in Cu1's 2p shell, on a 5×5×5 mesh. The settings with the hole are below, and then the last cycles without it and with it.

```
ENCUT = 450
LREAL = Auto
NBANDS = 107
ISMEAR = 0
SIGMA = 0.1
NELECT = 193.0
METAGGA = R2SCAN
ICORELEVEL = 2
CLNT = 1
CLN = 2
CLL = 1
CLZ = 1

       N       E                     dE             d eps       ncg     rms          rms(c)
DAV:  10    -0.318674235389E+03   -0.37065E-04   -0.50783E-04  7324   0.198E-01    0.258E-02
DAV:  11    -0.318674219891E+03    0.15498E-04   -0.16265E-05  3220   0.115E-01
   1 F= -.31867422E+03 E0= -.31864215E+03  d E =-.641314E-01
the core state eigenenergies are
   1-  1s  -8905.1974  2s  -1075.4284  2p   -931.0947

       N       E                     dE             d eps       ncg     rms          rms(c)
DAV:  13    -0.949856228112E+03    0.22984E-04   -0.46528E-04  6052   0.254E-01    0.157E-02
DAV:  14    -0.949856241384E+03   -0.13272E-04   -0.75033E-05  4244   0.137E-01
   1 F= -.94985624E+03 E0= -.94982162E+03  d E =-.692523E-01
```

VASP's list of core levels for the supercell without the hole has it at -931.0947 eV, and that run has its Fermi level at 5.1117 eV. So the hole adds (-949.822) − (-318.642) + (-931.095) − (5.112) = -1567.386 eV to the level's depth.

A hole in Se1's 3d shell, on a 5×5×5 mesh. The settings with the hole are below, and then the last cycles without it and with it.

```
ENCUT = 450
LREAL = Auto
NBANDS = 103
ISMEAR = 0
SIGMA = 0.1
METAGGA = R2SCAN
ICORELEVEL = 2
CLNT = 2
CLN = 3
CLL = 2
CLZ = 1
NELECT = 185.0

       N       E                     dE             d eps       ncg     rms          rms(c)
DAV:  12    -0.318693149579E+03    0.32023E-04   -0.25262E-04  4780   0.317E-01    0.204E-02
DAV:  13    -0.318693144650E+03    0.49291E-05   -0.52849E-05  3316   0.129E-01
   1 F= -.31869314E+03 E0= -.31866110E+03  d E =-.640904E-01
the core state eigenenergies are
   9-  1s -12568.4359  2s  -1622.4277  2p  -1430.3296  3s   -214.4163  3p   -153.1045
       3d    -51.3525

       N       E                     dE             d eps       ncg     rms          rms(c)
DAV:  13    -0.363925666206E+03    0.22138E-04   -0.25308E-04  6236   0.235E-01    0.387E-02
DAV:  14    -0.363925650127E+03    0.16078E-04   -0.93300E-05  4060   0.102E-01
   1 F= -.36392565E+03 E0= -.36389139E+03  d E =-.685210E-01
```

VASP's list of core levels for the supercell without the hole has it at -51.3525 eV, and that run has its Fermi level at 5.1107 eV. So the hole adds (-363.891) − (-318.661) + (-51.352) − (5.111) = -101.693 eV to the level's depth.

| Site | Depth (eV) | Hole taken from | What it adds (eV) | Sum (eV) |
| --- | --- | --- | --- | --- |
| Cu1 | 935.949 | Cu1 | -1567.386 | -631.437 |
| Se1 | 56.472 | Se1 | -101.693 | -45.222 |

### Shifts

The mean of O's sums in CuSeO3, weighted by atoms, is -126.916 eV. So O1's line lies at -125.582 − (-126.916) = +1.33 eV from it. The column without the hole is the same difference of the depths alone, and the error bar is how much that changes in LAK.

| Element | Reference | Mean of its sums (eV) |
| --- | --- | --- |
| O | CuSeO3 | -126.916 |
| Mg | MgSeO3 | 8.559 |
| Cu | CuSeO3 | -632.322 |
| Se | CuSeO3 | -42.423 |

| Line | Phase | Site | Atoms | Reference | Shift (eV) | That shell's level, without the hole (eV) | Own hole |
| --- | --- | --- | --- | --- | --- | --- | --- |
| O 1s | S2 | O1 | 2 | CuSeO3 | +1.33 ± 0.13 | +1.10 | no |
| O 1s | S2 | O2 | 2 | CuSeO3 | +1.50 ± 0.11 | +1.26 | yes |
| O 1s | S2 | O3 | 2 | CuSeO3 | +1.29 ± 0.19 | +0.82 | yes |
| O 1s | S2 | O4 | 2 | CuSeO3 | +1.73 ± 0.14 | +1.43 | no |
| O 1s | S2 | O5 | 2 | CuSeO3 | +1.29 ± 0.20 | +0.82 | no |
| O 1s | S2 | O6 | 2 | CuSeO3 | +1.84 ± 0.17 | +1.55 | yes |
| O 1s | S2 | O7 | 2 | CuSeO3 | +1.38 ± 0.18 | +0.91 | no |
| O 1s | S2 | O8 | 2 | CuSeO3 | +1.53 ± 0.16 | +1.07 | no |
| O 1s | S2 | O9 | 2 | CuSeO3 | +1.37 ± 0.16 | +0.90 | no |
| O 1s | S2 | O10 | 2 | CuSeO3 | +1.52 ± 0.18 | +1.05 | no |
| O 1s | S2 | O11 | 2 | CuSeO3 | +1.65 ± 0.16 | +1.36 | no |
| O 1s | S2 | O12 | 2 | CuSeO3 | +1.50 ± 0.16 | +1.21 | no |
| O 1s | S2 | O13 | 2 | CuSeO3 | +1.80 ± 0.17 | +1.50 | no |
| O 1s | S2 | O14 | 2 | CuSeO3 | +1.60 ± 0.15 | +1.31 | no |
| O 1s | S2 | O15 | 2 | CuSeO3 | +1.64 ± 0.21 | +1.77 | no |
| O 1s | S2 | O16 | 2 | CuSeO3 | +1.68 ± 0.20 | +1.81 | yes |
| O 1s | CuSeO3 | O1 | 8 | CuSeO3 | -0.05 ± <0.01 | -0.03 | yes |
| O 1s | CuSeO3 | O2 | 8 | CuSeO3 | +0.12 ± <0.01 | +0.13 | no |
| O 1s | CuSeO3 | O3 | 8 | CuSeO3 | -0.07 ± <0.01 | -0.10 | yes |
| O 1s | MgSeO3 | O1 | 4 | CuSeO3 | -0.59 ± 0.10 | -1.37 | no |
| O 1s | MgSeO3 | O2 | 4 | CuSeO3 | -0.27 ± 0.06 | -1.02 | yes |
| O 1s | MgSeO3 | O3 | 4 | CuSeO3 | -0.13 ± 0.09 | -1.00 | no |
| O 1s | MgSeO3 | O4 | 4 | CuSeO3 | +0.10 ± 0.11 | -0.73 | no |
| O 1s | MgSeO3 | O5 | 4 | CuSeO3 | +0.14 ± 0.09 | -0.69 | no |
| O 1s | MgSeO3 | O6 | 4 | CuSeO3 | -0.46 ± 0.09 | -1.29 | no |
| O 1s | MgSeO3 | O7 | 4 | CuSeO3 | +0.25 ± 0.09 | -0.62 | yes |
| O 1s | MgSeO3 | O8 | 4 | CuSeO3 | -0.21 ± 0.09 | -1.05 | no |
| O 1s | MgSeO3 | O9 | 4 | CuSeO3 | -0.22 ± 0.09 | -1.06 | no |
| O 1s | MgSeO3 | O10 | 4 | CuSeO3 | -0.25 ± 0.08 | -1.08 | no |
| O 1s | MgSeO3 | O11 | 4 | CuSeO3 | -0.05 ± 0.07 | -0.89 | yes |
| O 1s | MgSeO3 | O12 | 4 | CuSeO3 | -0.62 ± 0.09 | -1.40 | yes |
| Mg 2p | S2 | Mg1 | 1 | MgSeO3 | +1.94 ± 0.11 | +2.12 | no |
| Mg 2p | S2 | Mg2 | 1 | MgSeO3 | +1.94 ± 0.09 | +2.13 | yes |
| Mg 2p | S2 | Mg3 | 1 | MgSeO3 | +1.53 ± 0.10 | +1.76 | yes |
| Mg 2p | S2 | Mg4 | 1 | MgSeO3 | +1.68 ± 0.10 | +1.91 | no |
| Mg 2p | MgSeO3 | Mg1 | 4 | MgSeO3 | -0.07 ± <0.01 | -0.08 | no |
| Mg 2p | MgSeO3 | Mg2 | 4 | MgSeO3 | -0.33 ± <0.01 | -0.32 | yes |
| Mg 2p | MgSeO3 | Mg3 | 4 | MgSeO3 | +0.12 ± <0.01 | +0.11 | yes |
| Mg 2p | MgSeO3 | Mg4 | 4 | MgSeO3 | +0.28 ± <0.01 | +0.28 | yes |
| Cu 2p | S2 | Cu1 | 2 | CuSeO3 | +1.31 ± 0.47 | -0.78 | yes |
| Cu 2p | S2 | Cu2 | 2 | CuSeO3 | +0.98 ± 0.47 | -1.16 | yes |
| Cu 2p | S2 | Cu3 | 2 | CuSeO3 | +1.05 ± 0.47 | -1.21 | yes |
| Cu 2p | S2 | Cu4 | 2 | CuSeO3 | +0.99 ± 0.46 | -1.35 | yes |
| Cu 2p | Cu3Se2 | Cu1 | 2 | CuSeO3 | +1.08 ± 0.46 | +0.23 | yes |
| Cu 2p | Cu3Se2 | Cu2 | 4 | CuSeO3 | +1.12 ± 0.51 | +0.26 | yes |
| Cu 2p | CuSe2 | Cu1 | 4 | CuSeO3 | +0.89 ± 0.51 | +0.41 | yes |
| Se 3d | S2 | Se1 | 2 | CuSeO3 | +1.59 ± 0.53 | +1.54 | yes |
| Se 3d | S2 | Se2 | 2 | CuSeO3 | +1.46 ± 0.53 | +1.34 | yes |
| Se 3d | S2 | Se3 | 2 | CuSeO3 | +1.54 ± 0.54 | +1.48 | no |
| Se 3d | S2 | Se4 | 2 | CuSeO3 | +1.25 ± 0.53 | +1.20 | no |
| Se 3d | S2 | Se5 | 2 | CuSeO3 | +1.21 ± 0.51 | +1.16 | yes |
| Se 3d | S2 | Se6 | 2 | CuSeO3 | +1.42 ± 0.52 | +1.30 | no |
| Se 3d | MgSeO3 | Se1 | 4 | CuSeO3 | -0.04 ± <0.01 | -0.74 | no |
| Se 3d | MgSeO3 | Se2 | 4 | CuSeO3 | -0.14 ± 0.02 | -0.84 | yes |
| Se 3d | MgSeO3 | Se3 | 4 | CuSeO3 | +0.52 ± 0.03 | -0.15 | yes |
| Se 3d | MgSeO3 | Se4 | 4 | CuSeO3 | +0.15 ± 0.01 | -0.56 | yes |
| Se 3d | Cu3Se2 | Se1 | 4 | CuSeO3 | -2.99 ± 0.04 | -1.55 | yes |
| Se 3d | CuSe2 | Se1 | 8 | CuSeO3 | -2.80 ± 0.01 | -1.27 | yes |

Where a hole closes the gap in one of two crystals that are compared, that crystal's correction for images is added to the ± of that line's shifts and spacings, and where it does in both, the difference between their corrections is.

The spacing of two elements' lines needs no valence top, and no correction for images while both holes stay compact, so its change from a competing phase is the surer mark. Its error bar is how much the same change, taken from the depths alone, differs in LAK.

| Lines | Phase | Competing phase | Difference of the mean sums (eV) | The same in the competing phase (eV) | Change (eV) |
| --- | --- | --- | --- | --- | --- |
| Mg 2p − O 1s | S2 | MgSeO3 | 135.707 | 135.667 | +0.04 ± 0.02 |
| Cu 2p − O 1s | S2 | CuSeO3 | -505.863 | -505.406 | -0.46 ± 0.63 |
| Se 3d − O 1s | S2 | CuSeO3 | 84.363 | 84.493 | -0.13 ± 0.45 |
| Se 3d − O 1s | S2 | MgSeO3 | 84.363 | 84.807 | -0.44 ± 0.43 |
| Se 3d − Mg 2p | S2 | MgSeO3 | -51.344 | -50.860 | -0.48 ± 0.41 |
| Se 3d − Cu 2p | S2 | CuSeO3 | 590.225 | 589.899 | +0.33 ± 0.99 |
| Se 3d − Cu 2p | S2 | Cu3Se2 | 590.225 | 585.809 | +4.42 ± 0.46 |
| Se 3d − Cu 2p | S2 | CuSe2 | 590.225 | 586.216 | +4.01 ± 0.48 |

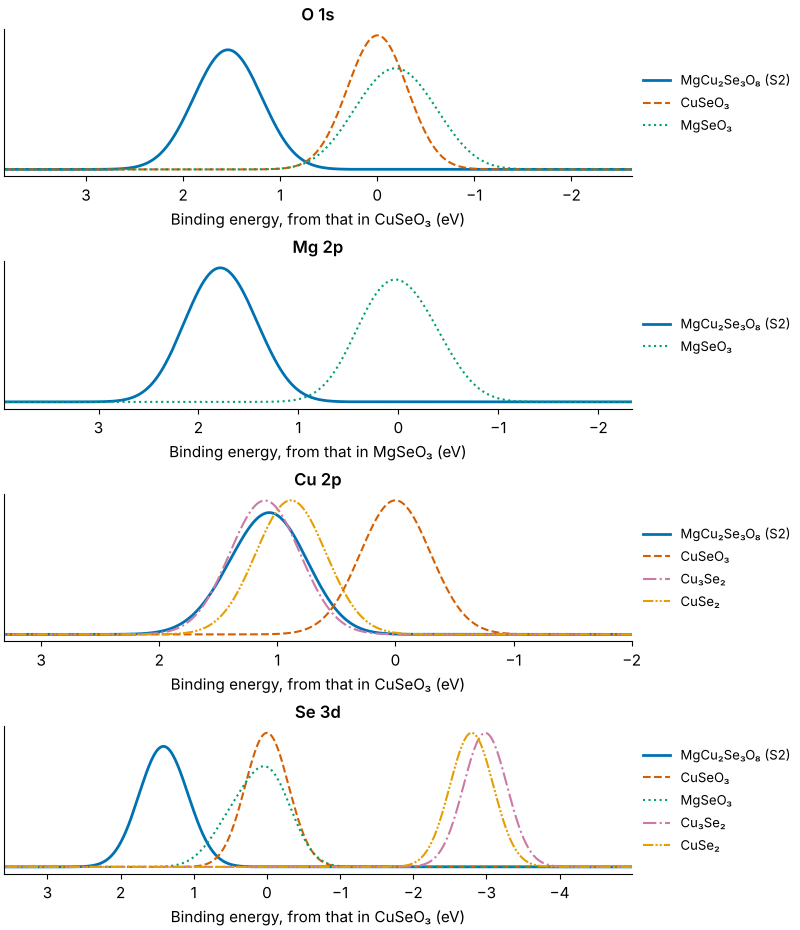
The core-level photoemission lines of MgCu2Se3O8 (S2) and of its competing phases, with a core hole, in r²SCAN. Each crystal's energies are counted from its own valence top, or Fermi level if it has no gap, so unless both are metals, an offset between two crystals' lines includes the difference between those zeros. Each panel's zero is the mean line of the phase that its axis names. Lines are drawn 0.7 eV wide, without spin–orbit partners or satellites.

### Wall times

Each is the whole time from the start to the converged result. Like runs can differ several times over from one machine to another.

```
VASP, r²SCAN, core levels, MgCu2Se3O8 (S2), 56 atoms, 500 eV, 4×3×2 k-points: 21.8 min on 16 virtual CPU cores (AMD EPYC)
VASP, LAK, core levels, MgCu2Se3O8 (S2), 56 atoms, 500 eV, 4×3×2 k-points: 20.0 min on 16 virtual CPU cores (AMD EPYC)
VASP, r²SCAN, permittivity, MgCu2Se3O8 (S2), 56 atoms, 450 eV, 4×3×3 k-points: 28.8 min on 16 virtual CPU cores (AMD EPYC)
VASP, r²SCAN, ground state, a hole in O2's 1s and its K edge, MgCu2Se3O8 (S2), 112 atoms, 450 eV, 2×2×2 k-points, then 1260 bands on 3×3×2: 42.8 min on 60 virtual CPU cores (AMD EPYC)
VASP, r²SCAN, ground state, a hole in O3's 1s and its K edge, MgCu2Se3O8 (S2), 112 atoms, 450 eV, 2×2×2 k-points, then 1260 bands on 3×3×2: 21.1 min on 60 virtual CPU cores (AMD EPYC)
VASP, r²SCAN, ground state, a hole in O6's 1s and its K edge, MgCu2Se3O8 (S2), 112 atoms, 450 eV, 2×2×2 k-points, then 1260 bands on 3×3×2: 39.1 min on 60 virtual CPU cores (AMD EPYC)
VASP, r²SCAN, ground state, a hole in O16's 1s and its K edge, MgCu2Se3O8 (S2), 112 atoms, 450 eV, 2×2×2 k-points, then 1260 bands on 3×3×2: 40.0 min on 60 virtual CPU cores (AMD EPYC)
VASP, r²SCAN, ground state and a hole in Mg2's 2p, MgCu2Se3O8 (S2), 112 atoms, 450 eV, 2×2×2 k-points: 22.7 min on 16 virtual CPU cores (AMD EPYC)
VASP, r²SCAN, ground state and a hole in Mg3's 2p, MgCu2Se3O8 (S2), 112 atoms, 450 eV, 2×2×2 k-points: 26.1 min on 16 virtual CPU cores (AMD EPYC)
VASP, r²SCAN, ground state and a hole in Cu1's 2p, MgCu2Se3O8 (S2), 112 atoms, 450 eV, 2×2×2 k-points: 28.6 min on 16 virtual CPU cores (AMD EPYC)
VASP, r²SCAN, ground state and a hole in Cu2's 2p, MgCu2Se3O8 (S2), 112 atoms, 450 eV, 2×2×2 k-points: 37.8 min on 16 virtual CPU cores (AMD EPYC)
VASP, r²SCAN, ground state and a hole in Cu3's 2p, MgCu2Se3O8 (S2), 112 atoms, 450 eV, 2×2×2 k-points: 77.8 min on 16 virtual CPU cores (AMD EPYC)
VASP, r²SCAN, ground state and a hole in Cu4's 2p, MgCu2Se3O8 (S2), 112 atoms, 450 eV, 2×2×2 k-points: 37.8 min on 16 virtual CPU cores (AMD EPYC)
VASP, r²SCAN, ground state and a hole in Se1's 3d, MgCu2Se3O8 (S2), 112 atoms, 450 eV, 2×2×2 k-points: 24.1 min on 16 virtual CPU cores (AMD EPYC)
VASP, r²SCAN, ground state and a hole in Se2's 3d, MgCu2Se3O8 (S2), 112 atoms, 450 eV, 2×2×2 k-points: 21.7 min on 16 virtual CPU cores (AMD EPYC)
VASP, r²SCAN, ground state and a hole in Se5's 3d, MgCu2Se3O8 (S2), 112 atoms, 450 eV, 2×2×2 k-points: 19.8 min on 16 virtual CPU cores (AMD EPYC)
VASP, r²SCAN, core levels, CuSeO3, 40 atoms, 500 eV, 4×4×2 k-points: 16.2 min on 16 virtual CPU cores (AMD EPYC)
VASP, LAK, core levels, CuSeO3, 40 atoms, 500 eV, 4×4×2 k-points: 24.0 min on 16 virtual CPU cores (AMD EPYC)
VASP, r²SCAN, permittivity, CuSeO3, 40 atoms, 450 eV, 6×5×3 k-points: 13.4 min on 60 virtual CPU cores (AMD EPYC)
VASP, r²SCAN, ground state, a hole in O1's 1s and its K edge, CuSeO3, 80 atoms, 450 eV, 3×3×2 k-points, then 900 bands on 3×3×2: 29.4 min on 60 virtual CPU cores (AMD EPYC)
VASP, r²SCAN, ground state, a hole in O3's 1s and its K edge, CuSeO3, 80 atoms, 450 eV, 3×3×2 k-points, then 900 bands on 3×3×2: 15.8 min on 60 virtual CPU cores (AMD EPYC)
VASP, r²SCAN, ground state and a hole in Cu1's 2p, CuSeO3, 80 atoms, 450 eV, 3×3×2 k-points: 49.3 min on 16 virtual CPU cores (AMD EPYC)
VASP, r²SCAN, ground state and a hole in Se1's 3d, CuSeO3, 80 atoms, 450 eV, 3×3×2 k-points: 23.5 min on 16 virtual CPU cores (AMD EPYC)
VASP, r²SCAN, core levels, MgSeO3, 80 atoms, 500 eV, 3×3×2 k-points: 11.7 min on 16 virtual CPU cores (AMD EPYC)
VASP, LAK, core levels, MgSeO3, 80 atoms, 500 eV, 3×3×2 k-points: 20.1 min on 16 virtual CPU cores (AMD EPYC)
VASP, r²SCAN, permittivity, MgSeO3, 80 atoms, 450 eV, 3×3×2 k-points: 28.4 min on 16 virtual CPU cores (AMD EPYC)
VASP, r²SCAN, ground state, a hole in O2's 1s and its K edge, MgSeO3, 80 atoms, 450 eV, 2×2×2 k-points, then 816 bands on 3×3×2: 18.2 min on 16 virtual CPU cores (AMD EPYC)
VASP, r²SCAN, ground state, a hole in O7's 1s and its K edge, MgSeO3, 80 atoms, 450 eV, 2×2×2 k-points, then 816 bands on 3×3×2: 13.6 min on 16 virtual CPU cores (AMD EPYC)
VASP, r²SCAN, ground state, a hole in O11's 1s and its K edge, MgSeO3, 80 atoms, 450 eV, 2×2×2 k-points, then 816 bands on 3×3×2: 19.9 min on 16 virtual CPU cores (AMD EPYC)
VASP, r²SCAN, ground state, a hole in O12's 1s and its K edge, MgSeO3, 80 atoms, 450 eV, 2×2×2 k-points, then 816 bands on 3×3×2: 15.3 min on 16 virtual CPU cores (AMD EPYC)
VASP, r²SCAN, ground state and a hole in Mg2's 2p, MgSeO3, 80 atoms, 450 eV, 2×2×2 k-points: 10.8 min on 16 virtual CPU cores (AMD EPYC)
VASP, r²SCAN, ground state and a hole in Mg3's 2p, MgSeO3, 80 atoms, 450 eV, 2×2×2 k-points: 11.5 min on 16 virtual CPU cores (AMD EPYC)
VASP, r²SCAN, ground state and a hole in Mg4's 2p, MgSeO3, 80 atoms, 450 eV, 2×2×2 k-points: 8.8 min on 16 virtual CPU cores (AMD EPYC)
VASP, r²SCAN, ground state and a hole in Se2's 3d, MgSeO3, 80 atoms, 450 eV, 2×2×2 k-points: 7.9 min on 16 virtual CPU cores (AMD EPYC)
VASP, r²SCAN, ground state and a hole in Se3's 3d, MgSeO3, 80 atoms, 450 eV, 2×2×2 k-points: 8.5 min on 16 virtual CPU cores (Intel(R) Xeon(R) Processor)
VASP, r²SCAN, ground state and a hole in Se4's 3d, MgSeO3, 80 atoms, 450 eV, 2×2×2 k-points: 17.4 min on 16 virtual CPU cores (Intel(R) Xeon(R) Processor)
VASP, r²SCAN, core levels, Cu3Se2, 10 atoms, 500 eV, 8×5×5 k-points: 4.7 min on 16 virtual CPU cores (AMD EPYC)
VASP, LAK, core levels, Cu3Se2, 10 atoms, 500 eV, 8×5×5 k-points: 5.2 min on 16 virtual CPU cores (AMD EPYC)
VASP, r²SCAN, ground state and a hole in Cu1's 2p, Cu3Se2, 40 atoms, 450 eV, 4×4×4 k-points: 19.9 min on 16 virtual CPU cores (AMD EPYC)
VASP, r²SCAN, ground state and a hole in Cu2's 2p, Cu3Se2, 40 atoms, 450 eV, 4×4×4 k-points: 45.2 min on 16 virtual CPU cores (AMD EPYC)
VASP, r²SCAN, ground state and a hole in Se1's 3d, Cu3Se2, 40 atoms, 450 eV, 4×4×4 k-points: 40.4 min on 16 virtual CPU cores (Intel(R) Xeon(R) Processor)
VASP, r²SCAN, core levels, CuSe2, 12 atoms, 500 eV, 6×6×6 k-points: 1.3 min on 16 virtual CPU cores (AMD EPYC)
VASP, LAK, core levels, CuSe2, 12 atoms, 500 eV, 6×6×6 k-points: 1.4 min on 16 virtual CPU cores (AMD EPYC)
VASP, r²SCAN, ground state and a hole in Cu1's 2p, CuSe2, 24 atoms, 450 eV, 5×5×5 k-points: 5.6 min on 16 virtual CPU cores (AMD EPYC)
VASP, r²SCAN, ground state and a hole in Se1's 3d, CuSe2, 24 atoms, 450 eV, 5×5×5 k-points: 8.6 min on 16 virtual CPU cores (AMD EPYC)
```

## Valence photoemission of MgCu2Se3O8, polymorph S2

An X-ray ejects a valence electron from close to a nucleus, where its orbital is much as in the free atom. So the spectrum is the density of filled states, with each element's s, p, d and f parts weighted by that atomic shell's cross-section: I(E) = Σ (σ/s) × D(E), with s the share that is explained below. The weights fall at different rates as the photons harden, so two photon energies tell the orbitals apart.

The states are from r²SCAN, at a cutoff of 500 eV, on the structure that r²SCAN+rVV10 relaxed, and are repeated in LAK, a meta-GGA of another design, for an error bar. Their energies are Kohn–Sham levels, which put localised bands at too small a binding energy. Spin–orbit splitting, satellites, lifetimes and the angle of emission are left out. Spectra are broadened to 0.6 eV at half height.

A cross-section is for a whole electron, while D(E) counts only the part of each state that lies inside the atoms' spheres. So each cross-section is divided by the share of the free atom's orbital that lies inside the same sphere. That is rough where the share is small, as for a cation's empty outer shells.

Nothing bound by more than 34 eV is shown.

Polymorph S2 has the space group P-1 and 56 atoms in its cell. Taken as metals: Cu3Se2, CuSe2.

Spins in CuSeO3 are parallel (ferromagnetic), as relaxed, which need not be the lowest order; in Cu3Se2 are parallel (ferromagnetic), as relaxed, which need not be the lowest order. No phase here has a Hubbard U.

For reference, CuSeO3, MgSeO3, Cu3Se2 and CuSe2 are relaxed in the same way and put through the same calculation. They made up the lowest mixture of competing phases at 0 K in the learned potential of the structure search. DFT may favour another mixture, so a sample that split could hold other phases, with other spectra.

The cross-sections are calculated for free atoms in their ground configurations, in the Hartree–Fock–Slater model, without relativity. For each electron of a shell l they are σ = (4π²αω/3)[l R(l − 1)² + (l + 1) R(l + 1)²]/(2l + 1), with R the radial dipole integral to the continuum. Each orbital is given the cross-section of the element's outermost shell of that kind. Where the filled s or p shell beneath is in the valence too, states within 6 eV of that deep band's peak are given the deep shell's cross-section instead. A d or f part with no such shell in the valence is mostly the neighbours' tails, and gets no weight.

| Shell | Level in the free atom (eV) | Barns per electron at 1.5 keV | Barns per electron at 6 keV | Radius set for the sphere (Å) | Share inside it |
| --- | --- | --- | --- | --- | --- |
| O 2s | -29.2 | 934 | 18.3 | 0.85 | 0.85 |
| O 2p | -14.2 | 63.5 | 0.31 | 0.85 | 0.778 |
| Mg 3s | -6.9 | 190 | 5.1 | 1.41 | 0.42 |
| Mg 3p | -3.6 | 13.9 | 0.0991 | 1.41 | 0.15 |
| Cu 4s | -6.9 | 288 | 15.4 | 1.32 | 0.382 |
| Cu 4p | -3.4 | 62.2 | 1.28 | 1.32 | 0.0978 |
| Cu 3d | -10.2 | 784 | 3.57 | 1.32 | 0.975 |
| Se 4s | -20.4 | 1070 | 63.6 | 1.2 | 0.805 |
| Se 4p | -9.6 | 695 | 18 | 1.2 | 0.602 |

### MgCu2Se3O8, polymorph S2

In r²SCAN, on a 4×3×3 mesh, the highest filled level is at 3.9718 eV. The settings and the last cycles are below, and then, as a sample of VASP's projections, those of the highest filled band at the first k-point. The atoms are 32 O, 4 Mg, 8 Cu, 12 Se, in that order.

```
ENCUT = 500
ISMEAR = 0
SIGMA = 0.03
METAGGA = R2SCAN
LORBIT = 1
RWIGS = 0.85 1.41 1.32 1.2

       N       E                     dE             d eps       ncg     rms          rms(c)
DAV:   7    -0.526074879382E+03   -0.12561E-03   -0.22391E-03 14576   0.806E-01    0.584E-02
DAV:   8    -0.526074875624E+03    0.37582E-05   -0.44318E-04 10416   0.421E-01
   1 F= -.52607488E+03 E0= -.52607488E+03  d E =-.447804E-69

band   212 # energy    3.96735942 # occ.  2.00000000
ion      s     py     pz     px    dxy    dyz    dz2    dxz  x2-y2  fy3x2   fxyz   fyz2    fz3   fxz2   fzx2    fx3    tot
    1  0.000  0.002  0.001  0.002  0.000  0.000  0.000  0.000  0.000  0.000  0.000  0.000  0.000  0.000  0.000  0.000  0.005
    2  0.001  0.008  0.000  0.000  0.000  0.000  0.000  0.000  0.000  0.000  0.000  0.000  0.000  0.000  0.000  0.000  0.009
    3  0.001  0.008  0.000  0.000  0.000  0.000  0.000  0.000  0.000  0.000  0.000  0.000  0.000  0.000  0.000  0.000  0.009
    4  0.000  0.002  0.001  0.002  0.000  0.000  0.000  0.000  0.000  0.000  0.000  0.000  0.000  0.000  0.000  0.000  0.005
    5  0.000  0.000  0.000  0.000  0.000  0.000  0.000  0.000  0.000  0.000  0.000  0.000  0.000  0.000  0.000  0.000  0.000
    6  0.000  0.001  0.001  0.004  0.000  0.000  0.000  0.000  0.000  0.000  0.000  0.000  0.000  0.000  0.000  0.000  0.006
    7  0.000  0.001  0.000  0.000  0.000  0.000  0.000  0.000  0.000  0.000  0.000  0.000  0.000  0.000  0.000  0.000  0.002
    8  0.000  0.000  0.000  0.000  0.000  0.000  0.000  0.000  0.000  0.000  0.000  0.000  0.000  0.000  0.000  0.000  0.000
    9  0.000  0.000  0.000  0.000  0.000  0.000  0.000  0.000  0.000  0.000  0.000  0.000  0.000  0.000  0.000  0.000  0.000
   10  0.000  0.001  0.000  0.000  0.000  0.000  0.000  0.000  0.000  0.000  0.000  0.000  0.000  0.000  0.000  0.000  0.002
   11  0.000  0.001  0.001  0.004  0.000  0.000  0.000  0.000  0.000  0.000  0.000  0.000  0.000  0.000  0.000  0.000  0.006
   12  0.000  0.000  0.000  0.000  0.000  0.000  0.000  0.000  0.000  0.000  0.000  0.000  0.000  0.000  0.000  0.000  0.000
   13  0.000  0.000  0.002  0.000  0.000  0.000  0.000  0.000  0.000  0.000  0.000  0.000  0.000  0.000  0.000  0.000  0.003
   14  0.000  0.000  0.006  0.000  0.000  0.000  0.000  0.000  0.000  0.000  0.000  0.000  0.000  0.000  0.000  0.000  0.007
   15  0.000  0.002  0.003  0.000  0.000  0.000  0.000  0.000  0.000  0.000  0.000  0.000  0.000  0.000  0.000  0.000  0.006
   16  0.000  0.000  0.000  0.000  0.000  0.000  0.000  0.000  0.000  0.000  0.000  0.000  0.000  0.000  0.000  0.000  0.001
   17  0.001  0.003  0.004  0.000  0.000  0.000  0.000  0.000  0.000  0.000  0.000  0.000  0.000  0.000  0.000  0.000  0.007
   18  0.000  0.003  0.000  0.001  0.000  0.000  0.000  0.000  0.000  0.000  0.000  0.000  0.000  0.000  0.000  0.000  0.005
   19  0.000  0.000  0.001  0.001  0.000  0.000  0.000  0.000  0.000  0.000  0.000  0.000  0.000  0.000  0.000  0.000  0.002
   20  0.000  0.000  0.000  0.000  0.000  0.000  0.000  0.000  0.000  0.000  0.000  0.000  0.000  0.000  0.000  0.000  0.001
   21  0.000  0.002  0.003  0.000  0.000  0.000  0.000  0.000  0.000  0.000  0.000  0.000  0.000  0.000  0.000  0.000  0.006
   22  0.000  0.000  0.000  0.000  0.000  0.000  0.000  0.000  0.000  0.000  0.000  0.000  0.000  0.000  0.000  0.000  0.001
   23  0.000  0.000  0.002  0.000  0.000  0.000  0.000  0.000  0.000  0.000  0.000  0.000  0.000  0.000  0.000  0.000  0.003
   24  0.000  0.000  0.006  0.000  0.000  0.000  0.000  0.000  0.000  0.000  0.000  0.000  0.000  0.000  0.000  0.000  0.007
   25  0.000  0.000  0.000  0.001  0.000  0.000  0.000  0.000  0.000  0.000  0.000  0.000  0.000  0.000  0.000  0.000  0.001
   26  0.000  0.000  0.000  0.000  0.000  0.000  0.000  0.000  0.000  0.000  0.000  0.000  0.000  0.000  0.000  0.000  0.001
   27  0.000  0.000  0.000  0.000  0.000  0.000  0.000  0.000  0.000  0.000  0.000  0.000  0.000  0.000  0.000  0.000  0.001
   28  0.000  0.000  0.000  0.001  0.000  0.000  0.000  0.000  0.000  0.000  0.000  0.000  0.000  0.000  0.000  0.000  0.001
   29  0.000  0.003  0.000  0.001  0.000  0.000  0.000  0.000  0.000  0.000  0.000  0.000  0.000  0.000  0.000  0.000  0.005
   30  0.001  0.003  0.004  0.000  0.000  0.000  0.000  0.000  0.000  0.000  0.000  0.000  0.000  0.000  0.000  0.000  0.007
   31  0.000  0.000  0.000  0.000  0.000  0.000  0.000  0.000  0.000  0.000  0.000  0.000  0.000  0.000  0.000  0.000  0.001
   32  0.000  0.000  0.001  0.001  0.000  0.000  0.000  0.000  0.000  0.000  0.000  0.000  0.000  0.000  0.000  0.000  0.002
   33  0.001  0.000  0.000  0.000  0.000  0.000  0.000  0.000  0.000  0.000  0.000  0.000  0.000  0.000  0.000  0.000  0.001
   34  0.000  0.000  0.000  0.000  0.000  0.000  0.000  0.000  0.000  0.000  0.000  0.000  0.000  0.000  0.000  0.000  0.000
   35  0.000  0.000  0.000  0.000  0.000  0.000  0.000  0.000  0.000  0.000  0.000  0.000  0.000  0.000  0.000  0.000  0.000
   36  0.001  0.000  0.000  0.000  0.000  0.000  0.000  0.000  0.000  0.000  0.000  0.000  0.000  0.000  0.000  0.000  0.001
   37  0.006  0.000  0.001  0.000  0.047  0.021  0.026  0.002  0.034  0.000  0.000  0.000  0.000  0.000  0.000  0.000  0.139
   38  0.006  0.000  0.001  0.000  0.047  0.021  0.026  0.002  0.034  0.000  0.000  0.000  0.000  0.000  0.000  0.000  0.139
   39  0.006  0.000  0.000  0.000  0.049  0.003  0.087  0.000  0.002  0.000  0.000  0.000  0.000  0.000  0.000  0.000  0.148
   40  0.006  0.000  0.000  0.000  0.006  0.014  0.015  0.007  0.031  0.000  0.000  0.000  0.000  0.000  0.000  0.000  0.081
   41  0.006  0.000  0.000  0.000  0.049  0.003  0.087  0.000  0.002  0.000  0.000  0.000  0.000  0.000  0.000  0.000  0.148
   42  0.006  0.000  0.000  0.000  0.006  0.014  0.015  0.007  0.031  0.000  0.000  0.000  0.000  0.000  0.000  0.000  0.081
   43  0.000  0.000  0.000  0.000  0.002  0.000  0.021  0.000  0.000  0.000  0.000  0.000  0.000  0.000  0.000  0.000  0.024
   44  0.000  0.000  0.000  0.000  0.002  0.000  0.021  0.000  0.000  0.000  0.000  0.000  0.000  0.000  0.000  0.000  0.024
   45  0.000  0.000  0.000  0.000  0.000  0.000  0.000  0.000  0.000  0.000  0.000  0.000  0.000  0.000  0.000  0.000  0.000
   46  0.000  0.000  0.000  0.000  0.000  0.000  0.000  0.000  0.000  0.000  0.000  0.000  0.000  0.000  0.000  0.000  0.000
   47  0.000  0.001  0.000  0.000  0.000  0.000  0.000  0.000  0.000  0.000  0.000  0.000  0.000  0.000  0.000  0.000  0.002
   48  0.000  0.000  0.000  0.000  0.000  0.000  0.000  0.000  0.000  0.000  0.000  0.000  0.000  0.000  0.000  0.000  0.001
   49  0.000  0.001  0.000  0.000  0.000  0.000  0.000  0.000  0.000  0.000  0.000  0.000  0.000  0.000  0.000  0.000  0.002
   50  0.000  0.000  0.000  0.000  0.000  0.000  0.000  0.000  0.000  0.000  0.000  0.000  0.000  0.000  0.000  0.000  0.000
   51  0.000  0.000  0.000  0.000  0.000  0.000  0.000  0.000  0.000  0.000  0.000  0.000  0.000  0.000  0.000  0.000  0.000
   52  0.000  0.000  0.000  0.000  0.000  0.000  0.000  0.000  0.000  0.000  0.000  0.000  0.000  0.000  0.000  0.000  0.001
   53  0.000  0.000  0.002  0.000  0.000  0.001  0.000  0.000  0.000  0.000  0.000  0.000  0.000  0.000  0.000  0.000  0.003
   54  0.000  0.000  0.000  0.002  0.000  0.000  0.000  0.000  0.000  0.000  0.000  0.000  0.000  0.000  0.000  0.000  0.004
   55  0.000  0.000  0.000  0.002  0.000  0.000  0.000  0.000  0.000  0.000  0.000  0.000  0.000  0.000  0.000  0.000  0.004
   56  0.000  0.000  0.002  0.000  0.000  0.001  0.000  0.000  0.000  0.000  0.000  0.000  0.000  0.000  0.000  0.000  0.003
tot    0.046  0.048  0.047  0.025  0.210  0.080  0.302  0.021  0.137  0.000  0.001  0.000  0.000  0.001  0.001  0.000  0.919
```

In LAK, on a 4×3×3 mesh, the highest filled level is at 4.2294 eV. The settings and the last cycles are below, and then, as a sample of VASP's projections, those of the highest filled band at the first k-point. The atoms are 32 O, 4 Mg, 8 Cu, 12 Se, in that order.

```
ENCUT = 500
ISMEAR = 0
SIGMA = 0.03
METAGGA = LAK
LORBIT = 1
RWIGS = 0.85 1.41 1.32 1.2

       N       E                     dE             d eps       ncg     rms          rms(c)
DAV:  10     0.532068182595E+02   -0.81549E-04   -0.23537E-04  9392   0.173E-01    0.151E-02
DAV:  11     0.532068084488E+02   -0.98107E-05   -0.42659E-05  7416   0.105E-01
   1 F= 0.53206808E+02 E0= 0.53206808E+02  d E =-.250504E-23

band   212 # energy    4.22313443 # occ.  2.00000000
ion      s     py     pz     px    dxy    dyz    dz2    dxz  x2-y2  fy3x2   fxyz   fyz2    fz3   fxz2   fzx2    fx3    tot
    1  0.000  0.002  0.001  0.002  0.000  0.000  0.000  0.000  0.000  0.000  0.000  0.000  0.000  0.000  0.000  0.000  0.005
    2  0.001  0.008  0.000  0.000  0.000  0.000  0.000  0.000  0.000  0.000  0.000  0.000  0.000  0.000  0.000  0.000  0.009
    3  0.001  0.008  0.000  0.000  0.000  0.000  0.000  0.000  0.000  0.000  0.000  0.000  0.000  0.000  0.000  0.000  0.009
    4  0.000  0.002  0.001  0.002  0.000  0.000  0.000  0.000  0.000  0.000  0.000  0.000  0.000  0.000  0.000  0.000  0.005
    5  0.000  0.000  0.000  0.000  0.000  0.000  0.000  0.000  0.000  0.000  0.000  0.000  0.000  0.000  0.000  0.000  0.000
    6  0.000  0.001  0.000  0.004  0.000  0.000  0.000  0.000  0.000  0.000  0.000  0.000  0.000  0.000  0.000  0.000  0.005
    7  0.000  0.001  0.000  0.000  0.000  0.000  0.000  0.000  0.000  0.000  0.000  0.000  0.000  0.000  0.000  0.000  0.002
    8  0.000  0.000  0.000  0.000  0.000  0.000  0.000  0.000  0.000  0.000  0.000  0.000  0.000  0.000  0.000  0.000  0.000
    9  0.000  0.000  0.000  0.000  0.000  0.000  0.000  0.000  0.000  0.000  0.000  0.000  0.000  0.000  0.000  0.000  0.000
   10  0.000  0.001  0.000  0.000  0.000  0.000  0.000  0.000  0.000  0.000  0.000  0.000  0.000  0.000  0.000  0.000  0.002
   11  0.000  0.001  0.000  0.004  0.000  0.000  0.000  0.000  0.000  0.000  0.000  0.000  0.000  0.000  0.000  0.000  0.005
   12  0.000  0.000  0.000  0.000  0.000  0.000  0.000  0.000  0.000  0.000  0.000  0.000  0.000  0.000  0.000  0.000  0.000
   13  0.000  0.000  0.002  0.000  0.000  0.000  0.000  0.000  0.000  0.000  0.000  0.000  0.000  0.000  0.000  0.000  0.003
   14  0.000  0.000  0.006  0.000  0.000  0.000  0.000  0.000  0.000  0.000  0.000  0.000  0.000  0.000  0.000  0.000  0.007
   15  0.000  0.002  0.003  0.000  0.000  0.000  0.000  0.000  0.000  0.000  0.000  0.000  0.000  0.000  0.000  0.000  0.005
   16  0.000  0.000  0.000  0.000  0.000  0.000  0.000  0.000  0.000  0.000  0.000  0.000  0.000  0.000  0.000  0.000  0.000
   17  0.001  0.003  0.003  0.000  0.000  0.000  0.000  0.000  0.000  0.000  0.000  0.000  0.000  0.000  0.000  0.000  0.007
   18  0.000  0.003  0.000  0.001  0.000  0.000  0.000  0.000  0.000  0.000  0.000  0.000  0.000  0.000  0.000  0.000  0.005
   19  0.000  0.000  0.001  0.000  0.000  0.000  0.000  0.000  0.000  0.000  0.000  0.000  0.000  0.000  0.000  0.000  0.002
   20  0.000  0.000  0.000  0.000  0.000  0.000  0.000  0.000  0.000  0.000  0.000  0.000  0.000  0.000  0.000  0.000  0.000
   21  0.000  0.002  0.003  0.000  0.000  0.000  0.000  0.000  0.000  0.000  0.000  0.000  0.000  0.000  0.000  0.000  0.005
   22  0.000  0.000  0.000  0.000  0.000  0.000  0.000  0.000  0.000  0.000  0.000  0.000  0.000  0.000  0.000  0.000  0.000
   23  0.000  0.000  0.002  0.000  0.000  0.000  0.000  0.000  0.000  0.000  0.000  0.000  0.000  0.000  0.000  0.000  0.003
   24  0.000  0.000  0.006  0.000  0.000  0.000  0.000  0.000  0.000  0.000  0.000  0.000  0.000  0.000  0.000  0.000  0.007
   25  0.000  0.000  0.000  0.000  0.000  0.000  0.000  0.000  0.000  0.000  0.000  0.000  0.000  0.000  0.000  0.000  0.001
   26  0.000  0.000  0.000  0.000  0.000  0.000  0.000  0.000  0.000  0.000  0.000  0.000  0.000  0.000  0.000  0.000  0.000
   27  0.000  0.000  0.000  0.000  0.000  0.000  0.000  0.000  0.000  0.000  0.000  0.000  0.000  0.000  0.000  0.000  0.000
   28  0.000  0.000  0.000  0.000  0.000  0.000  0.000  0.000  0.000  0.000  0.000  0.000  0.000  0.000  0.000  0.000  0.001
   29  0.000  0.003  0.000  0.001  0.000  0.000  0.000  0.000  0.000  0.000  0.000  0.000  0.000  0.000  0.000  0.000  0.005
   30  0.001  0.003  0.003  0.000  0.000  0.000  0.000  0.000  0.000  0.000  0.000  0.000  0.000  0.000  0.000  0.000  0.007
   31  0.000  0.000  0.000  0.000  0.000  0.000  0.000  0.000  0.000  0.000  0.000  0.000  0.000  0.000  0.000  0.000  0.000
   32  0.000  0.000  0.001  0.000  0.000  0.000  0.000  0.000  0.000  0.000  0.000  0.000  0.000  0.000  0.000  0.000  0.002
   33  0.001  0.000  0.000  0.000  0.000  0.000  0.000  0.000  0.000  0.000  0.000  0.000  0.000  0.000  0.000  0.000  0.001
   34  0.000  0.000  0.000  0.000  0.000  0.000  0.000  0.000  0.000  0.000  0.000  0.000  0.000  0.000  0.000  0.000  0.000
   35  0.000  0.000  0.000  0.000  0.000  0.000  0.000  0.000  0.000  0.000  0.000  0.000  0.000  0.000  0.000  0.000  0.000
   36  0.001  0.000  0.000  0.000  0.000  0.000  0.000  0.000  0.000  0.000  0.000  0.000  0.000  0.000  0.000  0.000  0.001
   37  0.006  0.000  0.001  0.000  0.048  0.022  0.026  0.002  0.037  0.000  0.000  0.000  0.000  0.000  0.000  0.000  0.142
   38  0.006  0.000  0.001  0.000  0.048  0.022  0.026  0.002  0.037  0.000  0.000  0.000  0.000  0.000  0.000  0.000  0.142
   39  0.007  0.000  0.000  0.000  0.050  0.003  0.085  0.000  0.003  0.000  0.000  0.000  0.000  0.000  0.000  0.000  0.147
   40  0.007  0.000  0.000  0.000  0.006  0.015  0.016  0.008  0.032  0.000  0.000  0.000  0.000  0.000  0.000  0.000  0.084
   41  0.007  0.000  0.000  0.000  0.049  0.003  0.085  0.000  0.003  0.000  0.000  0.000  0.000  0.000  0.000  0.000  0.147
   42  0.007  0.000  0.000  0.000  0.006  0.015  0.016  0.008  0.032  0.000  0.000  0.000  0.000  0.000  0.000  0.000  0.084
   43  0.000  0.000  0.000  0.000  0.002  0.000  0.019  0.000  0.000  0.000  0.000  0.000  0.000  0.000  0.000  0.000  0.022
   44  0.000  0.000  0.000  0.000  0.002  0.000  0.018  0.000  0.000  0.000  0.000  0.000  0.000  0.000  0.000  0.000  0.022
   45  0.000  0.000  0.000  0.000  0.000  0.000  0.000  0.000  0.000  0.000  0.000  0.000  0.000  0.000  0.000  0.000  0.000
   46  0.000  0.000  0.000  0.000  0.000  0.000  0.000  0.000  0.000  0.000  0.000  0.000  0.000  0.000  0.000  0.000  0.000
   47  0.000  0.001  0.000  0.000  0.000  0.000  0.000  0.000  0.000  0.000  0.000  0.000  0.000  0.000  0.000  0.000  0.002
   48  0.000  0.000  0.000  0.000  0.000  0.000  0.000  0.000  0.000  0.000  0.000  0.000  0.000  0.000  0.000  0.000  0.001
   49  0.000  0.001  0.000  0.000  0.000  0.000  0.000  0.000  0.000  0.000  0.000  0.000  0.000  0.000  0.000  0.000  0.002
   50  0.000  0.000  0.000  0.000  0.000  0.000  0.000  0.000  0.000  0.000  0.000  0.000  0.000  0.000  0.000  0.000  0.000
   51  0.000  0.000  0.000  0.000  0.000  0.000  0.000  0.000  0.000  0.000  0.000  0.000  0.000  0.000  0.000  0.000  0.000
   52  0.000  0.000  0.000  0.000  0.000  0.000  0.000  0.000  0.000  0.000  0.000  0.000  0.000  0.000  0.000  0.000  0.001
   53  0.000  0.000  0.002  0.000  0.000  0.001  0.000  0.000  0.000  0.000  0.000  0.000  0.000  0.000  0.000  0.000  0.003
   54  0.000  0.000  0.000  0.002  0.000  0.000  0.000  0.000  0.000  0.000  0.000  0.000  0.000  0.000  0.000  0.000  0.004
   55  0.000  0.000  0.000  0.002  0.000  0.000  0.000  0.000  0.000  0.000  0.000  0.000  0.000  0.000  0.000  0.000  0.004
   56  0.000  0.000  0.002  0.000  0.000  0.001  0.000  0.000  0.000  0.000  0.000  0.000  0.000  0.000  0.000  0.000  0.003
tot    0.048  0.045  0.044  0.024  0.212  0.084  0.292  0.023  0.144  0.000  0.001  0.000  0.000  0.000  0.001  0.000  0.918
```

The filled states of r²SCAN, per eV and atom, summed from VASP's projections with a Gaussian of standard deviation 0.15 eV, and the two spectra in barns per eV and atom, are below. Rows with next to no filled states are left out.

| Binding energy (eV) | O s | O p | Mg s | Mg p | Mg d | Cu s | Cu p | Cu d | Se s | Se p | Se d | Se f | At 1.5 keV | At 6 keV |
| --- | --- | --- | --- | --- | --- | --- | --- | --- | --- | --- | --- | --- | --- | --- |
| -0.4 | 0.000 | 0.000 | 0.000 | 0.000 | 0.000 | 0.000 | 0.000 | 0.003 | 0.000 | 0.000 | 0.000 | 0.000 | 28.9 | 0.213 |
| -0.2 | 0.001 | 0.007 | 0.000 | 0.000 | 0.000 | 0.003 | 0.000 | 0.063 | 0.000 | 0.001 | 0.000 | 0.000 | 89.9 | 0.663 |
| 0.0 | 0.002 | 0.029 | 0.000 | 0.000 | 0.000 | 0.012 | 0.001 | 0.255 | 0.000 | 0.004 | 0.002 | 0.000 | 163 | 1.21 |
| 0.2 | 0.002 | 0.027 | 0.000 | 0.000 | 0.000 | 0.012 | 0.001 | 0.235 | 0.000 | 0.004 | 0.001 | 0.000 | 205 | 1.48 |
| 0.4 | 0.001 | 0.022 | 0.000 | 0.000 | 0.000 | 0.011 | 0.001 | 0.187 | 0.000 | 0.002 | 0.001 | 0.000 | 270 | 1.74 |
| 0.6 | 0.001 | 0.038 | 0.000 | 0.000 | 0.000 | 0.007 | 0.001 | 0.421 | 0.000 | 0.003 | 0.001 | 0.000 | 464 | 2.57 |
| 0.8 | 0.001 | 0.071 | 0.000 | 0.001 | 0.000 | 0.005 | 0.002 | 1.051 | 0.001 | 0.007 | 0.002 | 0.001 | 725 | 3.76 |
| 1.0 | 0.002 | 0.067 | 0.000 | 0.001 | 0.001 | 0.005 | 0.002 | 1.246 | 0.001 | 0.010 | 0.002 | 0.000 | 834 | 4.28 |
| 1.2 | 0.001 | 0.042 | 0.000 | 0.000 | 0.000 | 0.005 | 0.002 | 0.868 | 0.001 | 0.009 | 0.001 | 0.000 | 714 | 3.72 |
| 1.4 | 0.001 | 0.036 | 0.000 | 0.000 | 0.000 | 0.004 | 0.001 | 0.607 | 0.001 | 0.009 | 0.001 | 0.000 | 492 | 2.63 |
| 1.6 | 0.000 | 0.013 | 0.000 | 0.000 | 0.000 | 0.002 | 0.001 | 0.217 | 0.000 | 0.003 | 0.000 | 0.000 | 307 | 1.75 |
| 1.8 | 0.000 | 0.015 | 0.000 | 0.000 | 0.000 | 0.005 | 0.002 | 0.224 | 0.000 | 0.002 | 0.000 | 0.000 | 241 | 1.65 |
| 2.0 | 0.000 | 0.053 | 0.000 | 0.000 | 0.000 | 0.016 | 0.005 | 0.355 | 0.003 | 0.007 | 0.001 | 0.001 | 241 | 2.18 |
| 2.2 | 0.001 | 0.119 | 0.000 | 0.001 | 0.001 | 0.018 | 0.005 | 0.182 | 0.010 | 0.019 | 0.004 | 0.002 | 206 | 2.61 |
| 2.4 | 0.001 | 0.179 | 0.001 | 0.002 | 0.002 | 0.006 | 0.002 | 0.054 | 0.016 | 0.028 | 0.006 | 0.003 | 152 | 2.69 |
| 2.6 | 0.001 | 0.283 | 0.001 | 0.002 | 0.002 | 0.002 | 0.002 | 0.032 | 0.017 | 0.035 | 0.008 | 0.005 | 122 | 2.58 |
| 2.8 | 0.001 | 0.387 | 0.000 | 0.002 | 0.003 | 0.002 | 0.003 | 0.033 | 0.013 | 0.029 | 0.009 | 0.007 | 114 | 2.33 |
| 3.0 | 0.002 | 0.415 | 0.001 | 0.002 | 0.003 | 0.002 | 0.005 | 0.033 | 0.009 | 0.022 | 0.009 | 0.007 | 115 | 2.13 |
| 3.2 | 0.002 | 0.486 | 0.001 | 0.003 | 0.004 | 0.003 | 0.008 | 0.041 | 0.010 | 0.026 | 0.013 | 0.008 | 119 | 2.06 |
| 3.4 | 0.002 | 0.495 | 0.001 | 0.004 | 0.004 | 0.003 | 0.008 | 0.044 | 0.009 | 0.023 | 0.014 | 0.008 | 120 | 1.96 |
| 3.6 | 0.002 | 0.479 | 0.001 | 0.004 | 0.005 | 0.003 | 0.007 | 0.043 | 0.007 | 0.018 | 0.015 | 0.007 | 115 | 1.74 |
| 3.8 | 0.002 | 0.476 | 0.001 | 0.004 | 0.005 | 0.003 | 0.007 | 0.044 | 0.005 | 0.016 | 0.016 | 0.007 | 110 | 1.55 |
| 4.0 | 0.002 | 0.433 | 0.002 | 0.005 | 0.005 | 0.003 | 0.007 | 0.045 | 0.004 | 0.016 | 0.016 | 0.006 | 103 | 1.42 |
| 4.2 | 0.003 | 0.386 | 0.002 | 0.005 | 0.004 | 0.004 | 0.007 | 0.040 | 0.003 | 0.015 | 0.016 | 0.005 | 95 | 1.31 |
| 4.4 | 0.003 | 0.340 | 0.002 | 0.005 | 0.004 | 0.003 | 0.007 | 0.031 | 0.003 | 0.014 | 0.015 | 0.004 | 86.1 | 1.22 |
| 4.6 | 0.003 | 0.330 | 0.003 | 0.005 | 0.003 | 0.003 | 0.009 | 0.024 | 0.002 | 0.014 | 0.015 | 0.004 | 80.6 | 1.18 |
| 4.8 | 0.003 | 0.327 | 0.003 | 0.006 | 0.003 | 0.004 | 0.011 | 0.021 | 0.002 | 0.014 | 0.016 | 0.003 | 81.1 | 1.27 |
| 5.0 | 0.004 | 0.306 | 0.003 | 0.006 | 0.003 | 0.006 | 0.010 | 0.022 | 0.002 | 0.018 | 0.014 | 0.003 | 88.6 | 1.51 |
| 5.2 | 0.006 | 0.291 | 0.003 | 0.006 | 0.003 | 0.011 | 0.007 | 0.028 | 0.002 | 0.028 | 0.012 | 0.002 | 101 | 1.85 |
| 5.4 | 0.008 | 0.310 | 0.004 | 0.006 | 0.004 | 0.015 | 0.006 | 0.036 | 0.003 | 0.035 | 0.012 | 0.002 | 106 | 2.03 |
| 5.6 | 0.007 | 0.229 | 0.004 | 0.004 | 0.003 | 0.011 | 0.004 | 0.026 | 0.002 | 0.032 | 0.008 | 0.002 | 91.9 | 1.83 |
| 5.8 | 0.005 | 0.106 | 0.002 | 0.002 | 0.001 | 0.003 | 0.001 | 0.008 | 0.001 | 0.027 | 0.003 | 0.001 | 69.7 | 1.47 |
| 6.0 | 0.004 | 0.068 | 0.001 | 0.001 | 0.001 | 0.001 | 0.001 | 0.003 | 0.001 | 0.027 | 0.001 | 0.000 | 59.2 | 1.36 |
| 6.2 | 0.004 | 0.071 | 0.001 | 0.001 | 0.001 | 0.002 | 0.001 | 0.003 | 0.003 | 0.036 | 0.002 | 0.000 | 66.2 | 1.61 |
| 6.4 | 0.006 | 0.103 | 0.001 | 0.002 | 0.002 | 0.002 | 0.002 | 0.003 | 0.003 | 0.055 | 0.002 | 0.000 | 81.4 | 2 |
| 6.6 | 0.007 | 0.112 | 0.001 | 0.003 | 0.002 | 0.002 | 0.002 | 0.003 | 0.003 | 0.058 | 0.003 | 0.000 | 96.5 | 2.33 |
| 6.8 | 0.011 | 0.134 | 0.001 | 0.004 | 0.003 | 0.002 | 0.002 | 0.004 | 0.002 | 0.063 | 0.003 | 0.000 | 117 | 2.77 |
| 7.0 | 0.016 | 0.203 | 0.002 | 0.006 | 0.004 | 0.004 | 0.004 | 0.007 | 0.003 | 0.094 | 0.004 | 0.000 | 144 | 3.38 |
| 7.2 | 0.016 | 0.213 | 0.004 | 0.006 | 0.004 | 0.004 | 0.005 | 0.008 | 0.003 | 0.099 | 0.005 | 0.000 | 164 | 3.84 |
| 7.4 | 0.016 | 0.210 | 0.004 | 0.005 | 0.003 | 0.004 | 0.006 | 0.010 | 0.003 | 0.100 | 0.004 | 0.000 | 180 | 4.19 |
| 7.6 | 0.018 | 0.243 | 0.003 | 0.005 | 0.003 | 0.005 | 0.008 | 0.012 | 0.003 | 0.118 | 0.005 | 0.000 | 200 | 4.67 |
| 7.8 | 0.018 | 0.273 | 0.004 | 0.006 | 0.002 | 0.007 | 0.008 | 0.015 | 0.004 | 0.136 | 0.005 | 0.000 | 215 | 5.05 |
| 8.0 | 0.016 | 0.259 | 0.006 | 0.006 | 0.002 | 0.009 | 0.005 | 0.016 | 0.004 | 0.132 | 0.005 | 0.000 | 210 | 4.98 |
| 8.2 | 0.011 | 0.212 | 0.006 | 0.004 | 0.001 | 0.009 | 0.003 | 0.013 | 0.004 | 0.111 | 0.005 | 0.000 | 187 | 4.49 |
| 8.4 | 0.007 | 0.183 | 0.006 | 0.003 | 0.001 | 0.006 | 0.002 | 0.008 | 0.004 | 0.101 | 0.005 | 0.000 | 153 | 3.74 |
| 8.6 | 0.004 | 0.138 | 0.004 | 0.002 | 0.001 | 0.004 | 0.001 | 0.005 | 0.003 | 0.081 | 0.004 | 0.000 | 107 | 2.66 |
| 8.8 | 0.001 | 0.041 | 0.001 | 0.000 | 0.000 | 0.001 | 0.000 | 0.001 | 0.001 | 0.025 | 0.001 | 0.000 | 55.3 | 1.38 |
| 9.0 | 0.000 | 0.003 | 0.000 | 0.000 | 0.000 | 0.000 | 0.000 | 0.000 | 0.000 | 0.002 | 0.000 | 0.000 | 18.4 | 0.459 |
| 11.8 | 0.002 | 0.001 | 0.000 | 0.000 | 0.000 | 0.000 | 0.000 | 0.000 | 0.004 | 0.000 | 0.000 | 0.000 | 31.6 | 1.43 |
| 12.0 | 0.019 | 0.011 | 0.001 | 0.001 | 0.000 | 0.000 | 0.000 | 0.000 | 0.033 | 0.001 | 0.000 | 0.000 | 84.8 | 3.84 |
| 12.2 | 0.050 | 0.029 | 0.002 | 0.002 | 0.001 | 0.000 | 0.001 | 0.001 | 0.088 | 0.003 | 0.000 | 0.000 | 143 | 6.51 |
| 12.4 | 0.056 | 0.033 | 0.002 | 0.002 | 0.001 | 0.001 | 0.001 | 0.001 | 0.100 | 0.004 | 0.000 | 0.000 | 163 | 7.4 |
| 12.6 | 0.030 | 0.018 | 0.001 | 0.001 | 0.001 | 0.000 | 0.001 | 0.001 | 0.054 | 0.002 | 0.000 | 0.000 | 151 | 6.88 |
| 12.8 | 0.034 | 0.021 | 0.000 | 0.001 | 0.001 | 0.001 | 0.002 | 0.002 | 0.063 | 0.001 | 0.000 | 0.000 | 166 | 7.57 |
| 13.0 | 0.071 | 0.046 | 0.001 | 0.001 | 0.001 | 0.004 | 0.004 | 0.004 | 0.133 | 0.003 | 0.000 | 0.000 | 196 | 8.92 |
| 13.2 | 0.045 | 0.030 | 0.000 | 0.001 | 0.001 | 0.003 | 0.002 | 0.003 | 0.085 | 0.002 | 0.000 | 0.000 | 192 | 8.76 |
| 13.4 | 0.038 | 0.026 | 0.001 | 0.001 | 0.001 | 0.001 | 0.001 | 0.001 | 0.072 | 0.004 | 0.001 | 0.000 | 186 | 8.47 |
| 13.6 | 0.066 | 0.046 | 0.002 | 0.002 | 0.001 | 0.001 | 0.001 | 0.001 | 0.126 | 0.007 | 0.002 | 0.000 | 183 | 8.36 |
| 13.8 | 0.038 | 0.027 | 0.001 | 0.001 | 0.001 | 0.001 | 0.001 | 0.001 | 0.073 | 0.004 | 0.001 | 0.000 | 134 | 6.13 |
| 14.0 | 0.005 | 0.004 | 0.000 | 0.000 | 0.000 | 0.000 | 0.000 | 0.000 | 0.011 | 0.001 | 0.000 | 0.000 | 60.1 | 2.75 |
| 14.2 | 0.000 | 0.000 | 0.000 | 0.000 | 0.000 | 0.000 | 0.000 | 0.000 | 0.000 | 0.000 | 0.000 | 0.000 | 15.6 | 0.714 |
| 20.0 | 0.001 | 0.000 | 0.000 | 0.000 | 0.000 | 0.000 | 0.000 | 0.000 | 0.000 | 0.000 | 0.000 | 0.000 | 37.3 | 0.755 |
| 20.2 | 0.040 | 0.001 | 0.000 | 0.000 | 0.000 | 0.000 | 0.000 | 0.000 | 0.000 | 0.005 | 0.002 | 0.000 | 154 | 3.11 |
| 20.4 | 0.275 | 0.007 | 0.000 | 0.002 | 0.002 | 0.000 | 0.001 | 0.001 | 0.000 | 0.031 | 0.010 | 0.002 | 395 | 8.01 |
| 20.6 | 0.625 | 0.013 | 0.001 | 0.003 | 0.003 | 0.002 | 0.005 | 0.003 | 0.001 | 0.066 | 0.022 | 0.004 | 675 | 13.7 |
| 20.8 | 0.828 | 0.016 | 0.002 | 0.004 | 0.003 | 0.005 | 0.007 | 0.006 | 0.002 | 0.080 | 0.027 | 0.005 | 786 | 15.9 |
| 21.0 | 0.580 | 0.010 | 0.003 | 0.003 | 0.001 | 0.004 | 0.004 | 0.005 | 0.002 | 0.054 | 0.018 | 0.003 | 616 | 12.5 |
| 21.2 | 0.147 | 0.002 | 0.001 | 0.001 | 0.000 | 0.001 | 0.001 | 0.001 | 0.000 | 0.013 | 0.004 | 0.001 | 311 | 6.3 |
| 21.4 | 0.010 | 0.000 | 0.000 | 0.000 | 0.000 | 0.000 | 0.000 | 0.000 | 0.000 | 0.001 | 0.000 | 0.000 | 96.7 | 1.96 |
| 22.2 | 0.002 | 0.000 | 0.000 | 0.000 | 0.000 | 0.000 | 0.000 | 0.000 | 0.001 | 0.000 | 0.000 | 0.000 | 31.9 | 1.05 |
| 22.4 | 0.033 | 0.003 | 0.000 | 0.000 | 0.000 | 0.000 | 0.000 | 0.000 | 0.015 | 0.002 | 0.000 | 0.000 | 102 | 3.36 |
| 22.6 | 0.144 | 0.011 | 0.000 | 0.001 | 0.001 | 0.000 | 0.000 | 0.000 | 0.063 | 0.010 | 0.002 | 0.002 | 191 | 6.3 |
| 22.8 | 0.150 | 0.011 | 0.001 | 0.001 | 0.000 | 0.000 | 0.000 | 0.000 | 0.067 | 0.010 | 0.002 | 0.002 | 239 | 7.9 |
| 23.0 | 0.100 | 0.007 | 0.000 | 0.000 | 0.000 | 0.001 | 0.001 | 0.001 | 0.045 | 0.006 | 0.001 | 0.001 | 279 | 9.26 |
| 23.2 | 0.233 | 0.015 | 0.000 | 0.001 | 0.001 | 0.002 | 0.002 | 0.002 | 0.107 | 0.011 | 0.000 | 0.003 | 350 | 11.7 |
| 23.4 | 0.263 | 0.016 | 0.001 | 0.001 | 0.000 | 0.001 | 0.002 | 0.001 | 0.122 | 0.013 | 0.000 | 0.003 | 357 | 12 |
| 23.6 | 0.135 | 0.008 | 0.000 | 0.000 | 0.000 | 0.001 | 0.000 | 0.000 | 0.064 | 0.006 | 0.000 | 0.002 | 245 | 8.23 |
| 23.8 | 0.026 | 0.002 | 0.000 | 0.000 | 0.000 | 0.000 | 0.000 | 0.000 | 0.012 | 0.001 | 0.000 | 0.000 | 107 | 3.62 |
| 24.0 | 0.001 | 0.000 | 0.000 | 0.000 | 0.000 | 0.000 | 0.000 | 0.000 | 0.001 | 0.000 | 0.000 | 0.000 | 29.1 | 0.983 |

The peaks at 1.5 keV are below. A peak's place in LAK is the energy that has the same share of the electrons above it.

| Phase | Binding energy (eV) | In LAK (eV) | Height (b/eV per atom) | Made of |
| --- | --- | --- | --- | --- |
| S2 | 1.0 ± 0.1 | 1.1 | 834 | Cu d 97% |
| S2 | 7.9 ± 0.1 | 8.0 | 215 | Se p 69% |
| S2 | 13.1 ± 0.2 | 13.3 | 198 | Se s 65%, O s 29% |
| S2 | 20.8 ± 0.6 | 21.4 | 786 | O s 89% |
| S2 | 23.3 ± 0.5 | 23.8 | 369 | O s 61%, Se s 34% |

### CuSeO3, a competing phase

In r²SCAN, on a 5×4×3 mesh, the highest filled level is at 3.4187 eV. The settings and the last cycles are below, and then, as a sample of VASP's projections, those of the highest filled band of spin up at the first k-point. The atoms are 24 O, 8 Cu, 8 Se, in that order.

```
ENCUT = 500
ISMEAR = 0
SIGMA = 0.03
ISPIN = 2
METAGGA = R2SCAN
LORBIT = 1
RWIGS = 0.85 1.32 1.2

       N       E                     dE             d eps       ncg     rms          rms(c)
DAV:  15    -0.377507450274E+03   -0.21211E-03   -0.13201E-03 25488   0.439E-01    0.710E-02
DAV:  16    -0.377507485094E+03   -0.34820E-04   -0.12340E-04 13264   0.135E-01
   1 F= -.37750749E+03 E0= -.37750749E+03  d E =-.111820E-76  mag=     8.0000

band   176 # energy    3.14731840 # occ.  1.00000000
ion      s     py     pz     px    dxy    dyz    dz2    dxz  x2-y2  fy3x2   fxyz   fyz2    fz3   fxz2   fzx2    fx3    tot
    1  0.000  0.001  0.009  0.004  0.000  0.000  0.000  0.000  0.000  0.000  0.000  0.000  0.000  0.000  0.000  0.000  0.013
    2  0.000  0.001  0.009  0.004  0.000  0.000  0.000  0.000  0.000  0.000  0.000  0.000  0.000  0.000  0.000  0.000  0.013
    3  0.000  0.001  0.009  0.004  0.000  0.000  0.000  0.000  0.000  0.000  0.000  0.000  0.000  0.000  0.000  0.000  0.013
    4  0.000  0.001  0.009  0.004  0.000  0.000  0.000  0.000  0.000  0.000  0.000  0.000  0.000  0.000  0.000  0.000  0.013
    5  0.000  0.001  0.009  0.004  0.000  0.000  0.000  0.000  0.000  0.000  0.000  0.000  0.000  0.000  0.000  0.000  0.013
    6  0.000  0.001  0.009  0.004  0.000  0.000  0.000  0.000  0.000  0.000  0.000  0.000  0.000  0.000  0.000  0.000  0.013
    7  0.000  0.001  0.009  0.004  0.000  0.000  0.000  0.000  0.000  0.000  0.000  0.000  0.000  0.000  0.000  0.000  0.013
    8  0.000  0.001  0.009  0.004  0.000  0.000  0.000  0.000  0.000  0.000  0.000  0.000  0.000  0.000  0.000  0.000  0.013
    9  0.000  0.017  0.005  0.000  0.000  0.000  0.000  0.000  0.000  0.000  0.000  0.000  0.000  0.000  0.000  0.000  0.023
   10  0.000  0.017  0.005  0.000  0.000  0.000  0.000  0.000  0.000  0.000  0.000  0.000  0.000  0.000  0.000  0.000  0.023
   11  0.000  0.017  0.005  0.000  0.000  0.000  0.000  0.000  0.000  0.000  0.000  0.000  0.000  0.000  0.000  0.000  0.023
   12  0.000  0.017  0.005  0.000  0.000  0.000  0.000  0.000  0.000  0.000  0.000  0.000  0.000  0.000  0.000  0.000  0.023
   13  0.000  0.017  0.005  0.000  0.000  0.000  0.000  0.000  0.000  0.000  0.000  0.000  0.000  0.000  0.000  0.000  0.023
   14  0.000  0.017  0.005  0.000  0.000  0.000  0.000  0.000  0.000  0.000  0.000  0.000  0.000  0.000  0.000  0.000  0.023
   15  0.000  0.017  0.005  0.000  0.000  0.000  0.000  0.000  0.000  0.000  0.000  0.000  0.000  0.000  0.000  0.000  0.023
   16  0.000  0.017  0.005  0.000  0.000  0.000  0.000  0.000  0.000  0.000  0.000  0.000  0.000  0.000  0.000  0.000  0.023
   17  0.000  0.006  0.006  0.004  0.000  0.000  0.000  0.000  0.000  0.000  0.000  0.000  0.000  0.000  0.000  0.000  0.016
   18  0.000  0.006  0.006  0.004  0.000  0.000  0.000  0.000  0.000  0.000  0.000  0.000  0.000  0.000  0.000  0.000  0.016
   19  0.000  0.006  0.006  0.004  0.000  0.000  0.000  0.000  0.000  0.000  0.000  0.000  0.000  0.000  0.000  0.000  0.016
   20  0.000  0.006  0.006  0.004  0.000  0.000  0.000  0.000  0.000  0.000  0.000  0.000  0.000  0.000  0.000  0.000  0.016
   21  0.000  0.006  0.006  0.004  0.000  0.000  0.000  0.000  0.000  0.000  0.000  0.000  0.000  0.000  0.000  0.000  0.016
   22  0.000  0.006  0.006  0.004  0.000  0.000  0.000  0.000  0.000  0.000  0.000  0.000  0.000  0.000  0.000  0.000  0.016
   23  0.000  0.006  0.006  0.004  0.000  0.000  0.000  0.000  0.000  0.000  0.000  0.000  0.000  0.000  0.000  0.000  0.016
   24  0.000  0.006  0.006  0.004  0.000  0.000  0.000  0.000  0.000  0.000  0.000  0.000  0.000  0.000  0.000  0.000  0.016
   25  0.000  0.000  0.001  0.000  0.001  0.002  0.007  0.002  0.039  0.000  0.000  0.000  0.000  0.000  0.000  0.000  0.053
   26  0.000  0.000  0.001  0.000  0.001  0.002  0.007  0.002  0.039  0.000  0.000  0.000  0.000  0.000  0.000  0.000  0.053
   27  0.000  0.000  0.001  0.000  0.001  0.002  0.007  0.002  0.039  0.000  0.000  0.000  0.000  0.000  0.000  0.000  0.053
   28  0.000  0.000  0.001  0.000  0.001  0.002  0.007  0.002  0.039  0.000  0.000  0.000  0.000  0.000  0.000  0.000  0.053
   29  0.000  0.000  0.001  0.000  0.001  0.002  0.007  0.002  0.039  0.000  0.000  0.000  0.000  0.000  0.000  0.000  0.053
   30  0.000  0.000  0.001  0.000  0.001  0.002  0.007  0.002  0.039  0.000  0.000  0.000  0.000  0.000  0.000  0.000  0.053
   31  0.000  0.000  0.001  0.000  0.001  0.002  0.007  0.002  0.039  0.000  0.000  0.000  0.000  0.000  0.000  0.000  0.053
   32  0.000  0.000  0.001  0.000  0.001  0.002  0.007  0.002  0.039  0.000  0.000  0.000  0.000  0.000  0.000  0.000  0.053
   33  0.001  0.000  0.000  0.000  0.000  0.000  0.001  0.000  0.000  0.000  0.000  0.000  0.000  0.000  0.000  0.000  0.003
   34  0.001  0.000  0.000  0.000  0.000  0.000  0.001  0.000  0.000  0.000  0.000  0.000  0.000  0.000  0.000  0.000  0.003
   35  0.001  0.000  0.000  0.000  0.000  0.000  0.001  0.000  0.000  0.000  0.000  0.000  0.000  0.000  0.000  0.000  0.003
   36  0.001  0.000  0.000  0.000  0.000  0.000  0.001  0.000  0.000  0.000  0.000  0.000  0.000  0.000  0.000  0.000  0.003
   37  0.001  0.000  0.000  0.000  0.000  0.000  0.001  0.000  0.000  0.000  0.000  0.000  0.000  0.000  0.000  0.000  0.003
   38  0.001  0.000  0.000  0.000  0.000  0.000  0.001  0.000  0.000  0.000  0.000  0.000  0.000  0.000  0.000  0.000  0.003
   39  0.001  0.000  0.000  0.000  0.000  0.000  0.001  0.000  0.000  0.000  0.000  0.000  0.000  0.000  0.000  0.000  0.003
   40  0.001  0.000  0.000  0.000  0.000  0.000  0.001  0.000  0.000  0.000  0.000  0.000  0.000  0.000  0.000  0.000  0.003
tot    0.008  0.195  0.166  0.071  0.011  0.022  0.061  0.016  0.317  0.002  0.000  0.001  0.001  0.002  0.001  0.001  0.875
```

In LAK, on a 5×4×3 mesh, the highest filled level is at 3.5947 eV. The settings and the last cycles are below, and then, as a sample of VASP's projections, those of the highest filled band of spin up at the first k-point. The atoms are 24 O, 8 Cu, 8 Se, in that order.

```
ENCUT = 500
ISMEAR = 0
SIGMA = 0.03
ISPIN = 2
METAGGA = LAK
LORBIT = 1
RWIGS = 0.85 1.32 1.2

       N       E                     dE             d eps       ncg     rms          rms(c)
DAV:  15     0.608039851924E+02    0.71248E-04   -0.12174E-03 26376   0.254E-01    0.656E-02
DAV:  16     0.608039579411E+02   -0.27251E-04   -0.18644E-04 14360   0.250E-01
   1 F= 0.60803958E+02 E0= 0.60803958E+02  d E =-.714080-105  mag=     8.0000

band   176 # energy    3.26111233 # occ.  1.00000000
ion      s     py     pz     px    dxy    dyz    dz2    dxz  x2-y2  fy3x2   fxyz   fyz2    fz3   fxz2   fzx2    fx3    tot
    1  0.000  0.001  0.009  0.004  0.000  0.000  0.000  0.000  0.000  0.000  0.000  0.000  0.000  0.000  0.000  0.000  0.014
    2  0.000  0.001  0.009  0.004  0.000  0.000  0.000  0.000  0.000  0.000  0.000  0.000  0.000  0.000  0.000  0.000  0.014
    3  0.000  0.001  0.009  0.004  0.000  0.000  0.000  0.000  0.000  0.000  0.000  0.000  0.000  0.000  0.000  0.000  0.014
    4  0.000  0.001  0.009  0.004  0.000  0.000  0.000  0.000  0.000  0.000  0.000  0.000  0.000  0.000  0.000  0.000  0.014
    5  0.000  0.001  0.009  0.004  0.000  0.000  0.000  0.000  0.000  0.000  0.000  0.000  0.000  0.000  0.000  0.000  0.014
    6  0.000  0.001  0.009  0.004  0.000  0.000  0.000  0.000  0.000  0.000  0.000  0.000  0.000  0.000  0.000  0.000  0.014
    7  0.000  0.001  0.009  0.004  0.000  0.000  0.000  0.000  0.000  0.000  0.000  0.000  0.000  0.000  0.000  0.000  0.014
    8  0.000  0.001  0.009  0.004  0.000  0.000  0.000  0.000  0.000  0.000  0.000  0.000  0.000  0.000  0.000  0.000  0.014
    9  0.000  0.018  0.005  0.000  0.000  0.000  0.000  0.000  0.000  0.000  0.000  0.000  0.000  0.000  0.000  0.000  0.024
   10  0.000  0.018  0.005  0.000  0.000  0.000  0.000  0.000  0.000  0.000  0.000  0.000  0.000  0.000  0.000  0.000  0.024
   11  0.000  0.018  0.005  0.000  0.000  0.000  0.000  0.000  0.000  0.000  0.000  0.000  0.000  0.000  0.000  0.000  0.024
   12  0.000  0.018  0.005  0.000  0.000  0.000  0.000  0.000  0.000  0.000  0.000  0.000  0.000  0.000  0.000  0.000  0.024
   13  0.000  0.018  0.005  0.000  0.000  0.000  0.000  0.000  0.000  0.000  0.000  0.000  0.000  0.000  0.000  0.000  0.024
   14  0.000  0.018  0.005  0.000  0.000  0.000  0.000  0.000  0.000  0.000  0.000  0.000  0.000  0.000  0.000  0.000  0.024
   15  0.000  0.018  0.005  0.000  0.000  0.000  0.000  0.000  0.000  0.000  0.000  0.000  0.000  0.000  0.000  0.000  0.024
   16  0.000  0.018  0.005  0.000  0.000  0.000  0.000  0.000  0.000  0.000  0.000  0.000  0.000  0.000  0.000  0.000  0.024
   17  0.000  0.006  0.006  0.005  0.000  0.000  0.000  0.000  0.000  0.000  0.000  0.000  0.000  0.000  0.000  0.000  0.017
   18  0.000  0.006  0.006  0.005  0.000  0.000  0.000  0.000  0.000  0.000  0.000  0.000  0.000  0.000  0.000  0.000  0.017
   19  0.000  0.006  0.006  0.005  0.000  0.000  0.000  0.000  0.000  0.000  0.000  0.000  0.000  0.000  0.000  0.000  0.017
   20  0.000  0.006  0.006  0.005  0.000  0.000  0.000  0.000  0.000  0.000  0.000  0.000  0.000  0.000  0.000  0.000  0.017
   21  0.000  0.006  0.006  0.005  0.000  0.000  0.000  0.000  0.000  0.000  0.000  0.000  0.000  0.000  0.000  0.000  0.017
   22  0.000  0.006  0.006  0.005  0.000  0.000  0.000  0.000  0.000  0.000  0.000  0.000  0.000  0.000  0.000  0.000  0.017
   23  0.000  0.006  0.006  0.005  0.000  0.000  0.000  0.000  0.000  0.000  0.000  0.000  0.000  0.000  0.000  0.000  0.017
   24  0.000  0.006  0.006  0.005  0.000  0.000  0.000  0.000  0.000  0.000  0.000  0.000  0.000  0.000  0.000  0.000  0.017
   25  0.000  0.000  0.001  0.000  0.001  0.002  0.006  0.002  0.038  0.000  0.000  0.000  0.000  0.000  0.000  0.000  0.051
   26  0.000  0.000  0.001  0.000  0.001  0.002  0.006  0.002  0.038  0.000  0.000  0.000  0.000  0.000  0.000  0.000  0.051
   27  0.000  0.000  0.001  0.000  0.001  0.002  0.006  0.002  0.038  0.000  0.000  0.000  0.000  0.000  0.000  0.000  0.051
   28  0.000  0.000  0.001  0.000  0.001  0.002  0.006  0.002  0.038  0.000  0.000  0.000  0.000  0.000  0.000  0.000  0.051
   29  0.000  0.000  0.001  0.000  0.001  0.002  0.006  0.002  0.038  0.000  0.000  0.000  0.000  0.000  0.000  0.000  0.051
   30  0.000  0.000  0.001  0.000  0.001  0.002  0.006  0.002  0.038  0.000  0.000  0.000  0.000  0.000  0.000  0.000  0.051
   31  0.000  0.000  0.001  0.000  0.001  0.002  0.006  0.002  0.038  0.000  0.000  0.000  0.000  0.000  0.000  0.000  0.051
   32  0.000  0.000  0.001  0.000  0.001  0.002  0.006  0.002  0.038  0.000  0.000  0.000  0.000  0.000  0.000  0.000  0.051
   33  0.001  0.000  0.001  0.000  0.000  0.000  0.001  0.000  0.000  0.000  0.000  0.000  0.000  0.000  0.000  0.000  0.003
   34  0.001  0.000  0.001  0.000  0.000  0.000  0.001  0.000  0.000  0.000  0.000  0.000  0.000  0.000  0.000  0.000  0.003
   35  0.001  0.000  0.001  0.000  0.000  0.000  0.001  0.000  0.000  0.000  0.000  0.000  0.000  0.000  0.000  0.000  0.003
   36  0.001  0.000  0.001  0.000  0.000  0.000  0.001  0.000  0.000  0.000  0.000  0.000  0.000  0.000  0.000  0.000  0.003
   37  0.001  0.000  0.001  0.000  0.000  0.000  0.001  0.000  0.000  0.000  0.000  0.000  0.000  0.000  0.000  0.000  0.003
   38  0.001  0.000  0.001  0.000  0.000  0.000  0.001  0.000  0.000  0.000  0.000  0.000  0.000  0.000  0.000  0.000  0.003
   39  0.001  0.000  0.001  0.000  0.000  0.000  0.001  0.000  0.000  0.000  0.000  0.000  0.000  0.000  0.000  0.000  0.003
   40  0.001  0.000  0.001  0.000  0.000  0.000  0.001  0.000  0.000  0.000  0.000  0.000  0.000  0.000  0.000  0.000  0.003
tot    0.009  0.200  0.168  0.075  0.010  0.021  0.058  0.013  0.309  0.002  0.000  0.001  0.001  0.002  0.001  0.001  0.870
```

The filled states of r²SCAN, per eV and atom, summed from VASP's projections with a Gaussian of standard deviation 0.15 eV, and the two spectra in barns per eV and atom, are below. Rows with next to no filled states are left out.

| Binding energy (eV) | O s | O p | Cu s | Cu p | Cu d | Se s | Se p | Se d | Se f | At 1.5 keV | At 6 keV |
| --- | --- | --- | --- | --- | --- | --- | --- | --- | --- | --- | --- |
| -0.4 | 0.000 | 0.000 | 0.000 | 0.000 | 0.001 | 0.000 | 0.000 | 0.000 | 0.000 | 13.8 | 0.118 |
| -0.2 | 0.000 | 0.014 | 0.000 | 0.000 | 0.018 | 0.000 | 0.001 | 0.000 | 0.000 | 56 | 0.476 |
| 0.0 | 0.001 | 0.098 | 0.002 | 0.002 | 0.127 | 0.003 | 0.008 | 0.003 | 0.001 | 141 | 1.19 |
| 0.2 | 0.003 | 0.208 | 0.004 | 0.004 | 0.279 | 0.005 | 0.016 | 0.006 | 0.003 | 237 | 2 |
| 0.4 | 0.004 | 0.214 | 0.005 | 0.006 | 0.316 | 0.006 | 0.021 | 0.006 | 0.003 | 301 | 2.54 |
| 0.6 | 0.004 | 0.207 | 0.004 | 0.006 | 0.319 | 0.006 | 0.021 | 0.005 | 0.003 | 348 | 2.82 |
| 0.8 | 0.004 | 0.276 | 0.003 | 0.007 | 0.445 | 0.006 | 0.020 | 0.005 | 0.004 | 402 | 3.06 |
| 1.0 | 0.004 | 0.331 | 0.004 | 0.008 | 0.464 | 0.006 | 0.019 | 0.006 | 0.004 | 461 | 3.36 |
| 1.2 | 0.004 | 0.395 | 0.005 | 0.008 | 0.545 | 0.006 | 0.022 | 0.009 | 0.005 | 526 | 3.75 |
| 1.4 | 0.005 | 0.379 | 0.005 | 0.008 | 0.690 | 0.006 | 0.028 | 0.010 | 0.005 | 574 | 4.06 |
| 1.6 | 0.005 | 0.300 | 0.005 | 0.007 | 0.617 | 0.006 | 0.026 | 0.009 | 0.004 | 574 | 4.12 |
| 1.8 | 0.005 | 0.272 | 0.004 | 0.007 | 0.537 | 0.008 | 0.027 | 0.009 | 0.004 | 569 | 4.23 |
| 2.0 | 0.005 | 0.298 | 0.005 | 0.009 | 0.677 | 0.010 | 0.031 | 0.010 | 0.004 | 587 | 4.46 |
| 2.2 | 0.005 | 0.296 | 0.005 | 0.008 | 0.664 | 0.011 | 0.032 | 0.009 | 0.004 | 564 | 4.4 |
| 2.4 | 0.005 | 0.283 | 0.004 | 0.009 | 0.485 | 0.010 | 0.030 | 0.008 | 0.004 | 473 | 3.85 |
| 2.6 | 0.004 | 0.278 | 0.003 | 0.010 | 0.316 | 0.007 | 0.024 | 0.007 | 0.004 | 367 | 3.13 |
| 2.8 | 0.004 | 0.313 | 0.004 | 0.012 | 0.264 | 0.005 | 0.019 | 0.008 | 0.004 | 298 | 2.56 |
| 3.0 | 0.004 | 0.331 | 0.004 | 0.013 | 0.237 | 0.003 | 0.014 | 0.009 | 0.004 | 267 | 2.26 |
| 3.2 | 0.004 | 0.355 | 0.005 | 0.014 | 0.233 | 0.003 | 0.014 | 0.010 | 0.004 | 260 | 2.21 |
| 3.4 | 0.005 | 0.386 | 0.006 | 0.015 | 0.247 | 0.004 | 0.015 | 0.012 | 0.004 | 256 | 2.28 |
| 3.6 | 0.004 | 0.369 | 0.008 | 0.015 | 0.215 | 0.005 | 0.016 | 0.013 | 0.004 | 239 | 2.28 |
| 3.8 | 0.004 | 0.328 | 0.009 | 0.016 | 0.165 | 0.004 | 0.014 | 0.012 | 0.003 | 214 | 2.19 |
| 4.0 | 0.005 | 0.302 | 0.009 | 0.016 | 0.147 | 0.003 | 0.016 | 0.012 | 0.003 | 195 | 2.14 |
| 4.2 | 0.005 | 0.314 | 0.011 | 0.017 | 0.149 | 0.003 | 0.018 | 0.012 | 0.003 | 181 | 2.12 |
| 4.4 | 0.004 | 0.264 | 0.015 | 0.015 | 0.115 | 0.002 | 0.017 | 0.010 | 0.002 | 157 | 1.99 |
| 4.6 | 0.004 | 0.185 | 0.015 | 0.010 | 0.081 | 0.001 | 0.014 | 0.007 | 0.002 | 124 | 1.68 |
| 4.8 | 0.003 | 0.114 | 0.010 | 0.005 | 0.055 | 0.001 | 0.010 | 0.004 | 0.001 | 99.6 | 1.36 |
| 5.0 | 0.002 | 0.094 | 0.007 | 0.004 | 0.071 | 0.001 | 0.011 | 0.003 | 0.001 | 95.9 | 1.29 |
| 5.2 | 0.003 | 0.102 | 0.005 | 0.004 | 0.085 | 0.001 | 0.018 | 0.003 | 0.001 | 108 | 1.64 |
| 5.4 | 0.006 | 0.118 | 0.005 | 0.005 | 0.040 | 0.003 | 0.045 | 0.003 | 0.000 | 133 | 2.51 |
| 5.6 | 0.011 | 0.205 | 0.008 | 0.009 | 0.034 | 0.005 | 0.091 | 0.005 | 0.000 | 174 | 3.68 |
| 5.8 | 0.015 | 0.255 | 0.010 | 0.011 | 0.049 | 0.006 | 0.112 | 0.006 | 0.000 | 211 | 4.54 |
| 6.0 | 0.015 | 0.257 | 0.009 | 0.010 | 0.058 | 0.006 | 0.111 | 0.006 | 0.000 | 228 | 4.86 |
| 6.2 | 0.015 | 0.258 | 0.010 | 0.009 | 0.055 | 0.004 | 0.112 | 0.006 | 0.000 | 232 | 4.94 |
| 6.4 | 0.015 | 0.266 | 0.014 | 0.009 | 0.053 | 0.004 | 0.116 | 0.006 | 0.000 | 234 | 5.04 |
| 6.6 | 0.014 | 0.266 | 0.017 | 0.009 | 0.049 | 0.004 | 0.120 | 0.006 | 0.000 | 230 | 5.05 |
| 6.8 | 0.012 | 0.246 | 0.017 | 0.009 | 0.043 | 0.003 | 0.117 | 0.005 | 0.000 | 212 | 4.72 |
| 7.0 | 0.008 | 0.193 | 0.012 | 0.009 | 0.033 | 0.003 | 0.094 | 0.004 | 0.000 | 178 | 4.02 |
| 7.2 | 0.006 | 0.153 | 0.010 | 0.008 | 0.022 | 0.002 | 0.073 | 0.003 | 0.000 | 139 | 3.17 |
| 7.4 | 0.005 | 0.113 | 0.009 | 0.005 | 0.015 | 0.002 | 0.053 | 0.002 | 0.000 | 98.7 | 2.3 |
| 7.6 | 0.002 | 0.063 | 0.006 | 0.002 | 0.008 | 0.001 | 0.030 | 0.001 | 0.000 | 61.5 | 1.45 |
| 7.8 | 0.001 | 0.029 | 0.003 | 0.001 | 0.004 | 0.000 | 0.014 | 0.001 | 0.000 | 31.9 | 0.757 |
| 8.0 | 0.000 | 0.008 | 0.001 | 0.000 | 0.001 | 0.000 | 0.004 | 0.000 | 0.000 | 12.9 | 0.309 |
| 8.2 | 0.000 | 0.001 | 0.000 | 0.000 | 0.000 | 0.000 | 0.000 | 0.000 | 0.000 | 3.79 | 0.091 |
| 10.8 | 0.000 | 0.000 | 0.000 | 0.000 | 0.000 | 0.001 | 0.000 | 0.000 | 0.000 | 15.6 | 0.71 |
| 11.0 | 0.006 | 0.004 | 0.000 | 0.000 | 0.000 | 0.011 | 0.000 | 0.000 | 0.000 | 61.6 | 2.8 |
| 11.2 | 0.037 | 0.023 | 0.002 | 0.002 | 0.002 | 0.066 | 0.001 | 0.000 | 0.000 | 153 | 6.94 |
| 11.4 | 0.082 | 0.053 | 0.005 | 0.004 | 0.006 | 0.149 | 0.002 | 0.000 | 0.000 | 253 | 11.5 |
| 11.6 | 0.086 | 0.059 | 0.006 | 0.004 | 0.007 | 0.159 | 0.002 | 0.000 | 0.000 | 309 | 14 |
| 11.8 | 0.088 | 0.062 | 0.005 | 0.006 | 0.008 | 0.164 | 0.003 | 0.000 | 0.000 | 312 | 14.1 |
| 12.0 | 0.081 | 0.057 | 0.004 | 0.006 | 0.008 | 0.153 | 0.002 | 0.000 | 0.000 | 258 | 11.7 |
| 12.2 | 0.035 | 0.025 | 0.001 | 0.003 | 0.003 | 0.067 | 0.001 | 0.000 | 0.000 | 156 | 7.06 |
| 12.4 | 0.006 | 0.004 | 0.000 | 0.000 | 0.001 | 0.011 | 0.000 | 0.000 | 0.000 | 62.4 | 2.84 |
| 12.6 | 0.000 | 0.000 | 0.000 | 0.000 | 0.000 | 0.001 | 0.000 | 0.000 | 0.000 | 15.9 | 0.722 |
| 18.6 | 0.001 | 0.000 | 0.000 | 0.000 | 0.000 | 0.000 | 0.000 | 0.000 | 0.000 | 31.2 | 0.623 |
| 18.8 | 0.030 | 0.001 | 0.000 | 0.000 | 0.001 | 0.000 | 0.003 | 0.001 | 0.000 | 138 | 2.75 |
| 19.0 | 0.242 | 0.005 | 0.000 | 0.003 | 0.005 | 0.000 | 0.021 | 0.008 | 0.001 | 376 | 7.53 |
| 19.2 | 0.639 | 0.012 | 0.002 | 0.009 | 0.010 | 0.001 | 0.056 | 0.020 | 0.003 | 666 | 13.4 |
| 19.4 | 0.812 | 0.014 | 0.005 | 0.013 | 0.010 | 0.001 | 0.071 | 0.024 | 0.004 | 805 | 16.2 |
| 19.6 | 0.624 | 0.010 | 0.008 | 0.010 | 0.006 | 0.001 | 0.054 | 0.018 | 0.003 | 696 | 14.1 |
| 19.8 | 0.337 | 0.005 | 0.008 | 0.004 | 0.003 | 0.001 | 0.028 | 0.009 | 0.002 | 445 | 9.09 |
| 20.0 | 0.113 | 0.001 | 0.003 | 0.001 | 0.001 | 0.000 | 0.009 | 0.003 | 0.001 | 210 | 4.31 |
| 20.2 | 0.013 | 0.000 | 0.000 | 0.000 | 0.000 | 0.000 | 0.001 | 0.000 | 0.000 | 69.1 | 1.43 |
| 21.2 | 0.004 | 0.000 | 0.000 | 0.000 | 0.000 | 0.002 | 0.000 | 0.000 | 0.000 | 51.7 | 1.72 |
| 21.4 | 0.054 | 0.004 | 0.000 | 0.000 | 0.001 | 0.025 | 0.003 | 0.000 | 0.001 | 167 | 5.55 |
| 21.6 | 0.209 | 0.014 | 0.001 | 0.002 | 0.002 | 0.095 | 0.010 | 0.000 | 0.003 | 342 | 11.4 |
| 21.8 | 0.335 | 0.022 | 0.002 | 0.004 | 0.003 | 0.151 | 0.016 | 0.001 | 0.004 | 455 | 15.1 |
| 22.0 | 0.270 | 0.017 | 0.003 | 0.003 | 0.002 | 0.121 | 0.012 | 0.000 | 0.003 | 405 | 13.4 |
| 22.2 | 0.117 | 0.007 | 0.002 | 0.001 | 0.001 | 0.052 | 0.005 | 0.000 | 0.001 | 243 | 8.07 |
| 22.4 | 0.024 | 0.001 | 0.001 | 0.000 | 0.000 | 0.010 | 0.001 | 0.000 | 0.000 | 98.5 | 3.27 |
| 22.6 | 0.002 | 0.000 | 0.000 | 0.000 | 0.000 | 0.001 | 0.000 | 0.000 | 0.000 | 26.3 | 0.872 |

The peaks at 1.5 keV are below. A peak's place in LAK is the energy that has the same share of the electrons above it.

| Phase | Binding energy (eV) | In LAK (eV) | Height (b/eV per atom) | Made of |
| --- | --- | --- | --- | --- |
| CuSeO3 | 2.0 ± 0.1 | 2.1 | 587 | Cu d 85% |
| CuSeO3 | 6.4 ± <0.1 | 6.4 | 234 | Se p 57%, Cu d 18% |
| CuSeO3 | 11.7 ± 0.1 | 11.8 | 317 | Se s 65%, O s 29% |
| CuSeO3 | 19.4 ± 0.5 | 19.9 | 805 | O s 89% |
| CuSeO3 | 21.8 ± 0.4 | 22.2 | 455 | O s 62%, Se s 34% |

### MgSeO3, a competing phase

In r²SCAN, on a 4×4×2 mesh, the highest filled level is at 1.8538 eV. The settings and the last cycles are below, and then, as a sample of VASP's projections, those of the highest filled band at the first k-point. The atoms are 48 O, 16 Mg, 16 Se, in that order.

```
ENCUT = 500
ISMEAR = 0
SIGMA = 0.03
METAGGA = R2SCAN
LORBIT = 1
RWIGS = 0.85 1.41 1.2

       N       E                     dE             d eps       ncg     rms          rms(c)
DAV:   6    -0.728540879508E+03   -0.85599E-04   -0.29132E-04  7128   0.519E-02    0.269E-02
DAV:   7    -0.728540894862E+03   -0.15354E-04   -0.78403E-05  4928   0.435E-02
   1 F= -.72854089E+03 E0= -.72854089E+03  d E =-.255757E-20

band   208 # energy    1.85296738 # occ.  2.00000000
ion      s     py     pz     px    dxy    dyz    dz2    dxz  x2-y2    tot
    1  0.000  0.003  0.011  0.012  0.000  0.000  0.000  0.000  0.000  0.026
    2  0.000  0.000  0.000  0.000  0.000  0.000  0.000  0.000  0.000  0.000
    3  0.000  0.001  0.006  0.009  0.000  0.000  0.000  0.000  0.000  0.017
    4  0.000  0.000  0.001  0.001  0.000  0.000  0.000  0.000  0.000  0.002
    5  0.000  0.000  0.001  0.001  0.000  0.000  0.000  0.000  0.000  0.002
    6  0.000  0.000  0.001  0.000  0.000  0.000  0.000  0.000  0.000  0.001
    7  0.000  0.002  0.012  0.015  0.000  0.000  0.000  0.000  0.000  0.029
    8  0.000  0.001  0.000  0.002  0.000  0.000  0.000  0.000  0.000  0.003
    9  0.000  0.001  0.006  0.009  0.000  0.000  0.000  0.000  0.000  0.017
   10  0.000  0.001  0.000  0.002  0.000  0.000  0.000  0.000  0.000  0.003
   11  0.000  0.000  0.001  0.001  0.000  0.000  0.000  0.000  0.000  0.002
   12  0.000  0.000  0.001  0.000  0.000  0.000  0.000  0.000  0.000  0.001
   13  0.000  0.003  0.006  0.000  0.000  0.000  0.000  0.000  0.000  0.009
   14  0.000  0.002  0.012  0.015  0.000  0.000  0.000  0.000  0.000  0.029
   15  0.000  0.001  0.000  0.000  0.000  0.000  0.000  0.000  0.000  0.001
   16  0.000  0.000  0.001  0.000  0.000  0.000  0.000  0.000  0.000  0.002
   17  0.000  0.001  0.000  0.002  0.000  0.000  0.000  0.000  0.000  0.003
   18  0.000  0.000  0.000  0.000  0.000  0.000  0.000  0.000  0.000  0.001
   19  0.000  0.002  0.012  0.015  0.000  0.000  0.000  0.000  0.000  0.029
   20  0.000  0.000  0.000  0.000  0.000  0.000  0.000  0.000  0.000  0.000
   21  0.000  0.000  0.000  0.000  0.000  0.000  0.000  0.000  0.000  0.000
   22  0.000  0.000  0.001  0.000  0.000  0.000  0.000  0.000  0.000  0.001
   23  0.000  0.002  0.012  0.015  0.000  0.000  0.000  0.000  0.000  0.029
   24  0.000  0.000  0.000  0.000  0.000  0.000  0.000  0.000  0.000  0.001
   25  0.000  0.000  0.001  0.000  0.000  0.000  0.000  0.000  0.000  0.002
   26  0.000  0.000  0.000  0.000  0.000  0.000  0.000  0.000  0.000  0.000
   27  0.000  0.001  0.000  0.000  0.000  0.000  0.000  0.000  0.000  0.001
   28  0.000  0.003  0.011  0.012  0.000  0.000  0.000  0.000  0.000  0.026
   29  0.000  0.001  0.038  0.027  0.000  0.000  0.000  0.000  0.000  0.066
   30  0.000  0.000  0.000  0.000  0.000  0.000  0.000  0.000  0.000  0.001
   31  0.000  0.001  0.000  0.002  0.000  0.000  0.000  0.000  0.000  0.003
   32  0.000  0.001  0.038  0.027  0.000  0.000  0.000  0.000  0.000  0.066
   33  0.000  0.000  0.000  0.000  0.000  0.000  0.000  0.000  0.000  0.001
   34  0.000  0.003  0.006  0.000  0.000  0.000  0.000  0.000  0.000  0.009
   35  0.000  0.001  0.000  0.000  0.000  0.000  0.000  0.000  0.000  0.001
   36  0.000  0.003  0.006  0.000  0.000  0.000  0.000  0.000  0.000  0.009
   37  0.000  0.003  0.006  0.000  0.000  0.000  0.000  0.000  0.000  0.009
   38  0.000  0.001  0.000  0.000  0.000  0.000  0.000  0.000  0.000  0.001
   39  0.000  0.003  0.011  0.012  0.000  0.000  0.000  0.000  0.000  0.026
   40  0.000  0.001  0.006  0.009  0.000  0.000  0.000  0.000  0.000  0.017
   41  0.000  0.000  0.001  0.000  0.000  0.000  0.000  0.000  0.000  0.002
   42  0.000  0.000  0.001  0.000  0.000  0.000  0.000  0.000  0.000  0.001
   43  0.000  0.001  0.006  0.009  0.000  0.000  0.000  0.000  0.000  0.017
   44  0.000  0.001  0.038  0.027  0.000  0.000  0.000  0.000  0.000  0.066
   45  0.000  0.000  0.001  0.001  0.000  0.000  0.000  0.000  0.000  0.002
   46  0.000  0.000  0.001  0.000  0.000  0.000  0.000  0.000  0.000  0.002
   47  0.000  0.003  0.011  0.012  0.000  0.000  0.000  0.000  0.000  0.026
   48  0.000  0.001  0.038  0.027  0.000  0.000  0.000  0.000  0.000  0.066
   49  0.000  0.000  0.000  0.000  0.000  0.000  0.000  0.000  0.000  0.000
   50  0.000  0.000  0.000  0.000  0.000  0.000  0.000  0.000  0.000  0.001
   51  0.000  0.000  0.000  0.000  0.000  0.000  0.000  0.000  0.000  0.001
   52  0.000  0.000  0.000  0.000  0.000  0.000  0.000  0.000  0.000  0.000
   53  0.000  0.000  0.000  0.000  0.000  0.000  0.000  0.000  0.000  0.001
   54  0.000  0.000  0.000  0.000  0.000  0.000  0.000  0.000  0.000  0.000
   55  0.000  0.000  0.000  0.000  0.000  0.000  0.000  0.000  0.000  0.001
   56  0.000  0.000  0.000  0.000  0.000  0.000  0.000  0.000  0.000  0.001
   57  0.000  0.000  0.000  0.000  0.000  0.000  0.000  0.000  0.000  0.000
   58  0.000  0.000  0.000  0.000  0.000  0.000  0.000  0.000  0.000  0.001
   59  0.000  0.000  0.000  0.000  0.000  0.000  0.000  0.000  0.000  0.000
   60  0.000  0.000  0.000  0.000  0.000  0.000  0.000  0.000  0.000  0.000
   61  0.000  0.000  0.000  0.000  0.000  0.000  0.000  0.000  0.000  0.000
   62  0.000  0.000  0.000  0.000  0.000  0.000  0.000  0.000  0.000  0.001
   63  0.000  0.000  0.000  0.000  0.000  0.000  0.000  0.000  0.000  0.001
   64  0.000  0.000  0.000  0.000  0.000  0.000  0.000  0.000  0.000  0.000
   65  0.000  0.000  0.000  0.000  0.001  0.000  0.000  0.000  0.000  0.001
   66  0.008  0.001  0.010  0.004  0.000  0.000  0.001  0.003  0.000  0.027
   67  0.008  0.001  0.010  0.004  0.000  0.000  0.001  0.003  0.000  0.027
   68  0.000  0.000  0.000  0.000  0.000  0.000  0.000  0.000  0.000  0.000
   69  0.000  0.000  0.000  0.000  0.001  0.000  0.000  0.000  0.000  0.001
   70  0.000  0.000  0.000  0.000  0.001  0.000  0.000  0.000  0.000  0.001
   71  0.008  0.001  0.010  0.004  0.000  0.000  0.001  0.003  0.000  0.027
   72  0.000  0.000  0.000  0.000  0.000  0.000  0.000  0.000  0.000  0.000
   73  0.000  0.000  0.000  0.000  0.000  0.000  0.000  0.000  0.000  0.000
   74  0.000  0.000  0.000  0.000  0.000  0.000  0.000  0.000  0.000  0.000
   75  0.000  0.000  0.000  0.000  0.001  0.000  0.000  0.000  0.000  0.001
   76  0.008  0.001  0.010  0.004  0.000  0.000  0.001  0.003  0.000  0.027
   77  0.000  0.000  0.000  0.000  0.000  0.000  0.000  0.000  0.000  0.000
   78  0.000  0.000  0.000  0.000  0.000  0.000  0.000  0.000  0.000  0.000
   79  0.000  0.000  0.000  0.000  0.000  0.000  0.000  0.000  0.000  0.000
   80  0.000  0.000  0.000  0.000  0.000  0.000  0.000  0.000  0.000  0.000
tot    0.034  0.052  0.344  0.288  0.004  0.001  0.007  0.015  0.001  0.746
```

In LAK, on a 4×4×2 mesh, the highest filled level is at 1.9518 eV. The settings and the last cycles are below, and then, as a sample of VASP's projections, those of the highest filled band at the first k-point. The atoms are 48 O, 16 Mg, 16 Se, in that order.

```
ENCUT = 500
ISMEAR = 0
SIGMA = 0.03
METAGGA = LAK
LORBIT = 1
RWIGS = 0.85 1.41 1.2

       N       E                     dE             d eps       ncg     rms          rms(c)
DAV:   8    -0.149324455681E+03    0.12434E-03   -0.72645E-05  5920   0.458E-02    0.790E-03
DAV:   9    -0.149324401547E+03    0.54135E-04   -0.48357E-05  5208   0.303E-02
   1 F= -.14932440E+03 E0= -.14932440E+03  d E =-.312672E-20

band   208 # energy    1.94870764 # occ.  2.00000000
ion      s     py     pz     px    dxy    dyz    dz2    dxz  x2-y2    tot
    1  0.000  0.003  0.011  0.012  0.000  0.000  0.000  0.000  0.000  0.025
    2  0.000  0.000  0.000  0.000  0.000  0.000  0.000  0.000  0.000  0.000
    3  0.000  0.001  0.006  0.009  0.000  0.000  0.000  0.000  0.000  0.016
    4  0.000  0.000  0.001  0.001  0.000  0.000  0.000  0.000  0.000  0.002
    5  0.000  0.000  0.001  0.001  0.000  0.000  0.000  0.000  0.000  0.002
    6  0.000  0.000  0.001  0.000  0.000  0.000  0.000  0.000  0.000  0.002
    7  0.000  0.002  0.011  0.014  0.000  0.000  0.000  0.000  0.000  0.028
    8  0.000  0.000  0.000  0.002  0.000  0.000  0.000  0.000  0.000  0.003
    9  0.000  0.001  0.006  0.009  0.000  0.000  0.000  0.000  0.000  0.016
   10  0.000  0.000  0.000  0.002  0.000  0.000  0.000  0.000  0.000  0.003
   11  0.000  0.000  0.001  0.001  0.000  0.000  0.000  0.000  0.000  0.002
   12  0.000  0.000  0.001  0.000  0.000  0.000  0.000  0.000  0.000  0.002
   13  0.000  0.003  0.006  0.000  0.000  0.000  0.000  0.000  0.000  0.009
   14  0.000  0.002  0.011  0.014  0.000  0.000  0.000  0.000  0.000  0.028
   15  0.000  0.001  0.000  0.000  0.000  0.000  0.000  0.000  0.000  0.001
   16  0.000  0.000  0.001  0.000  0.000  0.000  0.000  0.000  0.000  0.002
   17  0.000  0.000  0.000  0.002  0.000  0.000  0.000  0.000  0.000  0.003
   18  0.000  0.000  0.000  0.000  0.000  0.000  0.000  0.000  0.000  0.000
   19  0.000  0.002  0.011  0.014  0.000  0.000  0.000  0.000  0.000  0.028
   20  0.000  0.000  0.000  0.000  0.000  0.000  0.000  0.000  0.000  0.000
   21  0.000  0.000  0.000  0.000  0.000  0.000  0.000  0.000  0.000  0.000
   22  0.000  0.000  0.001  0.000  0.000  0.000  0.000  0.000  0.000  0.002
   23  0.000  0.002  0.011  0.014  0.000  0.000  0.000  0.000  0.000  0.028
   24  0.000  0.000  0.000  0.000  0.000  0.000  0.000  0.000  0.000  0.000
   25  0.000  0.000  0.001  0.000  0.000  0.000  0.000  0.000  0.000  0.002
   26  0.000  0.000  0.000  0.000  0.000  0.000  0.000  0.000  0.000  0.000
   27  0.000  0.001  0.000  0.000  0.000  0.000  0.000  0.000  0.000  0.001
   28  0.000  0.003  0.011  0.012  0.000  0.000  0.000  0.000  0.000  0.025
   29  0.000  0.000  0.038  0.027  0.000  0.000  0.000  0.000  0.000  0.066
   30  0.000  0.000  0.000  0.000  0.000  0.000  0.000  0.000  0.000  0.000
   31  0.000  0.000  0.000  0.002  0.000  0.000  0.000  0.000  0.000  0.003
   32  0.000  0.000  0.038  0.027  0.000  0.000  0.000  0.000  0.000  0.066
   33  0.000  0.000  0.000  0.000  0.000  0.000  0.000  0.000  0.000  0.000
   34  0.000  0.003  0.006  0.000  0.000  0.000  0.000  0.000  0.000  0.009
   35  0.000  0.001  0.000  0.000  0.000  0.000  0.000  0.000  0.000  0.001
   36  0.000  0.003  0.006  0.000  0.000  0.000  0.000  0.000  0.000  0.009
   37  0.000  0.003  0.006  0.000  0.000  0.000  0.000  0.000  0.000  0.009
   38  0.000  0.001  0.000  0.000  0.000  0.000  0.000  0.000  0.000  0.001
   39  0.000  0.003  0.011  0.012  0.000  0.000  0.000  0.000  0.000  0.025
   40  0.000  0.001  0.006  0.009  0.000  0.000  0.000  0.000  0.000  0.016
   41  0.000  0.000  0.001  0.000  0.000  0.000  0.000  0.000  0.000  0.002
   42  0.000  0.000  0.001  0.000  0.000  0.000  0.000  0.000  0.000  0.002
   43  0.000  0.001  0.006  0.009  0.000  0.000  0.000  0.000  0.000  0.016
   44  0.000  0.000  0.038  0.027  0.000  0.000  0.000  0.000  0.000  0.066
   45  0.000  0.000  0.001  0.001  0.000  0.000  0.000  0.000  0.000  0.002
   46  0.000  0.000  0.001  0.000  0.000  0.000  0.000  0.000  0.000  0.002
   47  0.000  0.003  0.011  0.012  0.000  0.000  0.000  0.000  0.000  0.025
   48  0.000  0.000  0.038  0.027  0.000  0.000  0.000  0.000  0.000  0.066
   49  0.000  0.000  0.000  0.000  0.000  0.000  0.000  0.000  0.000  0.000
   50  0.000  0.000  0.000  0.000  0.000  0.000  0.000  0.000  0.000  0.001
   51  0.000  0.000  0.000  0.000  0.000  0.000  0.000  0.000  0.000  0.001
   52  0.000  0.000  0.000  0.000  0.000  0.000  0.000  0.000  0.000  0.000
   53  0.000  0.000  0.000  0.000  0.000  0.000  0.000  0.000  0.000  0.001
   54  0.000  0.000  0.000  0.000  0.000  0.000  0.000  0.000  0.000  0.000
   55  0.000  0.000  0.000  0.000  0.000  0.000  0.000  0.000  0.000  0.001
   56  0.000  0.000  0.000  0.000  0.000  0.000  0.000  0.000  0.000  0.001
   57  0.000  0.000  0.000  0.000  0.000  0.000  0.000  0.000  0.000  0.000
   58  0.000  0.000  0.000  0.000  0.000  0.000  0.000  0.000  0.000  0.001
   59  0.000  0.000  0.000  0.000  0.000  0.000  0.000  0.000  0.000  0.000
   60  0.000  0.000  0.000  0.000  0.000  0.000  0.000  0.000  0.000  0.000
   61  0.000  0.000  0.000  0.000  0.000  0.000  0.000  0.000  0.000  0.000
   62  0.000  0.000  0.000  0.000  0.000  0.000  0.000  0.000  0.000  0.001
   63  0.000  0.000  0.000  0.000  0.000  0.000  0.000  0.000  0.000  0.001
   64  0.000  0.000  0.000  0.000  0.000  0.000  0.000  0.000  0.000  0.000
   65  0.000  0.000  0.000  0.000  0.001  0.000  0.000  0.000  0.000  0.001
   66  0.008  0.001  0.010  0.005  0.000  0.000  0.001  0.003  0.000  0.028
   67  0.008  0.001  0.010  0.005  0.000  0.000  0.001  0.003  0.000  0.028
   68  0.000  0.000  0.000  0.000  0.000  0.000  0.000  0.000  0.000  0.000
   69  0.000  0.000  0.000  0.000  0.001  0.000  0.000  0.000  0.000  0.001
   70  0.000  0.000  0.000  0.000  0.001  0.000  0.000  0.000  0.000  0.001
   71  0.008  0.001  0.010  0.005  0.000  0.000  0.001  0.003  0.000  0.028
   72  0.000  0.000  0.000  0.000  0.000  0.000  0.000  0.000  0.000  0.000
   73  0.000  0.000  0.000  0.000  0.000  0.000  0.000  0.000  0.000  0.000
   74  0.000  0.000  0.000  0.000  0.000  0.000  0.000  0.000  0.000  0.000
   75  0.000  0.000  0.000  0.000  0.001  0.000  0.000  0.000  0.000  0.001
   76  0.008  0.001  0.010  0.005  0.000  0.000  0.001  0.003  0.000  0.028
   77  0.000  0.000  0.000  0.000  0.000  0.000  0.000  0.000  0.000  0.000
   78  0.000  0.000  0.000  0.000  0.000  0.000  0.000  0.000  0.000  0.000
   79  0.000  0.000  0.000  0.000  0.000  0.000  0.000  0.000  0.000  0.000
   80  0.000  0.000  0.000  0.000  0.000  0.000  0.000  0.000  0.000  0.000
tot    0.035  0.051  0.345  0.284  0.004  0.001  0.007  0.016  0.001  0.743
```

The filled states of r²SCAN, per eV and atom, summed from VASP's projections with a Gaussian of standard deviation 0.15 eV, and the two spectra in barns per eV and atom, are below. Rows with next to no filled states are left out.

| Binding energy (eV) | O s | O p | Mg s | Mg p | Mg d | Se s | Se p | Se d | At 1.5 keV | At 6 keV |
| --- | --- | --- | --- | --- | --- | --- | --- | --- | --- | --- |
| -0.4 | 0.000 | 0.002 | 0.000 | 0.000 | 0.000 | 0.000 | 0.000 | 0.000 | 4.76 | 0.137 |
| -0.2 | 0.000 | 0.030 | 0.000 | 0.000 | 0.000 | 0.002 | 0.003 | 0.001 | 16 | 0.461 |
| 0.0 | 0.000 | 0.121 | 0.000 | 0.001 | 0.001 | 0.007 | 0.015 | 0.004 | 34.2 | 0.985 |
| 0.2 | 0.000 | 0.167 | 0.001 | 0.002 | 0.003 | 0.011 | 0.023 | 0.006 | 52.4 | 1.49 |
| 0.4 | 0.001 | 0.221 | 0.001 | 0.005 | 0.006 | 0.012 | 0.028 | 0.007 | 66.1 | 1.79 |
| 0.6 | 0.001 | 0.327 | 0.001 | 0.006 | 0.008 | 0.012 | 0.028 | 0.008 | 75.6 | 1.86 |
| 0.8 | 0.001 | 0.466 | 0.001 | 0.008 | 0.011 | 0.010 | 0.027 | 0.009 | 81.7 | 1.79 |
| 1.0 | 0.001 | 0.532 | 0.002 | 0.011 | 0.012 | 0.008 | 0.024 | 0.010 | 84.4 | 1.63 |
| 1.2 | 0.001 | 0.581 | 0.004 | 0.014 | 0.014 | 0.006 | 0.022 | 0.012 | 84.9 | 1.48 |
| 1.4 | 0.002 | 0.623 | 0.004 | 0.016 | 0.018 | 0.005 | 0.020 | 0.015 | 83.6 | 1.34 |
| 1.6 | 0.002 | 0.613 | 0.005 | 0.016 | 0.021 | 0.004 | 0.016 | 0.017 | 80.2 | 1.21 |
| 1.8 | 0.003 | 0.575 | 0.006 | 0.020 | 0.019 | 0.004 | 0.014 | 0.017 | 75.9 | 1.12 |
| 2.0 | 0.003 | 0.520 | 0.007 | 0.023 | 0.016 | 0.004 | 0.015 | 0.016 | 71.1 | 1.07 |
| 2.2 | 0.003 | 0.426 | 0.007 | 0.021 | 0.013 | 0.003 | 0.014 | 0.015 | 66.1 | 1.02 |
| 2.4 | 0.003 | 0.391 | 0.008 | 0.020 | 0.010 | 0.002 | 0.015 | 0.016 | 63.1 | 1 |
| 2.6 | 0.003 | 0.379 | 0.010 | 0.020 | 0.010 | 0.002 | 0.017 | 0.017 | 62 | 1.01 |
| 2.8 | 0.004 | 0.360 | 0.012 | 0.021 | 0.010 | 0.002 | 0.016 | 0.016 | 59.3 | 0.981 |
| 3.0 | 0.004 | 0.312 | 0.012 | 0.020 | 0.008 | 0.002 | 0.014 | 0.015 | 52.4 | 0.877 |
| 3.2 | 0.003 | 0.232 | 0.010 | 0.017 | 0.006 | 0.001 | 0.010 | 0.011 | 42.6 | 0.724 |
| 3.4 | 0.002 | 0.161 | 0.010 | 0.012 | 0.003 | 0.001 | 0.008 | 0.008 | 34.3 | 0.603 |
| 3.6 | 0.002 | 0.135 | 0.014 | 0.007 | 0.003 | 0.001 | 0.009 | 0.007 | 28.9 | 0.54 |
| 3.8 | 0.001 | 0.077 | 0.010 | 0.004 | 0.001 | 0.001 | 0.006 | 0.004 | 26.7 | 0.543 |
| 4.0 | 0.001 | 0.072 | 0.010 | 0.002 | 0.001 | 0.001 | 0.010 | 0.003 | 34.1 | 0.768 |
| 4.2 | 0.003 | 0.084 | 0.008 | 0.003 | 0.002 | 0.001 | 0.028 | 0.003 | 56.8 | 1.35 |
| 4.4 | 0.006 | 0.122 | 0.004 | 0.005 | 0.004 | 0.003 | 0.062 | 0.003 | 89.7 | 2.17 |
| 4.6 | 0.009 | 0.155 | 0.004 | 0.006 | 0.005 | 0.003 | 0.080 | 0.003 | 124 | 2.99 |
| 4.8 | 0.014 | 0.203 | 0.004 | 0.008 | 0.006 | 0.003 | 0.105 | 0.004 | 156 | 3.72 |
| 5.0 | 0.019 | 0.245 | 0.005 | 0.011 | 0.007 | 0.003 | 0.126 | 0.005 | 178 | 4.23 |
| 5.2 | 0.018 | 0.235 | 0.006 | 0.011 | 0.007 | 0.003 | 0.121 | 0.004 | 186 | 4.39 |
| 5.4 | 0.018 | 0.229 | 0.007 | 0.011 | 0.007 | 0.003 | 0.117 | 0.004 | 189 | 4.47 |
| 5.6 | 0.018 | 0.249 | 0.008 | 0.013 | 0.008 | 0.003 | 0.128 | 0.004 | 200 | 4.71 |
| 5.8 | 0.021 | 0.286 | 0.010 | 0.016 | 0.009 | 0.003 | 0.145 | 0.005 | 211 | 4.95 |
| 6.0 | 0.020 | 0.290 | 0.014 | 0.017 | 0.008 | 0.002 | 0.142 | 0.005 | 205 | 4.8 |
| 6.2 | 0.015 | 0.253 | 0.018 | 0.015 | 0.006 | 0.002 | 0.121 | 0.005 | 171 | 4.01 |
| 6.4 | 0.008 | 0.162 | 0.016 | 0.008 | 0.004 | 0.001 | 0.076 | 0.003 | 114 | 2.67 |
| 6.6 | 0.002 | 0.046 | 0.005 | 0.002 | 0.001 | 0.000 | 0.022 | 0.001 | 55 | 1.29 |
| 6.8 | 0.000 | 0.004 | 0.000 | 0.000 | 0.000 | 0.000 | 0.002 | 0.000 | 17.4 | 0.406 |
| 10.0 | 0.000 | 0.000 | 0.000 | 0.000 | 0.000 | 0.001 | 0.000 | 0.000 | 22.6 | 1.02 |
| 10.2 | 0.010 | 0.005 | 0.000 | 0.001 | 0.000 | 0.016 | 0.000 | 0.000 | 84.5 | 3.83 |
| 10.4 | 0.061 | 0.034 | 0.002 | 0.004 | 0.003 | 0.101 | 0.002 | 0.000 | 189 | 8.58 |
| 10.6 | 0.097 | 0.055 | 0.004 | 0.006 | 0.004 | 0.162 | 0.002 | 0.000 | 278 | 12.6 |
| 10.8 | 0.092 | 0.057 | 0.005 | 0.006 | 0.004 | 0.158 | 0.002 | 0.000 | 307 | 14 |
| 11.0 | 0.090 | 0.055 | 0.005 | 0.007 | 0.004 | 0.156 | 0.002 | 0.000 | 282 | 12.8 |
| 11.2 | 0.062 | 0.036 | 0.003 | 0.004 | 0.002 | 0.110 | 0.002 | 0.000 | 215 | 9.81 |
| 11.4 | 0.033 | 0.020 | 0.003 | 0.001 | 0.001 | 0.063 | 0.001 | 0.000 | 129 | 5.93 |
| 11.6 | 0.008 | 0.005 | 0.001 | 0.000 | 0.000 | 0.015 | 0.000 | 0.000 | 56.8 | 2.62 |
| 11.8 | 0.000 | 0.000 | 0.000 | 0.000 | 0.000 | 0.001 | 0.000 | 0.000 | 16.5 | 0.764 |
| 17.8 | 0.003 | 0.000 | 0.000 | 0.000 | 0.000 | 0.000 | 0.000 | 0.000 | 40.4 | 0.812 |
| 18.0 | 0.056 | 0.001 | 0.000 | 0.001 | 0.001 | 0.000 | 0.004 | 0.002 | 148 | 2.98 |
| 18.2 | 0.269 | 0.005 | 0.001 | 0.004 | 0.004 | 0.000 | 0.023 | 0.008 | 349 | 7.04 |
| 18.4 | 0.529 | 0.010 | 0.002 | 0.007 | 0.007 | 0.001 | 0.051 | 0.017 | 575 | 11.6 |
| 18.6 | 0.655 | 0.012 | 0.004 | 0.010 | 0.007 | 0.001 | 0.064 | 0.021 | 707 | 14.3 |
| 18.8 | 0.639 | 0.011 | 0.006 | 0.010 | 0.005 | 0.001 | 0.060 | 0.020 | 680 | 13.7 |
| 19.0 | 0.447 | 0.008 | 0.006 | 0.006 | 0.004 | 0.001 | 0.043 | 0.014 | 507 | 10.2 |
| 19.2 | 0.185 | 0.003 | 0.003 | 0.003 | 0.002 | 0.000 | 0.018 | 0.006 | 277 | 5.59 |
| 19.4 | 0.024 | 0.000 | 0.000 | 0.000 | 0.000 | 0.000 | 0.002 | 0.001 | 103 | 2.07 |
| 19.6 | 0.001 | 0.000 | 0.000 | 0.000 | 0.000 | 0.000 | 0.000 | 0.000 | 23.8 | 0.481 |
| 20.4 | 0.001 | 0.000 | 0.000 | 0.000 | 0.000 | 0.000 | 0.000 | 0.000 | 26.2 | 0.888 |
| 20.6 | 0.024 | 0.002 | 0.000 | 0.000 | 0.000 | 0.012 | 0.001 | 0.000 | 92.9 | 3.16 |
| 20.8 | 0.123 | 0.009 | 0.001 | 0.002 | 0.001 | 0.060 | 0.006 | 0.000 | 203 | 6.88 |
| 21.0 | 0.184 | 0.013 | 0.001 | 0.003 | 0.002 | 0.090 | 0.009 | 0.001 | 301 | 10.2 |
| 21.2 | 0.213 | 0.015 | 0.002 | 0.003 | 0.001 | 0.104 | 0.010 | 0.001 | 341 | 11.6 |
| 21.4 | 0.184 | 0.013 | 0.002 | 0.002 | 0.001 | 0.091 | 0.009 | 0.000 | 314 | 10.7 |
| 21.6 | 0.133 | 0.010 | 0.002 | 0.002 | 0.001 | 0.065 | 0.007 | 0.000 | 247 | 8.37 |
| 21.8 | 0.100 | 0.007 | 0.002 | 0.001 | 0.001 | 0.048 | 0.006 | 0.000 | 163 | 5.51 |
| 22.0 | 0.027 | 0.002 | 0.001 | 0.000 | 0.000 | 0.013 | 0.002 | 0.000 | 79.7 | 2.69 |
| 22.2 | 0.002 | 0.000 | 0.000 | 0.000 | 0.000 | 0.001 | 0.000 | 0.000 | 25 | 0.84 |

The peaks at 1.5 keV are below. A peak's place in LAK is the energy that has the same share of the electrons above it.

| Phase | Binding energy (eV) | In LAK (eV) | Height (b/eV per atom) | Made of |
| --- | --- | --- | --- | --- |
| MgSeO3 | 1.2 ± <0.1 | 1.2 | 84.9 | O p 55%, Se p 29%, Se s 10% |
| MgSeO3 | 5.9 ± <0.1 | 5.9 | 211 | Se p 75%, O p 11% |
| MgSeO3 | 10.8 ± 0.1 | 10.9 | 307 | Se s 65%, O s 32% |
| MgSeO3 | 18.7 ± 0.5 | 19.2 | 715 | O s 90% |
| MgSeO3 | 21.2 ± 0.4 | 21.6 | 341 | O s 60%, Se s 36% |

### Cu3Se2, a competing phase

In r²SCAN, on a 9×6×6 mesh, the Fermi level is at 5.0931 eV. The settings and the last cycles are below, and then, as a sample of VASP's projections, those of the highest filled band of spin up at the first k-point. The atoms are 6 Cu, 4 Se, in that order.

```
ENCUT = 500
ISMEAR = 0
SIGMA = 0.1
ISPIN = 2
METAGGA = R2SCAN
LORBIT = 1
RWIGS = 1.32 1.2

       N       E                     dE             d eps       ncg     rms          rms(c)
DAV:  20    -0.124305072255E+03   -0.88136E-04   -0.14197E-04 21368   0.200E-01    0.473E-02
DAV:  21    -0.124305077610E+03   -0.53549E-05   -0.12068E-05 10880   0.776E-02
   1 F= -.12430508E+03 E0= -.12427885E+03  d E =-.524589E-01  mag=     0.4349

band    67 # energy    4.47909255 # occ.  1.00000000
ion      s     py     pz     px    dxy    dyz    dz2    dxz  x2-y2  fy3x2   fxyz   fyz2    fz3   fxz2   fzx2    fx3    tot
    1  0.017  0.000  0.000  0.000  0.000  0.000  0.027  0.000  0.000  0.000  0.000  0.000  0.000  0.000  0.000  0.000  0.044
    2  0.017  0.000  0.000  0.000  0.000  0.000  0.027  0.000  0.000  0.000  0.000  0.000  0.000  0.000  0.000  0.000  0.044
    3  0.004  0.010  0.001  0.010  0.010  0.001  0.087  0.001  0.000  0.000  0.000  0.000  0.000  0.000  0.000  0.000  0.124
    4  0.004  0.010  0.001  0.010  0.010  0.001  0.087  0.001  0.000  0.000  0.000  0.000  0.000  0.000  0.000  0.000  0.124
    5  0.004  0.010  0.001  0.010  0.010  0.001  0.087  0.001  0.000  0.000  0.000  0.000  0.000  0.000  0.000  0.000  0.124
    6  0.004  0.010  0.001  0.010  0.010  0.001  0.087  0.001  0.000  0.000  0.000  0.000  0.000  0.000  0.000  0.000  0.124
    7  0.000  0.022  0.004  0.022  0.002  0.000  0.000  0.000  0.000  0.000  0.000  0.000  0.000  0.000  0.000  0.000  0.050
    8  0.000  0.022  0.004  0.022  0.002  0.000  0.000  0.000  0.000  0.000  0.000  0.000  0.000  0.000  0.000  0.000  0.050
    9  0.000  0.022  0.004  0.022  0.002  0.000  0.000  0.000  0.000  0.000  0.000  0.000  0.000  0.000  0.000  0.000  0.050
   10  0.000  0.022  0.004  0.022  0.002  0.000  0.000  0.000  0.000  0.000  0.000  0.000  0.000  0.000  0.000  0.000  0.050
tot    0.050  0.126  0.020  0.126  0.050  0.003  0.403  0.003  0.000  0.001  0.000  0.000  0.000  0.000  0.001  0.001  0.785
```

In LAK, on a 9×6×6 mesh, the Fermi level is at 5.4663 eV. The settings and the last cycles are below, and then, as a sample of VASP's projections, those of the highest filled band of spin up at the first k-point. The atoms are 6 Cu, 4 Se, in that order.

```
ENCUT = 500
ISMEAR = 0
SIGMA = 0.1
ISPIN = 2
METAGGA = LAK
LORBIT = 1
RWIGS = 1.32 1.2

       N       E                     dE             d eps       ncg     rms          rms(c)
DAV:  22     0.126443534143E+03    0.13709E-04   -0.63623E-05 14904   0.212E-01    0.160E-02
DAV:  23     0.126443530601E+03   -0.35423E-05   -0.10576E-05 10760   0.948E-02
   1 F= 0.12644353E+03 E0= 0.12645870E+03  d E =-.303466E-01  mag=     1.3003

band    67 # energy    4.78814451 # occ.  1.00000000
ion      s     py     pz     px    dxy    dyz    dz2    dxz  x2-y2  fy3x2   fxyz   fyz2    fz3   fxz2   fzx2    fx3    tot
    1  0.014  0.000  0.000  0.000  0.000  0.000  0.022  0.000  0.000  0.000  0.000  0.000  0.000  0.000  0.000  0.000  0.036
    2  0.014  0.000  0.000  0.000  0.000  0.000  0.022  0.000  0.000  0.000  0.000  0.000  0.000  0.000  0.000  0.000  0.036
    3  0.004  0.009  0.001  0.009  0.009  0.001  0.094  0.001  0.000  0.000  0.000  0.000  0.000  0.000  0.000  0.000  0.129
    4  0.004  0.009  0.001  0.009  0.009  0.001  0.094  0.001  0.000  0.000  0.000  0.000  0.000  0.000  0.000  0.000  0.129
    5  0.004  0.009  0.001  0.009  0.009  0.001  0.094  0.001  0.000  0.000  0.000  0.000  0.000  0.000  0.000  0.000  0.129
    6  0.004  0.009  0.001  0.009  0.009  0.001  0.094  0.001  0.000  0.000  0.000  0.000  0.000  0.000  0.000  0.000  0.129
    7  0.000  0.022  0.004  0.022  0.002  0.000  0.000  0.000  0.000  0.000  0.000  0.000  0.000  0.000  0.000  0.000  0.051
    8  0.000  0.022  0.004  0.022  0.002  0.000  0.000  0.000  0.000  0.000  0.000  0.000  0.000  0.000  0.000  0.000  0.051
    9  0.000  0.022  0.004  0.022  0.002  0.000  0.000  0.000  0.000  0.000  0.000  0.000  0.000  0.000  0.000  0.000  0.051
   10  0.000  0.022  0.004  0.022  0.002  0.000  0.000  0.000  0.000  0.000  0.000  0.000  0.000  0.000  0.000  0.000  0.051
tot    0.045  0.127  0.017  0.127  0.045  0.004  0.419  0.004  0.000  0.001  0.000  0.000  0.000  0.000  0.001  0.001  0.792
```

The filled states of r²SCAN, per eV and atom, summed from VASP's projections with a Gaussian of standard deviation 0.15 eV, and the two spectra in barns per eV and atom, are below. Rows with next to no filled states are left out.

| Binding energy (eV) | Cu s | Cu p | Cu d | Cu f | Se s | Se p | Se d | At 1.5 keV | At 6 keV |
| --- | --- | --- | --- | --- | --- | --- | --- | --- | --- |
| -0.4 | 0.000 | 0.000 | 0.004 | 0.000 | 0.000 | 0.002 | 0.000 | 44.9 | 0.65 |
| -0.2 | 0.001 | 0.004 | 0.059 | 0.000 | 0.000 | 0.031 | 0.000 | 139 | 2.01 |
| 0.0 | 0.003 | 0.017 | 0.228 | 0.002 | 0.002 | 0.114 | 0.001 | 261 | 3.76 |
| 0.2 | 0.005 | 0.022 | 0.266 | 0.002 | 0.003 | 0.126 | 0.001 | 326 | 4.69 |
| 0.4 | 0.005 | 0.023 | 0.203 | 0.001 | 0.003 | 0.091 | 0.001 | 336 | 4.79 |
| 0.6 | 0.006 | 0.030 | 0.251 | 0.002 | 0.003 | 0.102 | 0.002 | 363 | 5.03 |
| 0.8 | 0.008 | 0.035 | 0.315 | 0.002 | 0.005 | 0.112 | 0.002 | 423 | 5.64 |
| 1.0 | 0.009 | 0.040 | 0.391 | 0.002 | 0.006 | 0.115 | 0.003 | 506 | 6.42 |
| 1.2 | 0.013 | 0.050 | 0.505 | 0.002 | 0.008 | 0.124 | 0.003 | 609 | 7.24 |
| 1.4 | 0.016 | 0.053 | 0.653 | 0.002 | 0.010 | 0.121 | 0.004 | 740 | 7.95 |
| 1.6 | 0.019 | 0.046 | 0.835 | 0.001 | 0.011 | 0.099 | 0.004 | 944 | 8.65 |
| 1.8 | 0.022 | 0.037 | 1.238 | 0.001 | 0.011 | 0.077 | 0.005 | 1330 | 9.95 |
| 2.0 | 0.022 | 0.031 | 2.231 | 0.001 | 0.012 | 0.059 | 0.007 | 1880 | 11.9 |
| 2.2 | 0.017 | 0.027 | 3.200 | 0.001 | 0.009 | 0.048 | 0.009 | 2300 | 13.3 |
| 2.4 | 0.015 | 0.024 | 3.018 | 0.001 | 0.005 | 0.042 | 0.009 | 2330 | 12.9 |
| 2.6 | 0.016 | 0.020 | 2.337 | 0.001 | 0.003 | 0.033 | 0.010 | 2120 | 11.6 |
| 2.8 | 0.015 | 0.027 | 2.298 | 0.001 | 0.002 | 0.026 | 0.013 | 1990 | 10.7 |
| 3.0 | 0.015 | 0.040 | 2.520 | 0.001 | 0.002 | 0.021 | 0.015 | 1880 | 10.1 |
| 3.2 | 0.015 | 0.034 | 2.104 | 0.001 | 0.002 | 0.015 | 0.012 | 1540 | 8.24 |
| 3.4 | 0.011 | 0.015 | 1.116 | 0.000 | 0.001 | 0.008 | 0.007 | 963 | 5.2 |
| 3.6 | 0.002 | 0.003 | 0.221 | 0.000 | 0.000 | 0.002 | 0.001 | 438 | 2.61 |
| 3.8 | 0.000 | 0.002 | 0.028 | 0.000 | 0.000 | 0.009 | 0.000 | 240 | 2.49 |
| 4.0 | 0.002 | 0.017 | 0.168 | 0.001 | 0.001 | 0.091 | 0.001 | 402 | 5.8 |
| 4.2 | 0.010 | 0.057 | 0.544 | 0.004 | 0.002 | 0.306 | 0.003 | 745 | 11.2 |
| 4.4 | 0.019 | 0.078 | 0.768 | 0.006 | 0.003 | 0.438 | 0.004 | 992 | 15.1 |
| 4.6 | 0.023 | 0.067 | 0.667 | 0.004 | 0.003 | 0.398 | 0.003 | 1010 | 15.8 |
| 4.8 | 0.029 | 0.066 | 0.509 | 0.003 | 0.003 | 0.357 | 0.003 | 868 | 14.4 |
| 5.0 | 0.034 | 0.062 | 0.337 | 0.002 | 0.003 | 0.296 | 0.002 | 671 | 12 |
| 5.2 | 0.035 | 0.045 | 0.182 | 0.001 | 0.003 | 0.203 | 0.001 | 472 | 9.31 |
| 5.4 | 0.033 | 0.026 | 0.089 | 0.001 | 0.004 | 0.122 | 0.001 | 326 | 7.23 |
| 5.6 | 0.044 | 0.019 | 0.070 | 0.001 | 0.006 | 0.106 | 0.001 | 270 | 6.77 |
| 5.8 | 0.064 | 0.020 | 0.071 | 0.001 | 0.007 | 0.124 | 0.001 | 288 | 7.92 |
| 6.0 | 0.094 | 0.023 | 0.069 | 0.001 | 0.008 | 0.155 | 0.001 | 347 | 10.1 |
| 6.2 | 0.148 | 0.029 | 0.082 | 0.002 | 0.009 | 0.212 | 0.002 | 399 | 12 |
| 6.4 | 0.159 | 0.028 | 0.073 | 0.002 | 0.008 | 0.214 | 0.002 | 378 | 11.6 |
| 6.6 | 0.098 | 0.016 | 0.039 | 0.001 | 0.004 | 0.128 | 0.001 | 268 | 8.35 |
| 6.8 | 0.037 | 0.005 | 0.014 | 0.000 | 0.001 | 0.047 | 0.000 | 138 | 4.34 |
| 7.0 | 0.009 | 0.001 | 0.003 | 0.000 | 0.000 | 0.011 | 0.000 | 51.8 | 1.64 |
| 7.2 | 0.001 | 0.000 | 0.000 | 0.000 | 0.000 | 0.001 | 0.000 | 13.9 | 0.443 |
| 13.4 | 0.000 | 0.000 | 0.001 | 0.000 | 0.010 | 0.000 | 0.000 | 76.6 | 4.35 |
| 13.6 | 0.001 | 0.005 | 0.005 | 0.000 | 0.096 | 0.000 | 0.000 | 254 | 14.4 |
| 13.8 | 0.006 | 0.022 | 0.019 | 0.001 | 0.391 | 0.001 | 0.000 | 545 | 31 |
| 14.0 | 0.019 | 0.039 | 0.030 | 0.003 | 0.709 | 0.001 | 0.000 | 768 | 43.8 |
| 14.2 | 0.027 | 0.030 | 0.021 | 0.003 | 0.590 | 0.001 | 0.000 | 741 | 42.3 |
| 14.4 | 0.026 | 0.015 | 0.010 | 0.002 | 0.340 | 0.001 | 0.000 | 539 | 30.9 |
| 14.6 | 0.022 | 0.007 | 0.004 | 0.001 | 0.202 | 0.001 | 0.000 | 338 | 19.5 |
| 14.8 | 0.018 | 0.003 | 0.002 | 0.001 | 0.126 | 0.000 | 0.000 | 202 | 11.7 |
| 15.0 | 0.011 | 0.001 | 0.001 | 0.000 | 0.066 | 0.000 | 0.000 | 110 | 6.37 |
| 15.2 | 0.003 | 0.000 | 0.000 | 0.000 | 0.019 | 0.000 | 0.000 | 47.8 | 2.78 |
| 15.4 | 0.000 | 0.000 | 0.000 | 0.000 | 0.002 | 0.000 | 0.000 | 14.7 | 0.858 |

The peaks at 1.5 keV are below. A peak's place in LAK is the energy that has the same share of the electrons above it.

| Phase | Binding energy (eV) | In LAK (eV) | Height (b/eV per atom) | Made of |
| --- | --- | --- | --- | --- |
| Cu3Se2 | 2.3 ± <0.1 | 2.3 | 2370 | Cu d 96% |
| Cu3Se2 | 4.5 ± 0.1 | 4.6 | 1030 | Cu d 51%, Se p 43% |
| Cu3Se2 | 14.1 ± 0.1 | 14.2 | 787 | Se s 93% |

### CuSe2, a competing phase

In r²SCAN, on a 6×6×6 mesh, the Fermi level is at 5.1143 eV. The settings and the last cycles are below, and then, as a sample of VASP's projections, those of the highest filled band at the first k-point. The atoms are 4 Cu, 8 Se, in that order.

```
ENCUT = 500
ISMEAR = 0
SIGMA = 0.1
METAGGA = R2SCAN
LORBIT = 1
RWIGS = 1.32 1.2

       N       E                     dE             d eps       ncg     rms          rms(c)
DAV:   8    -0.159451816566E+03   -0.84399E-04   -0.57675E-06  2424   0.977E-02    0.846E-04
DAV:   9    -0.159451812659E+03    0.39067E-05   -0.65406E-06  2400   0.542E-02
   1 F= -.15945181E+03 E0= -.15942913E+03  d E =-.453568E-01

band    59 # energy    3.39043337 # occ.  2.00000000
ion      s     py     pz     px    dxy    dyz    dz2    dxz  x2-y2  fy3x2   fxyz   fyz2    fz3   fxz2   fzx2    fx3    tot
    1  0.002  0.000  0.000  0.000  0.077  0.005  0.006  0.077  0.006  0.000  0.000  0.000  0.000  0.000  0.000  0.000  0.173
    2  0.001  0.000  0.000  0.000  0.098  0.038  0.008  0.080  0.009  0.000  0.000  0.000  0.000  0.000  0.000  0.000  0.234
    3  0.002  0.000  0.000  0.000  0.072  0.032  0.009  0.082  0.005  0.000  0.000  0.000  0.000  0.000  0.000  0.000  0.202
    4  0.002  0.000  0.000  0.000  0.101  0.012  0.005  0.071  0.009  0.000  0.000  0.000  0.000  0.000  0.000  0.000  0.200
    5  0.005  0.003  0.004  0.006  0.000  0.000  0.000  0.000  0.000  0.000  0.000  0.000  0.000  0.000  0.000  0.000  0.018
    6  0.002  0.001  0.003  0.004  0.000  0.000  0.000  0.000  0.000  0.000  0.000  0.000  0.000  0.000  0.000  0.000  0.010
    7  0.004  0.002  0.003  0.006  0.000  0.000  0.000  0.000  0.000  0.000  0.000  0.000  0.000  0.000  0.000  0.000  0.014
    8  0.004  0.002  0.004  0.005  0.000  0.000  0.000  0.000  0.000  0.000  0.000  0.000  0.000  0.000  0.000  0.000  0.015
    9  0.005  0.003  0.004  0.006  0.000  0.000  0.000  0.000  0.000  0.000  0.000  0.000  0.000  0.000  0.000  0.000  0.018
   10  0.002  0.001  0.003  0.004  0.000  0.000  0.000  0.000  0.000  0.000  0.000  0.000  0.000  0.000  0.000  0.000  0.010
   11  0.004  0.002  0.003  0.006  0.000  0.000  0.000  0.000  0.000  0.000  0.000  0.000  0.000  0.000  0.000  0.000  0.014
   12  0.004  0.002  0.004  0.005  0.000  0.000  0.000  0.000  0.000  0.000  0.000  0.000  0.000  0.000  0.000  0.000  0.015
tot    0.035  0.015  0.029  0.042  0.348  0.088  0.028  0.311  0.028  0.000  0.000  0.000  0.000  0.000  0.000  0.000  0.923
```

In LAK, on a 6×6×6 mesh, the Fermi level is at 5.4288 eV. The settings and the last cycles are below, and then, as a sample of VASP's projections, those of the highest filled band at the first k-point. The atoms are 4 Cu, 8 Se, in that order.

```
ENCUT = 500
ISMEAR = 0
SIGMA = 0.1
METAGGA = LAK
LORBIT = 1
RWIGS = 1.32 1.2

       N       E                     dE             d eps       ncg     rms          rms(c)
DAV:   9     0.164762021531E+03   -0.69765E-04   -0.26429E-05  2840   0.585E-02    0.145E-03
DAV:  10     0.164762020568E+03   -0.96338E-06   -0.68379E-06  2400   0.674E-02
   1 F= 0.16476202E+03 E0= 0.16478491E+03  d E =-.457774E-01

band    59 # energy    3.75027465 # occ.  2.00000000
ion      s     py     pz     px    dxy    dyz    dz2    dxz  x2-y2  fy3x2   fxyz   fyz2    fz3   fxz2   fzx2    fx3    tot
    1  0.002  0.000  0.000  0.000  0.003  0.043  0.020  0.135  0.000  0.000  0.000  0.000  0.000  0.000  0.000  0.000  0.202
    2  0.002  0.000  0.000  0.000  0.003  0.043  0.020  0.135  0.000  0.000  0.000  0.000  0.000  0.000  0.000  0.000  0.203
    3  0.002  0.000  0.000  0.000  0.003  0.043  0.020  0.135  0.000  0.000  0.000  0.000  0.000  0.000  0.000  0.000  0.203
    4  0.002  0.000  0.000  0.000  0.003  0.043  0.020  0.135  0.000  0.000  0.000  0.000  0.000  0.000  0.000  0.000  0.202
    5  0.004  0.001  0.008  0.002  0.000  0.000  0.000  0.000  0.000  0.000  0.000  0.000  0.000  0.000  0.000  0.000  0.014
    6  0.004  0.001  0.007  0.002  0.000  0.000  0.000  0.000  0.000  0.000  0.000  0.000  0.000  0.000  0.000  0.000  0.014
    7  0.004  0.001  0.007  0.002  0.000  0.000  0.000  0.000  0.000  0.000  0.000  0.000  0.000  0.000  0.000  0.000  0.014
    8  0.004  0.001  0.008  0.002  0.000  0.000  0.000  0.000  0.000  0.000  0.000  0.000  0.000  0.000  0.000  0.000  0.014
    9  0.004  0.001  0.008  0.002  0.000  0.000  0.000  0.000  0.000  0.000  0.000  0.000  0.000  0.000  0.000  0.000  0.014
   10  0.004  0.001  0.007  0.002  0.000  0.000  0.000  0.000  0.000  0.000  0.000  0.000  0.000  0.000  0.000  0.000  0.014
   11  0.004  0.001  0.007  0.002  0.000  0.000  0.000  0.000  0.000  0.000  0.000  0.000  0.000  0.000  0.000  0.000  0.014
   12  0.004  0.001  0.008  0.002  0.000  0.000  0.000  0.000  0.000  0.000  0.000  0.000  0.000  0.000  0.000  0.000  0.014
tot    0.036  0.009  0.060  0.014  0.012  0.171  0.079  0.541  0.000  0.000  0.000  0.000  0.000  0.000  0.000  0.000  0.923
```

The filled states of r²SCAN, per eV and atom, summed from VASP's projections with a Gaussian of standard deviation 0.15 eV, and the two spectra in barns per eV and atom, are below. Rows with next to no filled states are left out.

| Binding energy (eV) | Cu s | Cu p | Cu d | Se s | Se p | Se d | At 1.5 keV | At 6 keV |
| --- | --- | --- | --- | --- | --- | --- | --- | --- |
| -0.4 | 0.000 | 0.000 | 0.002 | 0.000 | 0.002 | 0.000 | 29.8 | 0.55 |
| -0.2 | 0.001 | 0.001 | 0.027 | 0.001 | 0.029 | 0.001 | 97.7 | 1.8 |
| 0.0 | 0.002 | 0.004 | 0.100 | 0.003 | 0.105 | 0.002 | 213 | 3.92 |
| 0.2 | 0.005 | 0.008 | 0.179 | 0.007 | 0.171 | 0.004 | 339 | 6.17 |
| 0.4 | 0.006 | 0.012 | 0.256 | 0.010 | 0.222 | 0.006 | 419 | 7.52 |
| 0.6 | 0.004 | 0.013 | 0.235 | 0.010 | 0.190 | 0.005 | 428 | 7.58 |
| 0.8 | 0.003 | 0.015 | 0.224 | 0.011 | 0.162 | 0.003 | 408 | 7.07 |
| 1.0 | 0.005 | 0.013 | 0.237 | 0.013 | 0.140 | 0.003 | 404 | 6.75 |
| 1.2 | 0.006 | 0.012 | 0.302 | 0.017 | 0.141 | 0.003 | 412 | 6.57 |
| 1.4 | 0.006 | 0.009 | 0.317 | 0.018 | 0.113 | 0.003 | 396 | 6.08 |
| 1.6 | 0.005 | 0.007 | 0.275 | 0.015 | 0.086 | 0.002 | 356 | 5.48 |
| 1.8 | 0.004 | 0.017 | 0.159 | 0.007 | 0.102 | 0.002 | 354 | 5.65 |
| 2.0 | 0.005 | 0.033 | 0.188 | 0.005 | 0.176 | 0.004 | 490 | 7.1 |
| 2.2 | 0.006 | 0.036 | 0.458 | 0.005 | 0.199 | 0.005 | 880 | 9.67 |
| 2.4 | 0.007 | 0.037 | 1.435 | 0.006 | 0.215 | 0.009 | 1550 | 13.1 |
| 2.6 | 0.010 | 0.030 | 3.098 | 0.008 | 0.189 | 0.013 | 2130 | 15.6 |
| 2.8 | 0.010 | 0.023 | 2.800 | 0.007 | 0.170 | 0.012 | 2060 | 15.4 |
| 3.0 | 0.011 | 0.029 | 1.152 | 0.007 | 0.224 | 0.008 | 1480 | 13.2 |
| 3.2 | 0.014 | 0.028 | 0.572 | 0.007 | 0.234 | 0.007 | 998 | 11.7 |
| 3.4 | 0.019 | 0.026 | 0.551 | 0.006 | 0.257 | 0.007 | 831 | 11.5 |
| 3.6 | 0.022 | 0.021 | 0.609 | 0.005 | 0.280 | 0.008 | 821 | 12.1 |
| 3.8 | 0.017 | 0.018 | 0.527 | 0.006 | 0.308 | 0.008 | 822 | 12.9 |
| 4.0 | 0.013 | 0.021 | 0.463 | 0.010 | 0.391 | 0.009 | 781 | 13.2 |
| 4.2 | 0.011 | 0.018 | 0.351 | 0.008 | 0.339 | 0.007 | 660 | 11.9 |
| 4.4 | 0.010 | 0.014 | 0.181 | 0.006 | 0.215 | 0.004 | 505 | 9.76 |
| 4.6 | 0.014 | 0.014 | 0.136 | 0.009 | 0.218 | 0.004 | 404 | 8.55 |
| 4.8 | 0.015 | 0.013 | 0.100 | 0.010 | 0.205 | 0.004 | 351 | 8.05 |
| 5.0 | 0.016 | 0.010 | 0.069 | 0.012 | 0.185 | 0.003 | 317 | 7.78 |
| 5.2 | 0.020 | 0.008 | 0.050 | 0.012 | 0.173 | 0.003 | 311 | 8.04 |
| 5.4 | 0.033 | 0.009 | 0.053 | 0.014 | 0.229 | 0.004 | 326 | 8.72 |
| 5.6 | 0.033 | 0.009 | 0.042 | 0.012 | 0.211 | 0.003 | 341 | 9.3 |
| 5.8 | 0.038 | 0.009 | 0.039 | 0.012 | 0.231 | 0.004 | 365 | 10.1 |
| 6.0 | 0.049 | 0.012 | 0.043 | 0.014 | 0.285 | 0.004 | 395 | 11 |
| 6.2 | 0.048 | 0.013 | 0.034 | 0.012 | 0.278 | 0.004 | 398 | 11.2 |
| 6.4 | 0.048 | 0.015 | 0.027 | 0.008 | 0.286 | 0.003 | 347 | 9.73 |
| 6.6 | 0.029 | 0.009 | 0.014 | 0.004 | 0.176 | 0.002 | 233 | 6.53 |
| 6.8 | 0.006 | 0.002 | 0.003 | 0.001 | 0.034 | 0.000 | 105 | 2.94 |
| 7.0 | 0.000 | 0.000 | 0.000 | 0.000 | 0.002 | 0.000 | 29.2 | 0.817 |
| 11.8 | 0.000 | 0.000 | 0.000 | 0.008 | 0.000 | 0.000 | 38 | 2.2 |
| 12.0 | 0.001 | 0.001 | 0.000 | 0.050 | 0.001 | 0.000 | 130 | 7.52 |
| 12.2 | 0.003 | 0.003 | 0.002 | 0.157 | 0.004 | 0.001 | 349 | 20.2 |
| 12.4 | 0.009 | 0.009 | 0.008 | 0.492 | 0.012 | 0.002 | 682 | 39.4 |
| 12.6 | 0.018 | 0.016 | 0.016 | 0.932 | 0.025 | 0.003 | 866 | 50 |
| 12.8 | 0.011 | 0.009 | 0.009 | 0.516 | 0.014 | 0.002 | 660 | 38.1 |
| 13.0 | 0.002 | 0.001 | 0.001 | 0.064 | 0.002 | 0.000 | 291 | 16.8 |
| 13.2 | 0.000 | 0.000 | 0.000 | 0.002 | 0.000 | 0.000 | 72.5 | 4.18 |
| 14.8 | 0.000 | 0.000 | 0.000 | 0.017 | 0.001 | 0.000 | 124 | 7.16 |
| 15.0 | 0.001 | 0.002 | 0.003 | 0.195 | 0.009 | 0.001 | 343 | 19.7 |
| 15.2 | 0.002 | 0.006 | 0.006 | 0.541 | 0.024 | 0.003 | 576 | 33.2 |
| 15.4 | 0.004 | 0.007 | 0.004 | 0.548 | 0.023 | 0.003 | 630 | 36.4 |
| 15.6 | 0.005 | 0.005 | 0.001 | 0.343 | 0.013 | 0.002 | 501 | 29 |
| 15.8 | 0.005 | 0.002 | 0.000 | 0.212 | 0.008 | 0.001 | 335 | 19.4 |
| 16.0 | 0.005 | 0.001 | 0.000 | 0.140 | 0.004 | 0.001 | 214 | 12.4 |
| 16.2 | 0.004 | 0.001 | 0.000 | 0.090 | 0.002 | 0.000 | 130 | 7.59 |
| 16.4 | 0.002 | 0.000 | 0.000 | 0.039 | 0.001 | 0.000 | 67.3 | 3.93 |
| 16.6 | 0.000 | 0.000 | 0.000 | 0.007 | 0.000 | 0.000 | 25.9 | 1.51 |

The peaks at 1.5 keV are below. A peak's place in LAK is the energy that has the same share of the electrons above it.

| Phase | Binding energy (eV) | In LAK (eV) | Height (b/eV per atom) | Made of |
| --- | --- | --- | --- | --- |
| CuSe2 | 2.7 ± <0.1 | 2.7 | 2190 | Cu d 88%, Se p 10% |
| CuSe2 | 12.6 ± <0.1 | 12.6 | 866 | Se s 95% |
| CuSe2 | 15.3 ± <0.1 | 15.3 | 632 | Se s 95% |

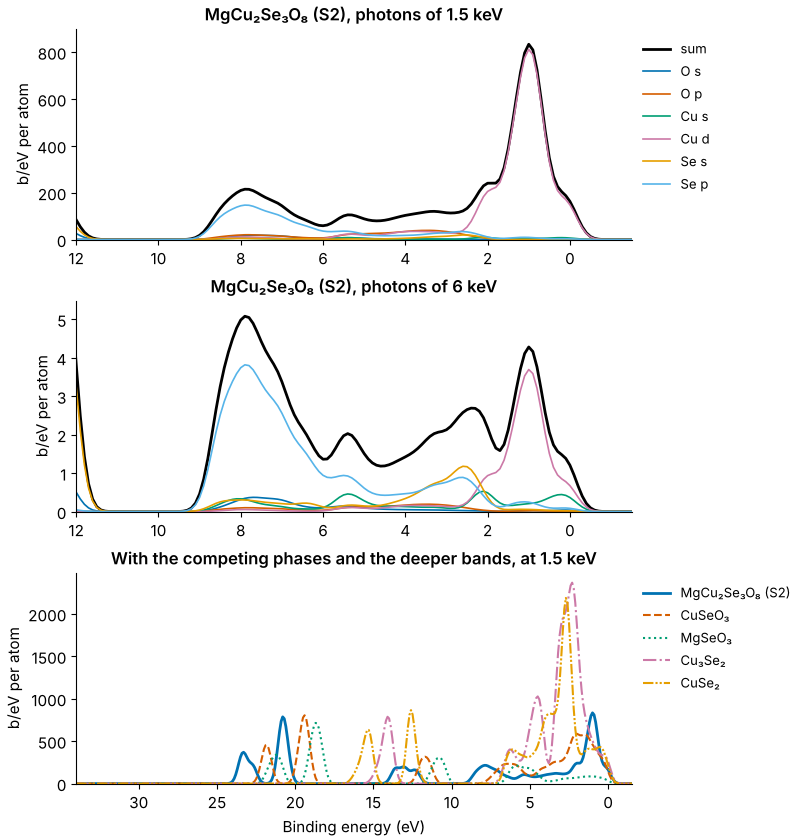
The valence photoemission of MgCu2Se3O8 (S2) in r²SCAN without spin–orbit coupling, by orbital at two photon energies, and beside its competing phases. Each crystal's energies are counted from its own valence top, or Fermi level if it has no gap, and lines are drawn 0.6 eV wide. The first two panels are scaled to the upper band, so a deeper peak may run off them.

### Wall times

Each is the whole time from the start to the converged result. Like runs can differ several times over from one machine to another.

```
VASP, r²SCAN, valence states, MgCu2Se3O8 (S2), 56 atoms, 500 eV, 4×3×3 k-points: 21.8 min on 16 virtual CPU cores (AMD EPYC)
VASP, LAK, valence states, MgCu2Se3O8 (S2), 56 atoms, 500 eV, 4×3×3 k-points: 33.2 min on 16 virtual CPU cores (AMD EPYC)
VASP, r²SCAN, valence states, CuSeO3, 40 atoms, 500 eV, 5×4×3 k-points: 15.8 min on 16 virtual CPU cores (AMD EPYC)
VASP, LAK, valence states, CuSeO3, 40 atoms, 500 eV, 5×4×3 k-points: 17.4 min on 16 virtual CPU cores (AMD EPYC)
VASP, r²SCAN, valence states, MgSeO3, 80 atoms, 500 eV, 4×4×2 k-points: 31.1 min on 16 virtual CPU cores (AMD EPYC)
VASP, LAK, valence states, MgSeO3, 80 atoms, 500 eV, 4×4×2 k-points: 23.8 min on 16 virtual CPU cores (AMD EPYC)
VASP, r²SCAN, valence states, Cu3Se2, 10 atoms, 500 eV, 9×6×6 k-points: 5.4 min on 16 virtual CPU cores (AMD EPYC)
VASP, LAK, valence states, Cu3Se2, 10 atoms, 500 eV, 9×6×6 k-points: 4.7 min on 16 virtual CPU cores (AMD EPYC)
VASP, r²SCAN, valence states, CuSe2, 12 atoms, 500 eV, 6×6×6 k-points: 1.2 min on 16 virtual CPU cores (AMD EPYC)
VASP, LAK, valence states, CuSe2, 12 atoms, 500 eV, 6×6×6 k-points: 1.5 min on 16 virtual CPU cores (AMD EPYC)
```

## X-ray absorption at the K edges of MgCu2Se3O8, polymorph S2

At a K edge an X-ray lifts a 1s electron into the empty states that have p character at the same atom. The edge's place follows the atom's charge, and its shape the neighbours' arrangement, so it is a fingerprint of the site that needs no long-range order. An electron-loss spectrum at small angles has the same shape.

The hole pulls those states down, so it is put in. For each absorbing site a supercell is converged in r²SCAN at a cutoff of 450 eV, with the atoms held and one electron taken from that atom's 1s shell. With that density held, many more bands are found on a mesh at least as fine, and VASP sums the dipole transitions into the imaginary permittivity ε₂. It prints that multiplied by the factor CH_AMPLIFICATION, and the cross-section is σ = ωε₂V/c, with V the supercell's volume.

A transition's energy is the cost of making the hole, plus the empty level's own energy, which in a metal is counted from the Fermi level. That holds a constant of the absorber's PAW file, so only differences between crystals have meaning. The absorbing atom can have a fuller PAW file than the others, with its hole or without, so one supercell's energy and count of electrons can differ from one absorbing element to the next. The holes are made on sites that are picked to differ in the ground state's core levels and in neighbours, and each stands for the sites that are most like it in both. Quadrupole transitions, spin–orbit coupling, vibrations, multiplets and the hole's lifetime are left out.

Polymorph S2 has the space group P-1 and 56 atoms in its cell. Taken as metals: Cu3Se2, CuSe2.

Spins in CuSeO3 are parallel (ferromagnetic), as relaxed, which need not be the lowest order; in Cu3Se2 are parallel (ferromagnetic), as relaxed, which need not be the lowest order, though one or more runs here ended with 0 μB in the cell, where the relaxation had 0.5. No phase here has a Hubbard U.

For reference, CuSeO3, MgSeO3, Cu3Se2 and CuSe2 are relaxed in the same way and put through the same calculation. They made up the lowest mixture of competing phases at 0 K in the learned potential of the structure search. DFT may favour another mixture, so a sample that split could hold other phases, with other spectra.

### MgCu2Se3O8, polymorph S2

Within 0.02 Å its space group is P-1, and its cell of 56 atoms has these vectors in Å, which fix x, y and z: a₁ = (6.8035, 0.0223, 0.0442); a₂ = (-0.5698, 9.2228, -0.0217); a₃ = (-0.0907, -0.5717, 12.0102). Each atom's number in VASP's tables for this cell (a supercell has its own), its site and its fractional coordinates are:

(This output is printed above, under “Field gradients at the nuclei of MgCu2Se3O8, polymorph S2”.)

(This table is printed above, under “NMR shieldings of MgCu2Se3O8, polymorph S2”.)

Its holes are made in a supercell of 112 atoms, in which a hole's images lie at least 11.2 Å away. The electron leaves the cell, whose charge a uniform background cancels.

With this electronic permittivity, from r²SCAN for independent particles, the images' energy is 0.403 eV.

(This output is printed above, under “Core-level photoemission of MgCu2Se3O8, polymorph S2”.)

A hole in O2's 1s shell, on a 2×2×2 mesh. The settings with the hole are below, and then the last cycles without it and with it.

(This output is printed above, under “Core-level photoemission of MgCu2Se3O8, polymorph S2”.)

The transitions use 1260 bands on a 3×3×2 mesh, and are amplified 10000 times. These are VASP's rows round the strongest, with the energy in eV on its own scale and ε₂ along xx, yy and zz, cut of the off-diagonal columns, which aren't used:

```
    519.353751319582      0.027506886395      0.001173339278      0.000845242623
    519.375245071244      0.192735401757      0.008227551838      0.005922523520
    519.396738822907      0.934714861386      0.039931281423      0.028722703088
    519.418232574570      3.137582013838      0.134137923672      0.096413428020
    519.439726326232      7.289686844709      0.311877916379      0.223997372829
    519.461220077895     11.722464922430      0.501892007362      0.360196832933
    519.482713829558     13.047359406022      0.559017447254      0.400890452819
    519.504207581220     10.051159564231      0.430948759365      0.308813747203
    519.525701332883      5.359135743241      0.229935399289      0.164644725117
    519.547195084545      1.977664292442      0.084910174802      0.060753808217
    519.568688836208      0.505106341989      0.021701020831      0.015515541460
    519.590182587871      0.089284855903      0.003838478286      0.002742334805
    519.611676339533      0.010922673633      0.000469880757      0.000335448344
```

In the strongest row the mean of xx, yy and zz is 4.67, so before any further broadening σ = 519.5 eV × (4.67/10000) × 1507 Å³/(ħc = 1973.3 eV Å) = 18.5 Mb, as 1 Å² is 100 Mb. The table's scale differs from the bands' by a constant, and on theirs that row is at 4.78 eV.

With the PAW file's arbitrary constant, the hole changes the energy by (-1178.943) − (-1049.764) = -129.180 eV, and the lowest empty level is at 4.770 eV. So on the scale with that constant, which isn't the photon's energy, the transitions begin at -124.410 eV. This site stands for O1, O2.

A hole in O3's 1s shell, on a 2×2×2 mesh. The settings with the hole are below, and then the last cycles without it and with it.

(This output is printed above, under “Core-level photoemission of MgCu2Se3O8, polymorph S2”.)

The transitions use 1260 bands on a 3×3×2 mesh, and are amplified 10000 times. These are VASP's rows round the strongest, with the energy in eV on its own scale and ε₂ along xx, yy and zz, cut of the off-diagonal columns, which aren't used:

```
    519.585033886746      0.015700190213      0.008937210473      0.011594322524
    519.606616218480      0.108933257578      0.062015791525      0.080444252984
    519.628198550214      0.522025952331      0.297221411869      0.385501245721
    519.649780881949      1.727695998334      0.983791047644      1.275865314621
    519.671363213683      3.948689768679      2.248729938830      2.916074016478
    519.692945545417      6.231828158247      3.549356127423      4.602277499278
    519.714527877152      6.790796873120      3.868170429260      5.015257442300
    519.736110208886      5.108987395208      2.910524364325      3.773335577507
    519.757692540620      2.653529374658      1.511863256282      1.959905678183
    519.779274872355      0.951380896283      0.542120420532      0.702730127876
    519.800857204089      0.235447110806      0.134180011577      0.173921092844
    519.822439535823      0.040216870090      0.022922190276      0.029709371384
    519.844021867558      0.004740971982      0.002702519056      0.003502516336
```

In the strongest row the mean of xx, yy and zz is 5.22, so before any further broadening σ = 519.7 eV × (5.22/10000) × 1507 Å³/(ħc = 1973.3 eV Å) = 20.7 Mb, as 1 Å² is 100 Mb. The table's scale differs from the bands' by a constant, and on theirs that row is at 5.01 eV.

With the PAW file's arbitrary constant, the hole changes the energy by (-1179.167) − (-1049.773) = -129.393 eV, and the lowest empty level is at 4.397 eV. So on the scale with that constant, which isn't the photon's energy, the transitions begin at -124.996 eV. This site stands for O3, O5, O7, O8, O9, O10.

A hole in O6's 1s shell, on a 2×2×2 mesh. The settings with the hole are below, and then the last cycles without it and with it.

(This output is printed above, under “Core-level photoemission of MgCu2Se3O8, polymorph S2”.)

The transitions use 1260 bands on a 3×3×2 mesh, and are amplified 10000 times. These are VASP's rows round the strongest, with the energy in eV on its own scale and ε₂ along xx, yy and zz, cut of the off-diagonal columns, which aren't used:

```
    518.906409390191      0.022726502642      0.009558081852      0.000383044692
    518.927954608327      0.151909435542      0.063900651661      0.002559681699
    518.949499826462      0.702374684407      0.295509034793      0.011832221485
    518.971045044597      2.246293136009      0.945253615518      0.037833129565
    518.992590262733      4.968831545103      2.091291141782      0.083672133388
    519.014135480868      7.601597326004      3.199936812320      0.127986602377
    519.035680699003      8.042422104942      3.386082030422      0.135391630329
    519.057225917139      5.883905420581      2.477695285133      0.099043940466
    519.078771135274      2.976487128976      1.253588981544      0.050099697539
    519.100316353409      1.041027932291      0.438510187835      0.017521588103
    519.121861571545      0.251709585358      0.106042584136      0.004236443236
    519.143406789680      0.042070145664      0.017726166773      0.000708069921
    519.164952007816      0.004860069690      0.002048050052      0.000081800204
```

In the strongest row the mean of xx, yy and zz is 3.85, so before any further broadening σ = 519.0 eV × (3.85/10000) × 1507 Å³/(ħc = 1973.3 eV Å) = 15.3 Mb, as 1 Å² is 100 Mb. The table's scale differs from the bands' by a constant, and on theirs that row is at 4.33 eV.

With the PAW file's arbitrary constant, the hole changes the energy by (-1178.591) − (-1049.759) = -128.832 eV, and the lowest empty level is at 4.319 eV. So on the scale with that constant, which isn't the photon's energy, the transitions begin at -124.512 eV. This site stands for O4, O6, O11, O12, O13, O14.

A hole in O16's 1s shell, on a 2×2×2 mesh. The settings with the hole are below, and then the last cycles without it and with it.

(This output is printed above, under “Core-level photoemission of MgCu2Se3O8, polymorph S2”.)

The transitions use 1260 bands on a 3×3×2 mesh, and are amplified 10000 times. These are VASP's rows round the strongest, with the energy in eV on its own scale and ε₂ along xx, yy and zz, cut of the off-diagonal columns, which aren't used:

```
    519.350249296336      0.000119529872      0.000102017964      0.054571467247
    519.371667877850      0.000769610020      0.000656881011      0.351173065485
    519.393086459365      0.003436125925      0.002932807590      1.566983193829
    519.414505040879      0.010638415563      0.009079729707      4.848428892287
    519.435923622394      0.022840178476      0.019492170835     10.402483679781
    519.457342203908      0.034004902185      0.029016875361     15.476683644616
    519.478760785423      0.035108118745      0.029953609067     15.967204198932
    519.500179366937      0.025136321196      0.021441757449     11.423388120365
    519.521597948452      0.012480378618      0.010643601682      5.667358834324
    519.543016529966      0.004297234354      0.003663851103      1.949802012487
    519.564435111481      0.001026097137      0.000874604219      0.465187748638
    519.585853692995      0.000169913760      0.000144781495      0.076965749856
    519.607272274510      0.000019512427      0.000016620537      0.008830826201
```

In the strongest row the mean of xx, yy and zz is 5.34, so before any further broadening σ = 519.5 eV × (5.34/10000) × 1507 Å³/(ħc = 1973.3 eV Å) = 21.2 Mb, as 1 Å² is 100 Mb. The table's scale differs from the bands' by a constant, and on theirs that row is at 4.77 eV.

With the PAW file's arbitrary constant, the hole changes the energy by (-1178.764) − (-1049.761) = -129.002 eV, and the lowest empty level is at 4.026 eV. So on the scale with that constant, which isn't the photon's energy, the transitions begin at -124.976 eV. This site stands for O15, O16.

A hole in Mg2's 1s shell, on a 2×2×2 mesh. The settings with the hole are below, and then the last cycles without it and with it.

```
ENCUT = 450
LREAL = Auto
NBANDS = 381
ISMEAR = 0
SIGMA = 0.03
NELECT = 728.0
METAGGA = R2SCAN
ICORELEVEL = 2
CLNT = 2
CLN = 1
CLL = 0
CLZ = 1

       N       E                     dE             d eps       ncg     rms          rms(c)
DAV:   9    -0.106388799579E+04    0.43156E-05   -0.11968E-03  5115   0.288E-01    0.497E-02
DAV:  10    -0.106388801943E+04   -0.23641E-04   -0.38890E-04  5010   0.139E-01
   1 F= -.10638880E+04 E0= -.10638880E+04  d E =-.772967E-22
the core state eigenenergies are
  65-  1s  -1272.5652

       N       E                     dE             d eps       ncg     rms          rms(c)
DAV:  13    -0.139759524765E+04    0.26741E-03   -0.18016E-03  8910   0.141E-01    0.652E-02
DAV:  14    -0.139759517654E+04    0.71107E-04   -0.43555E-04  5295   0.859E-02
   1 F= -.13975952E+04 E0= -.13975952E+04  d E =-.291609E-27
```

The transitions use 1260 bands on a 3×3×2 mesh, and are amplified 60000 times. These are VASP's rows round the strongest, with the energy in eV on its own scale and ε₂ along xx, yy and zz, cut of the off-diagonal columns, which aren't used:

```
   1283.738444285131      0.004027841378      0.016255920136      0.128074280963
   1283.771100385569      0.011953241874      0.058277338913      0.416016106899
   1283.803756486007      0.027173412773      0.151372778482      0.841531445553
   1283.836412586445      0.047583576273      0.288888778886      1.276641572485
   1283.869068686884      0.051342506792      0.408180689892      1.504746489333
   1283.901724787322      0.039905493950      0.522186555361      1.668782659700
   1283.934380887760      0.050377496968      0.623012916962      1.782165326271
   1283.967036988199      0.080502084716      0.650780973049      1.609136722380
   1283.999693088637      0.080717801789      0.634758021375      1.436466249854
   1284.032349189075      0.052733721096      0.593364147873      1.276188619444
   1284.065005289513      0.037982418887      0.511249832448      0.983222045242
   1284.097661389951      0.030002236184      0.357379726298      0.639585865612
   1284.130317490390      0.031853105874      0.206085856120      0.346391277254
```

In the strongest row the mean of xx, yy and zz is 0.819, so before any further broadening σ = 1283.9 eV × (0.819/60000) × 1507 Å³/(ħc = 1973.3 eV Å) = 1.34 Mb, as 1 Å² is 100 Mb. The table's scale differs from the bands' by a constant, and on theirs that row is at 11.30 eV.

With the PAW file's arbitrary constant, the hole changes the energy by (-1397.595) − (-1063.888) = -333.707 eV, and the lowest empty level is at 5.381 eV. So on the scale with that constant, which isn't the photon's energy, the transitions begin at -328.326 eV. This site stands for Mg1, Mg2.

A hole in Mg3's 1s shell, on a 2×2×2 mesh. The settings with the hole are below, and then the last cycles without it and with it.

```
ENCUT = 450
LREAL = Auto
NBANDS = 381
ISMEAR = 0
SIGMA = 0.03
NELECT = 728.0
METAGGA = R2SCAN
ICORELEVEL = 2
CLNT = 2
CLN = 1
CLL = 0
CLZ = 1

       N       E                     dE             d eps       ncg     rms          rms(c)
DAV:   9    -0.106387832433E+04   -0.90168E-04   -0.11486E-03  5715   0.207E-01    0.528E-02
DAV:  10    -0.106387834013E+04   -0.15804E-04   -0.33289E-04  4530   0.136E-01
   1 F= -.10638783E+04 E0= -.10638783E+04  d E =-.201799E-21
the core state eigenenergies are
  65-  1s  -1272.1818

       N       E                     dE             d eps       ncg     rms          rms(c)
DAV:  14    -0.139798899362E+04    0.23493E-03   -0.97277E-04  7950   0.135E-01    0.467E-02
DAV:  15    -0.139798894128E+04    0.52340E-04   -0.12383E-04  4200   0.350E-02
   1 F= -.13979889E+04 E0= -.13979889E+04  d E =-.354008E-33
```

The transitions use 1260 bands on a 3×3×2 mesh, and are amplified 60000 times. These are VASP's rows round the strongest, with the energy in eV on its own scale and ε₂ along xx, yy and zz, cut of the off-diagonal columns, which aren't used:

```
   1283.982780250966      0.068804049646      0.144640924638      0.061218091476
   1284.015393952972      0.043838050371      0.134814804926      0.039949444085
   1284.048007654977      0.022278951800      0.131709790756      0.041667920036
   1284.080621356982      0.018264749273      0.226317486264      0.151025176439
   1284.113235058988      0.043364671972      0.499698209796      0.520025163379
   1284.145848760993      0.091209030353      0.921670889437      1.181720088255
   1284.178462462998      0.116529463177      1.314384164295      1.704393515022
   1284.211076165004      0.091165875609      1.247520102327      1.547466230107
   1284.243689867009      0.046546286940      0.713530463282      0.891484425551
   1284.276303569014      0.014953623289      0.231829605761      0.310764692313
   1284.308917271019      0.002955183123      0.040726002065      0.059809620876
   1284.341530973025      0.005134452362      0.014626198969      0.015458499631
   1284.374144675030      0.034000157279      0.088102205283      0.052324972366
```

In the strongest row the mean of xx, yy and zz is 1.05, so before any further broadening σ = 1284.2 eV × (1.05/60000) × 1507 Å³/(ħc = 1973.3 eV Å) = 1.71 Mb, as 1 Å² is 100 Mb. The table's scale differs from the bands' by a constant, and on theirs that row is at 11.54 eV.

With the PAW file's arbitrary constant, the hole changes the energy by (-1397.989) − (-1063.878) = -334.111 eV, and the lowest empty level is at 5.467 eV. So on the scale with that constant, which isn't the photon's energy, the transitions begin at -328.643 eV. This site stands for Mg3, Mg4.

A hole in Cu1's 1s shell, on a 2×2×2 mesh. The settings with the hole are below, and then the last cycles without it and with it.

```
ENCUT = 450
LREAL = Auto
NBANDS = 381
ISMEAR = 0
SIGMA = 0.03
NELECT = 728.0
METAGGA = R2SCAN
ICORELEVEL = 2
CLNT = 3
CLN = 1
CLL = 0
CLZ = 1

       N       E                     dE             d eps       ncg     rms          rms(c)
DAV:   9    -0.104976474524E+04   -0.13398E-04   -0.11357E-03  5340   0.283E-01    0.534E-02
DAV:  10    -0.104976479533E+04   -0.50097E-04   -0.55830E-04  5970   0.138E-01
   1 F= -.10497648E+04 E0= -.10497648E+04  d E =-.114957E-88
the core state eigenenergies are
  73-  1s  -8905.6608  2s  -1075.8618  2p   -931.5302

       N       E                     dE             d eps       ncg     rms          rms(c)
DAV:  12    -0.151453791123E+04    0.43143E-03   -0.23154E-03 10815   0.237E-01    0.771E-02
DAV:  13    -0.151453789168E+04    0.19551E-04   -0.88648E-04  7380   0.131E-01
   1 F= -.15145379E+04 E0= -.15145379E+04  d E =-.179609E-66
```

The transitions use 1260 bands on a 3×3×2 mesh, and are amplified 3e+06 times. These are VASP's rows round the strongest, with the energy in eV on its own scale and ε₂ along xx, yy and zz, cut of the off-diagonal columns, which aren't used:

```
   8855.961182263920      0.000002286518      0.000009659051      0.000202077667
   8855.988538521517      0.000039339141      0.000163316651      0.003388761153
   8856.015894779111      0.000395745705      0.001589102433      0.032371736333
   8856.043251036706      0.002383971477      0.009083674834      0.178368456248
   8856.070607294303      0.008930164685      0.031443347859      0.577511421275
   8856.097963551898      0.022014786062      0.068494907322      1.128385901074
   8856.125319809495      0.042052180512      0.098481846328      1.375598629476
   8856.152676067089      0.094417062509      0.106712499536      1.085180380836
   8856.180032324684      0.260251258648      0.130200803072      0.594477773872
   8856.207388582281      0.554177433968      0.203316028289      0.293354907263
   8856.234744839876      0.772206302985      0.262068109131      0.192435484095
   8856.262101097471      0.806477397741      0.252222381563      0.158094609901
   8856.289457355067      0.847123006385      0.234038647759      0.162911077295
```

In the strongest row the mean of xx, yy and zz is 0.505, so before any further broadening σ = 8856.1 eV × (0.505/3e+06) × 1507 Å³/(ħc = 1973.3 eV Å) = 0.114 Mb, as 1 Å² is 100 Mb. The table's scale differs from the bands' by a constant, and on theirs that row is at 5.40 eV.

With the PAW file's arbitrary constant, the hole changes the energy by (-1514.538) − (-1049.765) = -464.773 eV, and the lowest empty level is at 5.010 eV. So on the scale with that constant, which isn't the photon's energy, the transitions begin at -459.764 eV. This site stands for Cu1.

A hole in Cu2's 1s shell, on a 2×2×2 mesh. The settings with the hole are below, and then the last cycles without it and with it.

```
ENCUT = 450
LREAL = Auto
NBANDS = 381
ISMEAR = 0
SIGMA = 0.03
NELECT = 728.0
METAGGA = R2SCAN
ICORELEVEL = 2
CLNT = 3
CLN = 1
CLL = 0
CLZ = 1

       N       E                     dE             d eps       ncg     rms          rms(c)
DAV:   9    -0.104976158792E+04   -0.24024E-04   -0.11202E-03  5745   0.265E-01    0.506E-02
DAV:  10    -0.104976163199E+04   -0.44074E-04   -0.45877E-04  5295   0.156E-01
   1 F= -.10497616E+04 E0= -.10497616E+04  d E =-.167261E-87
the core state eigenenergies are
  73-  1s  -8905.3461  2s  -1075.4819  2p   -931.1556

       N       E                     dE             d eps       ncg     rms          rms(c)
DAV:  13    -0.151482467828E+04    0.12508E-03   -0.58072E-04  6645   0.175E-01    0.518E-02
DAV:  14    -0.151482465536E+04    0.22917E-04   -0.55512E-04  6240   0.117E-01
   1 F= -.15148247E+04 E0= -.15148247E+04  d E =-.216594E-69
```

The transitions use 1260 bands on a 3×3×2 mesh, and are amplified 3e+06 times. These are VASP's rows round the strongest, with the energy in eV on its own scale and ε₂ along xx, yy and zz, cut of the off-diagonal columns, which aren't used:

```
   8864.412001923320      0.148650666076      0.094422734617      0.154887699844
   8864.439353949343      0.165338756752      0.108013537228      0.187878334941
   8864.466705975366      0.200551391756      0.103814832893      0.257250762106
   8864.494058001390      0.247515452403      0.088755303495      0.337734167603
   8864.521410027413      0.304916849643      0.092941204917      0.445639035408
   8864.548762053437      0.363814274834      0.122369332993      0.613333429167
   8864.576114079460      0.381935204245      0.143201309903      0.729682797081
   8864.603466105484      0.324636766813      0.127117093648      0.647742835256
   8864.630818131507      0.230291965989      0.093079846903      0.468797865502
   8864.658170157531      0.163276735349      0.073160679540      0.388224828244
   8864.685522183554      0.136524018547      0.073025810580      0.414759559874
   8864.712874209577      0.136989486976      0.082009710911      0.459460076359
   8864.740226235601      0.154082304106      0.091266623278      0.463495011473
```

In the strongest row the mean of xx, yy and zz is 0.418, so before any further broadening σ = 8864.6 eV × (0.418/3e+06) × 1507 Å³/(ħc = 1973.3 eV Å) = 0.0944 Mb, as 1 Å² is 100 Mb. The table's scale differs from the bands' by a constant, and on theirs that row is at 13.85 eV.

With the PAW file's arbitrary constant, the hole changes the energy by (-1514.825) − (-1049.762) = -465.063 eV, and the lowest empty level is at 5.045 eV. So on the scale with that constant, which isn't the photon's energy, the transitions begin at -460.019 eV. This site stands for Cu2.

A hole in Cu3's 1s shell, on a 2×2×2 mesh. The settings with the hole are below, and then the last cycles without it and with it.

```
ENCUT = 450
LREAL = Auto
NBANDS = 381
ISMEAR = 0
SIGMA = 0.03
NELECT = 728.0
METAGGA = R2SCAN
ICORELEVEL = 2
CLNT = 3
CLN = 1
CLL = 0
CLZ = 1

       N       E                     dE             d eps       ncg     rms          rms(c)
DAV:   9    -0.104976404268E+04    0.82997E-05   -0.12158E-03  6030   0.301E-01    0.527E-02
DAV:  10    -0.104976408146E+04   -0.38784E-04   -0.47290E-04  5445   0.163E-01
   1 F= -.10497641E+04 E0= -.10497641E+04  d E =-.617977E-83
the core state eigenenergies are
  73-  1s  -8905.2776  2s  -1075.4293  2p   -931.1018

       N       E                     dE             d eps       ncg     rms          rms(c)
DAV:  12    -0.151477080630E+04    0.14258E-03   -0.22460E-03 10815   0.188E-01    0.103E-01
DAV:  13    -0.151477073232E+04    0.73977E-04   -0.62813E-04  6210   0.180E-01
   1 F= -.15147707E+04 E0= -.15147707E+04  d E =-.375794E-70
```

The transitions use 1260 bands on a 3×3×2 mesh, and are amplified 3e+06 times. These are VASP's rows round the strongest, with the energy in eV on its own scale and ε₂ along xx, yy and zz, cut of the off-diagonal columns, which aren't used:

```
   8861.711011863139      0.055336202830      0.023844581071      0.008401203310
   8861.738367438698      0.057650557204      0.025621347286      0.008978277573
   8861.765723014259      0.138344761667      0.069439855656      0.022043237489
   8861.793078589819      0.352444642080      0.181432393381      0.058090951179
   8861.820434165380      0.645654027333      0.329891195728      0.110168768194
   8861.847789740939      0.864856662223      0.438909763488      0.153757861729
   8861.875145316499      0.875253730853      0.446656565001      0.162751088698
   8861.902500892060      0.642194967650      0.334288060693      0.124873655384
   8861.929856467619      0.321514430529      0.176052910091      0.066400884844
   8861.957212043180      0.119283554805      0.084285615574      0.031076299486
   8861.984567618740      0.066889166460      0.080867393703      0.029591240574
   8862.011923194299      0.075845371903      0.100256412202      0.038304887533
   8862.039278769860      0.081697858207      0.090293171586      0.035611515016
```

In the strongest row the mean of xx, yy and zz is 0.495, so before any further broadening σ = 8861.9 eV × (0.495/3e+06) × 1507 Å³/(ħc = 1973.3 eV Å) = 0.112 Mb, as 1 Å² is 100 Mb. The table's scale differs from the bands' by a constant, and on theirs that row is at 11.15 eV.

With the PAW file's arbitrary constant, the hole changes the energy by (-1514.771) − (-1049.764) = -465.007 eV, and the lowest empty level is at 4.885 eV. So on the scale with that constant, which isn't the photon's energy, the transitions begin at -460.122 eV. This site stands for Cu3.

A hole in Cu4's 1s shell, on a 2×2×2 mesh. The settings with the hole are below, and then the last cycles without it and with it.

```
ENCUT = 450
LREAL = Auto
NBANDS = 381
ISMEAR = 0
SIGMA = 0.03
NELECT = 728.0
METAGGA = R2SCAN
ICORELEVEL = 2
CLNT = 3
CLN = 1
CLL = 0
CLZ = 1

       N       E                     dE             d eps       ncg     rms          rms(c)
DAV:   9    -0.104975710309E+04   -0.89543E-05   -0.12520E-03  5595   0.281E-01    0.510E-02
DAV:  10    -0.104975715060E+04   -0.47511E-04   -0.47294E-04  5610   0.140E-01
   1 F= -.10497572E+04 E0= -.10497572E+04  d E =-.287394E-86
the core state eigenenergies are
  73-  1s  -8905.1957  2s  -1075.2882  2p   -930.9659

       N       E                     dE             d eps       ncg     rms          rms(c)
DAV:  12    -0.151479742120E+04    0.20919E-03   -0.29876E-03 10935   0.222E-01    0.981E-02
DAV:  13    -0.151479737435E+04    0.46857E-04   -0.64339E-04  6195   0.166E-01
   1 F= -.15147974E+04 E0= -.15147974E+04  d E =-.284488E-77
```

The transitions use 1260 bands on a 3×3×2 mesh, and are amplified 3e+06 times. These are VASP's rows round the strongest, with the energy in eV on its own scale and ε₂ along xx, yy and zz, cut of the off-diagonal columns, which aren't used:

```
   8861.993964871752      0.183467933709      0.037364300840      1.091592868669
   8862.021322403985      0.118771401914      0.027232363891      0.644705338362
   8862.048679936217      0.112129036198      0.027943482041      0.400799991158
   8862.076037468449      0.177595594381      0.048175500507      0.460055043798
   8862.103395000680      0.309397300495      0.091891001188      0.742967701786
   8862.130752532914      0.453328966802      0.145089729024      1.102555731112
   8862.158110065146      0.501952735934      0.175260158555      1.305861326348
   8862.185467597377      0.436231410407      0.175609947429      1.235707936991
   8862.212825129609      0.311379672530      0.155864460668      0.929356653080
   8862.240182661842      0.176857946515      0.117850330366      0.549645750367
   8862.267540194074      0.081494495487      0.080767042655      0.305734033320
   8862.294897726306      0.042003931280      0.070794395613      0.223462378783
   8862.322255258538      0.034571765673      0.087756787642      0.193653151106
```

In the strongest row the mean of xx, yy and zz is 0.661, so before any further broadening σ = 8862.2 eV × (0.661/3e+06) × 1507 Å³/(ħc = 1973.3 eV Å) = 0.149 Mb, as 1 Å² is 100 Mb. The table's scale differs from the bands' by a constant, and on theirs that row is at 11.43 eV.

With the PAW file's arbitrary constant, the hole changes the energy by (-1514.797) − (-1049.757) = -465.040 eV, and the lowest empty level is at 4.925 eV. So on the scale with that constant, which isn't the photon's energy, the transitions begin at -460.115 eV. This site stands for Cu4.

A hole in Se1's 1s shell, on a 2×2×2 mesh. The hole pulls an empty level down to the valence top or below it, and the gap, which is negative if an empty level of one spin lies under a filled one of the other, goes from 1.99 to 0.07 eV. Electrons flow into that level, and the charge may spread. The settings with the hole are below, and then the last cycles without it and with it.

```
ENCUT = 450
LREAL = Auto
NBANDS = 377
ISMEAR = 0
SIGMA = 0.03
METAGGA = R2SCAN
ICORELEVEL = 2
CLNT = 4
CLN = 1
CLL = 0
CLZ = 1
NELECT = 720.0

       N       E                     dE             d eps       ncg     rms          rms(c)
DAV:   8    -0.104977732913E+04   -0.13611E-03   -0.34888E-03  7860   0.332E-01    0.687E-02
DAV:   9    -0.104977735734E+04   -0.28211E-04   -0.99785E-04  5070   0.242E-01
   1 F= -.10497774E+04 E0= -.10497774E+04  d E =-.712879E-19
the core state eigenenergies are
  89-  1s -12572.9791  2s  -1626.7972  2p  -1434.7092  3s   -218.9075  3p   -157.5939
       3d    -55.8107

       N       E                     dE             d eps       ncg     rms          rms(c)
DAV:  16    -0.741353574575E+03   -0.18379E-03   -0.13227E-03  8340   0.148E-01    0.608E-02
DAV:  17    -0.741353577838E+03   -0.32622E-05   -0.17164E-04  4470   0.844E-02
   1 F= -.74135358E+03 E0= -.74135072E+03  d E =-.571695E-02
```

The transitions use 1260 bands on a 3×3×2 mesh, and are amplified 6e+06 times. These are VASP's rows round the strongest, with the energy in eV on its own scale and ε₂ along xx, yy and zz, cut of the off-diagonal columns, which aren't used:

```
  12507.692803379783      0.001478274268      0.000436511855      0.000000030230
  12507.717240050926      0.023787458496      0.007027582192      0.000000488842
  12507.741676722067      0.237709133892      0.070262401883      0.000004907803
  12507.766113393211      1.475214965989      0.436268658136      0.000030590677
  12507.790550064352      5.685683984829      1.682307233770      0.000118379250
  12507.814986735493     13.609241803779      4.028864443477      0.000284411594
  12507.839423406636     20.230853750899      5.992267723096      0.000424233363
  12507.863860077778     18.677906116938      5.535227537613      0.000392869758
  12507.888296748921     10.709761685288      3.175552187446      0.000225880587
  12507.912733420062      3.813926085459      1.131476555484      0.000080629845
  12507.937170091205      0.843544505179      0.250389781167      0.000017868958
  12507.961606762346      0.115874688283      0.034413886713      0.000002458605
  12507.986043433488      0.009885866046      0.002937631975      0.000000210025
```

In the strongest row the mean of xx, yy and zz is 8.74, so before any further broadening σ = 12507.8 eV × (8.74/6e+06) × 1507 Å³/(ħc = 1973.3 eV Å) = 1.39 Mb, as 1 Å² is 100 Mb. The table's scale differs from the bands' by a constant, and on theirs that row is at 4.30 eV.

With the PAW file's arbitrary constant, the hole changes the energy by (-741.351) − (-1049.777) = 308.427 eV, and the lowest empty level is at 3.518 eV. So on the scale with that constant, which isn't the photon's energy, the transitions begin at 311.945 eV. This site stands for Se1, Se3.

A hole in Se2's 1s shell, on a 2×2×2 mesh. The hole pulls an empty level down to the valence top or below it, and the gap, which is negative if an empty level of one spin lies under a filled one of the other, goes from 1.99 to 0.05 eV. Electrons flow into that level, and the charge may spread. The settings with the hole are below, and then the last cycles without it and with it.

```
ENCUT = 450
LREAL = Auto
NBANDS = 377
ISMEAR = 0
SIGMA = 0.03
METAGGA = R2SCAN
ICORELEVEL = 2
CLNT = 4
CLN = 1
CLL = 0
CLZ = 1
NELECT = 720.0

       N       E                     dE             d eps       ncg     rms          rms(c)
DAV:   8    -0.104977787250E+04   -0.17830E-03   -0.34965E-03  7845   0.327E-01    0.677E-02
DAV:   9    -0.104977789650E+04   -0.23997E-04   -0.96170E-04  4995   0.237E-01
   1 F= -.10497779E+04 E0= -.10497779E+04  d E =-.924228E-18
the core state eigenenergies are
  89-  1s -12572.7768  2s  -1626.5958  2p  -1434.5078  3s   -218.7087  3p   -157.3953
       3d    -55.6127

       N       E                     dE             d eps       ncg     rms          rms(c)
DAV:  18    -0.741511516954E+03   -0.11202E-02   -0.61659E-03  8640   0.478E-01    0.195E-01
DAV:  19    -0.741511541052E+03   -0.24098E-04   -0.10821E-03  6360   0.225E-01
   1 F= -.74151154E+03 E0= -.74150605E+03  d E =-.109722E-01
```

The transitions use 1260 bands on a 3×3×2 mesh, and are amplified 6e+06 times. These are VASP's rows round the strongest, with the energy in eV on its own scale and ε₂ along xx, yy and zz, cut of the off-diagonal columns, which aren't used:

```
  12508.238939531027      0.000202942967      0.007107681635      0.000001086346
  12508.263371135516      0.002621911876      0.091668644822      0.000013406695
  12508.287802740004      0.021185933420      0.739479369840      0.000103390024
  12508.312234344492      0.107052530433      3.730675727709      0.000498468764
  12508.336665948980      0.338184778172     11.767952324967      0.001503019383
  12508.361097553470      0.667677057159     23.201691222173      0.002835175651
  12508.385529157958      0.823472162344     28.580007708674      0.003346221163
  12508.409960762447      0.634150446351     21.984754444355      0.002471175245
  12508.434392366935      0.304770116645     10.555363613067      0.001141786204
  12508.458823971423      0.091360458798      3.161437172429      0.000329991973
  12508.483255575911      0.017073699048      0.590367674968      0.000059718404
  12508.507687180399      0.002002803556      0.068700529022      0.000010584675
  12508.532118784889      0.000573363445      0.004980566513      0.000112592277
```

In the strongest row the mean of xx, yy and zz is 9.8, so before any further broadening σ = 12508.4 eV × (9.8/6e+06) × 1507 Å³/(ħc = 1973.3 eV Å) = 1.56 Mb, as 1 Å² is 100 Mb. The table's scale differs from the bands' by a constant, and on theirs that row is at 4.84 eV.

With the PAW file's arbitrary constant, the hole changes the energy by (-741.506) − (-1049.778) = 308.272 eV, and the lowest empty level is at 3.454 eV. So on the scale with that constant, which isn't the photon's energy, the transitions begin at 311.726 eV. This site stands for Se2, Se6.

A hole in Se5's 1s shell, on a 2×2×2 mesh. The settings with the hole are below, and then the last cycles without it and with it.

```
ENCUT = 450
LREAL = Auto
NBANDS = 377
ISMEAR = 0
SIGMA = 0.03
METAGGA = R2SCAN
ICORELEVEL = 2
CLNT = 4
CLN = 1
CLL = 0
CLZ = 1
NELECT = 720.0

       N       E                     dE             d eps       ncg     rms          rms(c)
DAV:   8    -0.104977867134E+04   -0.13613E-03   -0.34910E-03  7845   0.336E-01    0.694E-02
DAV:   9    -0.104977869904E+04   -0.27697E-04   -0.10102E-03  5055   0.242E-01
   1 F= -.10497787E+04 E0= -.10497787E+04  d E =-.344873E-18
the core state eigenenergies are
  89-  1s -12572.5315  2s  -1626.3686  2p  -1434.2777  3s   -218.5229  3p   -157.2109
       3d    -55.4325

       N       E                     dE             d eps       ncg     rms          rms(c)
DAV:  14    -0.741791364886E+03    0.54932E-03   -0.91101E-04  7860   0.207E-01    0.946E-02
DAV:  15    -0.741791258086E+03    0.10680E-03   -0.90096E-04  7050   0.133E-01
   1 F= -.74179126E+03 E0= -.74179126E+03  d E =-.185397E-15
```

The transitions use 1260 bands on a 3×3×2 mesh, and are amplified 6e+06 times. These are VASP's rows round the strongest, with the energy in eV on its own scale and ε₂ along xx, yy and zz, cut of the off-diagonal columns, which aren't used:

```
  12507.339735961457      0.000419579819      0.000174504444      0.004195031688
  12507.364180516070      0.005890909625      0.002451198444      0.058910549576
  12507.388625070684      0.051315477728      0.021362341734      0.513272319008
  12507.413069625298      0.277341876810      0.115510175070      2.774612177244
  12507.437514179910      0.930007081841      0.387520811674      9.305911837661
  12507.461958734524      1.934920905474      0.806631871746     19.365113922129
  12507.486403289138      2.497747286356      1.041749186265     25.002743758072
  12507.510847843752      2.000524995323      0.834756904585     20.029196135914
  12507.535292398365      0.994148676313      0.415018312850      9.955178915734
  12507.559736952979      0.306536431788      0.128022521646      3.070051011583
  12507.584181507593      0.058896964794      0.024507510148      0.587450153182
  12507.608626062205      0.012480938022      0.003010335975      0.070246067325
  12507.633070616819      0.074620033316      0.001564187502      0.011951291821
```

In the strongest row the mean of xx, yy and zz is 9.51, so before any further broadening σ = 12507.5 eV × (9.51/6e+06) × 1507 Å³/(ħc = 1973.3 eV Å) = 1.52 Mb, as 1 Å² is 100 Mb. The table's scale differs from the bands' by a constant, and on theirs that row is at 3.94 eV.

With the PAW file's arbitrary constant, the hole changes the energy by (-741.791) − (-1049.779) = 307.987 eV, and the lowest empty level is at 3.944 eV. So on the scale with that constant, which isn't the photon's energy, the transitions begin at 311.931 eV. This site stands for Se4, Se5.

### CuSeO3, a competing phase

Within 0.02 Å its space group is Pbca, and its cell of 40 atoms has these vectors in Å, which fix x, y and z: a₁ = (-5.9339, 0.0000, 0.0000); a₂ = (0.0000, 0.0000, -6.8889); a₃ = (0.0000, -12.2043, 0.0000). Each atom's number in VASP's tables for this cell (a supercell has its own), its site and its fractional coordinates are:

(This output is printed above, under “Field gradients at the nuclei of MgCu2Se3O8, polymorph S2”.)

(This table is printed above, under “Field gradients at the nuclei of MgCu2Se3O8, polymorph S2”.)

Its holes are made in a supercell of 80 atoms, in which a hole's images lie at least 9.1 Å away. The electron leaves the cell, whose charge a uniform background cancels.

With this electronic permittivity, from r²SCAN for independent particles, the images' energy is 0.371 eV.

(This output is printed above, under “Core-level photoemission of MgCu2Se3O8, polymorph S2”.)

A hole in O1's 1s shell, on a 3×3×2 mesh, with a net moment of 16 μB before it. The net moment is held, since making a hole flips no spin. The settings with the hole are below, and then the last cycles without it and with it.

(This output is printed above, under “Core-level photoemission of MgCu2Se3O8, polymorph S2”.)

The transitions use 900 bands on a 3×3×2 mesh, and are amplified 10000 times. These are VASP's rows round the strongest, with the energy in eV on its own scale and ε₂ along xx, yy and zz, cut of the off-diagonal columns, which aren't used:

```
    520.396667292908      0.004969167837      0.004985734250      0.036919840501
    520.418213882265      0.030182482254      0.030412726731      0.224809101317
    520.439760471622      0.128648097155      0.130187594542      0.960715068162
    520.461307060979      0.385017843062      0.391230991889      2.882600763432
    520.482853650336      0.811594696298      0.827545993953      6.089434114457
    520.504400239693      1.221048875772      1.246741883211      9.167578051970
    520.525946829051      1.376390779568      1.398239438916     10.291812664500
    520.547493418408      1.333181565285      1.328186916789      9.823600696432
    520.569040007765      1.348810463062      1.304094164454      9.721811548844
    520.590586597122      1.413716538985      1.341991982752     10.055184336805
    520.612133186479      1.259684028078      1.190736247862      8.933468202286
    520.633679775836      0.836546385493      0.791821748194      5.939233044861
    520.655226365194      0.395087787250      0.374960752349      2.810742299864
```

In the strongest row the mean of xx, yy and zz is 4.36, so before any further broadening σ = 520.5 eV × (4.36/10000) × 998 Å³/(ħc = 1973.3 eV Å) = 11.5 Mb, as 1 Å² is 100 Mb. The table's scale differs from the bands' by a constant, and on theirs that row is at 5.82 eV.

With the PAW file's arbitrary constant, the hole changes the energy by (-882.485) − (-752.415) = -130.071 eV, and the lowest empty level is at 3.339 eV. So on the scale with that constant, which isn't the photon's energy, the transitions begin at -126.731 eV. This site stands for O1, O2.

A hole in O3's 1s shell, on a 3×3×2 mesh, with a net moment of 16 μB before it. The net moment is held, since making a hole flips no spin. The settings with the hole are below, and then the last cycles without it and with it.

(This output is printed above, under “Core-level photoemission of MgCu2Se3O8, polymorph S2”.)

The transitions use 900 bands on a 3×3×2 mesh, and are amplified 10000 times. These are VASP's rows round the strongest, with the energy in eV on its own scale and ε₂ along xx, yy and zz, cut of the off-diagonal columns, which aren't used:

```
    520.395874608595      0.002411033794      0.011665570850      0.007861398670
    520.417469738508      0.016846776911      0.081265976689      0.054771149012
    520.439064868421      0.082001500903      0.394401003964      0.265851375635
    520.460659998334      0.277946606474      1.333070889608      0.898704334828
    520.482255128247      0.655727192415      3.136574715020      2.114867215563
    520.503850258160      1.076136970050      5.134714148232      3.462619517187
    520.525445388074      1.228305537229      5.847374731016      3.943645947700
    520.547040517987      0.979048948076      4.651878472844      3.137112436202
    520.568635647900      0.571069076670      2.713199488568      1.826454042297
    520.590230777813      0.347885502229      1.667392495864      1.109762916118
    520.611825907726      0.457329087893      2.214855587406      1.452372677433
    520.633421037640      0.806007796115      3.899908118597      2.549485411559
    520.655016167553      1.105945841178      5.333067303093      3.486119144330
```

In the strongest row the mean of xx, yy and zz is 3.67, so before any further broadening σ = 520.5 eV × (3.67/10000) × 998 Å³/(ħc = 1973.3 eV Å) = 9.67 Mb, as 1 Å² is 100 Mb. The table's scale differs from the bands' by a constant, and on theirs that row is at 5.82 eV.

With the PAW file's arbitrary constant, the hole changes the energy by (-882.502) − (-752.420) = -130.082 eV, and the lowest empty level is at 3.458 eV. So on the scale with that constant, which isn't the photon's energy, the transitions begin at -126.624 eV. This site stands for O3.

A hole in Cu1's 1s shell, on a 3×3×2 mesh, with a net moment of 16 μB before it. The atom's own moment goes from 0.69 to 0.01 μB. The net moment is held, since making a hole flips no spin. The hole pulls an empty level down to the valence top or below it, and the gap, which is negative if an empty level of one spin lies under a filled one of the other, goes from 0.73 to 0.01 eV. Electrons flow into that level, and the charge may spread. The settings with the hole are below, and then the last cycles without it and with it.

```
ENCUT = 450
LREAL = Auto
NBANDS = 304
ISMEAR = 0
SIGMA = 0.1
ISPIN = 2
NELECT = 568.0
METAGGA = R2SCAN
ICORELEVEL = 2
CLNT = 2
CLN = 1
CLL = 0
CLZ = 1
NUPDOWN = 16

       N       E                     dE             d eps       ncg     rms          rms(c)
DAV:  17    -0.752465905533E+03   -0.11759E-03   -0.63951E-04 13900   0.120E-01    0.619E-02
DAV:  18    -0.752465929303E+03   -0.23769E-04   -0.45982E-04 11560   0.122E-01
   1 F= -.75246593E+03 E0= -.75246593E+03  d E =-.112269E-07  mag=    16.0000
the core state eigenenergies are
  49-  1s  -8906.9856  2s  -1077.2824  2p   -932.9382

       N       E                     dE             d eps       ncg     rms          rms(c)
DAV:  14    -0.121784105919E+04   -0.22579E-03   -0.17135E-03 22420   0.312E-01    0.856E-02
DAV:  15    -0.121784105763E+04    0.15542E-05   -0.14356E-04  7060   0.121E-01
   1 F= -.12178411E+04 E0= -.12178027E+04  d E =-.766170E-01  mag=    16.0000
```

The transitions use 900 bands on a 3×3×2 mesh, and are amplified 3e+06 times. These are VASP's rows round the strongest, with the energy in eV on its own scale and ε₂ along xx, yy and zz, cut of the off-diagonal columns, which aren't used:

```
   8870.851787976659      0.304392391768      0.342276409416      0.228318697435
   8870.879099104137      0.347097354616      0.353027857720      0.247653518025
   8870.906410231615      0.417249983364      0.370809925716      0.284774283745
   8870.933721359095      0.461025101225      0.387554955516      0.306260800358
   8870.961032486573      0.465419254127      0.381377076657      0.328940849485
   8870.988343614052      0.482941343265      0.366340279659      0.377027858483
   8871.015654741532      0.495437450721      0.355363970972      0.403745837710
   8871.042965869010      0.469517026975      0.355659447566      0.399801037446
   8871.070276996488      0.444234946783      0.362955588402      0.409613824569
   8871.097588123968      0.436421719090      0.344993675466      0.412698954926
   8871.124899251447      0.425224519993      0.294335895737      0.374871644533
   8871.152210378925      0.417833560374      0.240214638426      0.336367669366
   8871.179521506405      0.421750295657      0.208979147211      0.335290475915
```

In the strongest row the mean of xx, yy and zz is 0.418, so before any further broadening σ = 8871.0 eV × (0.418/3e+06) × 998 Å³/(ħc = 1973.3 eV Å) = 0.0625 Mb, as 1 Å² is 100 Mb. The table's scale differs from the bands' by a constant, and on theirs that row is at 20.29 eV.

With the PAW file's arbitrary constant, the hole changes the energy by (-1217.803) − (-752.466) = -465.337 eV, and the lowest empty level is at 2.800 eV. So on the scale with that constant, which isn't the photon's energy, the transitions begin at -462.537 eV. This site stands for Cu1.

A hole in Se1's 1s shell, on a 3×3×2 mesh, with a net moment of 16 μB before it. The net moment is held, since making a hole flips no spin. The settings with the hole are below, and then the last cycles without it and with it.

```
ENCUT = 450
LREAL = Auto
NBANDS = 300
ISMEAR = 0
SIGMA = 0.03
ISPIN = 2
METAGGA = R2SCAN
ICORELEVEL = 2
CLNT = 3
CLN = 1
CLL = 0
CLZ = 1
NELECT = 560.0
NUPDOWN = 16

       N       E                     dE             d eps       ncg     rms          rms(c)
DAV:  17    -0.752428354031E+03   -0.12887E-04   -0.16398E-03 17151   0.109E-01    0.659E-02
DAV:  18    -0.752428392824E+03   -0.38792E-04   -0.20171E-04  7161   0.696E-02
   1 F= -.75242839E+03 E0= -.75242839E+03  d E =-.713067E-13  mag=    16.0000
the core state eigenenergies are
  65-  1s -12572.0732  2s  -1625.8923  2p  -1433.8048  3s   -217.9910  3p   -156.6774
       3d    -54.8945

       N       E                     dE             d eps       ncg     rms          rms(c)
DAV:  14    -0.444816687926E+03    0.95317E-04   -0.94879E-04 15360   0.282E-01    0.808E-02
DAV:  15    -0.444816638643E+03    0.49283E-04   -0.34310E-04 10068   0.168E-01
   1 F= -.44481664E+03 E0= -.44481664E+03  d E =-.128024E-25  mag=    16.0000
```

The transitions use 900 bands on a 3×3×2 mesh, and are amplified 6e+06 times. These are VASP's rows round the strongest, with the energy in eV on its own scale and ε₂ along xx, yy and zz, cut of the off-diagonal columns, which aren't used:

```
  12508.191889887634      3.210429042110      3.076714963884      1.170961431878
  12508.216346761314      7.191965740078      6.914678117930      2.601966499390
  12508.240803634995     10.593757483289     10.315751119658      3.778754059764
  12508.265260508675     10.927364505417     11.434519162654      3.687839444970
  12508.289717382357     10.034686554142     12.552654881563      2.883747366650
  12508.314174256036     10.637805834549     15.278408657404      2.577962224900
  12508.338631129718     11.686648695263     16.122293924809      2.963493834026
  12508.363088003398     12.040883294932     13.374150422234      3.763758127860
  12508.387544877080     11.864593845131      9.835252765277      4.439372135940
  12508.412001750759      9.843009374856      6.745132896778      3.988297131694
  12508.436458624441      5.840330427968      3.744193159177      2.424315274718
  12508.460915498121      2.425555546435      1.793605592048      0.985659296441
  12508.485372371802      1.378105972520      2.291696263557      0.427214357596
```

In the strongest row the mean of xx, yy and zz is 10.3, so before any further broadening σ = 12508.3 eV × (10.3/6e+06) × 998 Å³/(ħc = 1973.3 eV Å) = 1.08 Mb, as 1 Å² is 100 Mb. The table's scale differs from the bands' by a constant, and on theirs that row is at 4.80 eV.

With the PAW file's arbitrary constant, the hole changes the energy by (-444.817) − (-752.428) = 307.612 eV, and the lowest empty level is at 3.409 eV. So on the scale with that constant, which isn't the photon's energy, the transitions begin at 311.020 eV. This site stands for Se1.

### MgSeO3, a competing phase

Within 0.02 Å its space group is C2/c, and its cell of 80 atoms has these vectors in Å, which fix x, y and z: a₁ = (7.7542, -4.9686, -0.0056); a₂ = (7.7542, 4.9686, -0.0056); a₃ = (-5.2405, 0.0000, 13.8785). Each atom's number in VASP's tables for this cell (a supercell has its own), its site and its fractional coordinates are:

(This output is printed above, under “Field gradients at the nuclei of MgCu2Se3O8, polymorph S2”.)

(This table is printed above, under “NMR shieldings of MgCu2Se3O8, polymorph S2”.)

Its holes are made in a supercell of 80 atoms, in which a hole's images lie at least 9.2 Å away. The electron leaves the cell, whose charge a uniform background cancels.

With this electronic permittivity, from r²SCAN for independent particles, the images' energy is 0.559 eV.

(This output is printed above, under “Core-level photoemission of MgCu2Se3O8, polymorph S2”.)

A hole in O2's 1s shell, on a 2×2×2 mesh. The settings with the hole are below, and then the last cycles without it and with it.

(This output is printed above, under “Core-level photoemission of MgCu2Se3O8, polymorph S2”.)

The transitions use 816 bands on a 3×3×2 mesh, and are amplified 10000 times. These are VASP's rows round the strongest, with the energy in eV on its own scale and ε₂ along xx, yy and zz, cut of the off-diagonal columns, which aren't used:

```
    518.806456798894      0.000011846805      0.000120482737      0.019253855011
    518.827798154912      0.000095570851      0.000966921625      0.154529135212
    518.849139510930      0.000537798380      0.005407806084      0.864573248263
    518.870480866948      0.002110976358      0.021077725986      3.372131434027
    518.891822222966      0.005779691210      0.057253510347      9.169014604616
    518.913163578984      0.011037197971      0.108380874476     17.380094840700
    518.934504935002      0.014699761997      0.142976774848     22.965748424640
    518.955846291019      0.013652534644      0.131439168857     21.153778367580
    518.977187647037      0.008841241068      0.084199426377     13.581472623746
    518.998529003055      0.003991611451      0.037583044299      6.077479380217
    519.019870359073      0.001256176634      0.011688054953      1.895301351730
    519.041211715091      0.000275517942      0.002532364025      0.411876275111
    519.062553071109      0.000042136029      0.000382430882      0.062364971890
```

In the strongest row the mean of xx, yy and zz is 7.71, so before any further broadening σ = 518.9 eV × (7.71/10000) × 1069 Å³/(ħc = 1973.3 eV Å) = 21.7 Mb, as 1 Å² is 100 Mb. The table's scale differs from the bands' by a constant, and on theirs that row is at 4.23 eV.

With the PAW file's arbitrary constant, the hole changes the energy by (-856.063) − (-727.125) = -128.937 eV, and the lowest empty level is at 4.231 eV. So on the scale with that constant, which isn't the photon's energy, the transitions begin at -124.706 eV. This site stands for O2.

A hole in O7's 1s shell, on a 2×2×2 mesh. The settings with the hole are below, and then the last cycles without it and with it.

(This output is printed above, under “Core-level photoemission of MgCu2Se3O8, polymorph S2”.)

The transitions use 816 bands on a 3×3×2 mesh, and are amplified 10000 times. These are VASP's rows round the strongest, with the energy in eV on its own scale and ε₂ along xx, yy and zz, cut of the off-diagonal columns, which aren't used:

```
    518.253305593291      0.004775424141      0.042491463833      0.043541765436
    518.274697405058      0.029627127597      0.263572587169      0.270086928819
    518.296089216825      0.127863994878      1.137341012722      1.165458779436
    518.317481028592      0.383876711555      3.414107658351      3.498566412056
    518.338872840359      0.801711060793      7.129481486623      7.306025881685
    518.360264652126      1.164712073384     10.356787305672     10.613585933217
    518.381656463893      1.177009764748     10.465615075350     10.725533781762
    518.403048275660      0.827337927553      7.356267251740      7.539312294288
    518.424440087427      0.404485041314      3.596485184545      3.686169615881
    518.445831899194      0.137533665246      1.222917109124      1.253485466227
    518.467223710961      0.032521344161      0.289187213741      0.296434500089
    518.488615522728      0.005347402085      0.047553861692      0.048748881863
    518.510007334495      0.000611351076      0.005437196192      0.005574226456
```

In the strongest row the mean of xx, yy and zz is 7.46, so before any further broadening σ = 518.4 eV × (7.46/10000) × 1069 Å³/(ħc = 1973.3 eV Å) = 20.9 Mb, as 1 Å² is 100 Mb. The table's scale differs from the bands' by a constant, and on theirs that row is at 3.68 eV.

With the PAW file's arbitrary constant, the hole changes the energy by (-855.531) − (-727.116) = -128.415 eV, and the lowest empty level is at 3.662 eV. So on the scale with that constant, which isn't the photon's energy, the transitions begin at -124.753 eV. This site stands for O3, O7.

A hole in O11's 1s shell, on a 2×2×2 mesh. The settings with the hole are below, and then the last cycles without it and with it.

(This output is printed above, under “Core-level photoemission of MgCu2Se3O8, polymorph S2”.)

The transitions use 816 bands on a 3×3×2 mesh, and are amplified 10000 times. These are VASP's rows round the strongest, with the energy in eV on its own scale and ε₂ along xx, yy and zz, cut of the off-diagonal columns, which aren't used:

```
    518.538988093788      0.040450340045      0.197465925844      0.001445896094
    518.560341538717      0.175089359753      0.862682416731      0.006282574639
    518.581694983646      0.547190564940      2.736703725331      0.019757657194
    518.603048428574      1.258540356941      6.431419512928      0.045865636710
    518.624401873503      2.172388336021     11.403126006559      0.080126064334
    518.645755318432      2.848758362757     15.382077219159      0.106480901681
    518.667108763360      2.833598602611     15.690161967730      0.107256382271
    518.688462208289      2.107597237299     11.899253520285      0.080615664083
    518.709815653218      1.149569231233      6.579376192470      0.044325882505
    518.731169098147      0.451746794146      2.609194256966      0.017523783107
    518.752522543075      0.126251177358      0.733683874281      0.004919896738
    518.773875988004      0.024882983388      0.145227294912      0.000973204514
    518.795229432933      0.003440941698      0.020148324061      0.000134989933
```

In the strongest row the mean of xx, yy and zz is 6.21, so before any further broadening σ = 518.7 eV × (6.21/10000) × 1069 Å³/(ħc = 1973.3 eV Å) = 17.5 Mb, as 1 Å² is 100 Mb. The table's scale differs from the bands' by a constant, and on theirs that row is at 3.96 eV.

With the PAW file's arbitrary constant, the hole changes the energy by (-855.840) − (-727.115) = -128.724 eV, and the lowest empty level is at 3.926 eV. So on the scale with that constant, which isn't the photon's energy, the transitions begin at -124.798 eV. This site stands for O4, O5, O6, O8, O9, O10, O11.

A hole in O12's 1s shell, on a 2×2×2 mesh. The settings with the hole are below, and then the last cycles without it and with it.

(This output is printed above, under “Core-level photoemission of MgCu2Se3O8, polymorph S2”.)

The transitions use 816 bands on a 3×3×2 mesh, and are amplified 10000 times. These are VASP's rows round the strongest, with the energy in eV on its own scale and ε₂ along xx, yy and zz, cut of the off-diagonal columns, which aren't used:

```
    519.270023479505      0.002458203375      0.004242963718      0.018349822689
    519.291297761112      0.016861936032      0.010258124545      0.139830203950
    519.312572042718      0.090139631759      0.053863028575      0.749351274829
    519.333846324324      0.338268861146      0.203111393114      2.815494548117
    519.355120605931      0.890556058659      0.537459939759      7.420504813338
    519.376394887537      1.645660343586      0.998199451827     13.726079953131
    519.397669169143      2.135515242470      1.301735823514     17.827518754390
    519.418943450750      1.946759668928      1.192335207766     16.263899365036
    519.440217732356      1.247045822484      0.767238852266     10.424549907183
    519.461492013962      0.561394154947      0.346857634056      4.695071503669
    519.482766295569      0.177607475158      0.110162650265      1.485841809184
    519.504040577175      0.039481367780      0.024575199319      0.330355160029
    519.525314858781      0.006164978490      0.003849496099      0.051587387843
```

In the strongest row the mean of xx, yy and zz is 7.09, so before any further broadening σ = 519.4 eV × (7.09/10000) × 1069 Å³/(ħc = 1973.3 eV Å) = 19.9 Mb, as 1 Å² is 100 Mb. The table's scale differs from the bands' by a constant, and on theirs that row is at 4.69 eV.

With the PAW file's arbitrary constant, the hole changes the energy by (-856.427) − (-727.128) = -129.299 eV, and the lowest empty level is at 4.395 eV. So on the scale with that constant, which isn't the photon's energy, the transitions begin at -124.904 eV. This site stands for O1, O12.

A hole in Mg2's 1s shell, on a 2×2×2 mesh. The settings with the hole are below, and then the last cycles without it and with it.

```
ENCUT = 450
LREAL = Auto
NBANDS = 224
ISMEAR = 0
SIGMA = 0.03
NELECT = 424.0
METAGGA = R2SCAN
ICORELEVEL = 2
CLNT = 2
CLN = 1
CLL = 0
CLZ = 1

       N       E                     dE             d eps       ncg     rms          rms(c)
DAV:   7    -0.741228477609E+03    0.27293E-03   -0.21389E-03  3920   0.153E-01    0.634E-02
DAV:   8    -0.741228411337E+03    0.66272E-04   -0.27846E-04  2736   0.764E-02
   1 F= -.74122841E+03 E0= -.74122841E+03  d E =-.852902E-39
the core state eigenenergies are
  49-  1s  -1272.2448

       N       E                     dE             d eps       ncg     rms          rms(c)
DAV:  16    -0.107519208267E+04    0.12640E-04   -0.12203E-03  4464   0.873E-02    0.832E-02
DAV:  17    -0.107519208273E+04   -0.57949E-07   -0.13228E-04  2176   0.352E-02
   1 F= -.10751921E+04 E0= -.10751921E+04  d E =-.326350E-41
```

The transitions use 816 bands on a 3×3×2 mesh, and are amplified 60000 times. These are VASP's rows round the strongest, with the energy in eV on its own scale and ε₂ along xx, yy and zz, cut of the off-diagonal columns, which aren't used:

```
   1284.533448787863      0.358306843698      0.416828827468      0.538235027093
   1284.565879200834      0.289913610702      0.347435090803      0.497030262629
   1284.598309613805      0.242298122560      0.285256340763      0.554502697530
   1284.630740026776      0.294589420757      0.344167714516      0.643288051355
   1284.663170439748      0.350745211372      0.491559039540      0.817780263568
   1284.695600852719      0.380447485130      0.555102468989      1.065861266007
   1284.728031265690      0.444171861612      0.517549624838      1.142205105652
   1284.760461678661      0.474366937642      0.434725452490      0.997094319597
   1284.792892091632      0.476748298320      0.334498872620      0.713701298758
   1284.825322504603      0.562965601523      0.279748047294      0.477820448173
   1284.857752917575      0.624870776247      0.270952727025      0.368507407216
   1284.890183330546      0.632340865079      0.315534463174      0.333860511869
   1284.922613743517      0.651253503241      0.322682133583      0.407877615009
```

In the strongest row the mean of xx, yy and zz is 0.701, so before any further broadening σ = 1284.7 eV × (0.701/60000) × 1069 Å³/(ħc = 1973.3 eV Å) = 0.814 Mb, as 1 Å² is 100 Mb. The table's scale differs from the bands' by a constant, and on theirs that row is at 12.09 eV.

With the PAW file's arbitrary constant, the hole changes the energy by (-1075.192) − (-741.228) = -333.964 eV, and the lowest empty level is at 5.494 eV. So on the scale with that constant, which isn't the photon's energy, the transitions begin at -328.470 eV. This site stands for Mg2.

A hole in Mg3's 1s shell, on a 2×2×2 mesh. The settings with the hole are below, and then the last cycles without it and with it.

```
ENCUT = 450
LREAL = Auto
NBANDS = 224
ISMEAR = 0
SIGMA = 0.03
NELECT = 424.0
METAGGA = R2SCAN
ICORELEVEL = 2
CLNT = 2
CLN = 1
CLL = 0
CLZ = 1

       N       E                     dE             d eps       ncg     rms          rms(c)
DAV:   7    -0.741237745039E+03    0.22028E-03   -0.19086E-03  3864   0.140E-01    0.590E-02
DAV:   8    -0.741237681270E+03    0.63769E-04   -0.21306E-04  2544   0.719E-02
   1 F= -.74123768E+03 E0= -.74123768E+03  d E =-.587098E-36
the core state eigenenergies are
  49-  1s  -1272.6893

       N       E                     dE             d eps       ncg     rms          rms(c)
DAV:  15    -0.107475093482E+04    0.13994E-03   -0.57376E-04  3616   0.800E-02    0.517E-02
DAV:  16    -0.107475094233E+04   -0.75057E-05   -0.16534E-04  2240   0.436E-02
   1 F= -.10747509E+04 E0= -.10747509E+04  d E =-.778230E-42
```

The transitions use 816 bands on a 3×3×2 mesh, and are amplified 60000 times. These are VASP's rows round the strongest, with the energy in eV on its own scale and ε₂ along xx, yy and zz, cut of the off-diagonal columns, which aren't used:

```
   1282.296975079628      0.297004364471      0.021831367209      0.009986881080
   1282.329444235035      0.346522311924      0.025273027307      0.013283872124
   1282.361913390441      0.549454320019      0.036899142501      0.019600724905
   1282.394382545848      1.044408932137      0.063478370688      0.030555588031
   1282.426851701256      1.591864580526      0.110913122404      0.044063826003
   1282.459320856663      1.888624421163      0.179044771142      0.062715994110
   1282.491790012069      1.867612157951      0.247229786030      0.085240513987
   1282.524259167476      1.514739028556      0.266035902616      0.087874110302
   1282.556728322883      1.051721321090      0.200085558868      0.059986551111
   1282.589197478291      0.911943955233      0.147504099052      0.040653593964
   1282.621666633697      1.110809144521      0.173872689495      0.047212735242
   1282.654135789104      1.419669758054      0.239862026025      0.054947171107
   1282.686604944511      1.445298527449      0.254129046271      0.045140290428
```

In the strongest row the mean of xx, yy and zz is 0.733, so before any further broadening σ = 1282.5 eV × (0.733/60000) × 1069 Å³/(ħc = 1973.3 eV Å) = 0.849 Mb, as 1 Å² is 100 Mb. The table's scale differs from the bands' by a constant, and on theirs that row is at 9.85 eV.

With the PAW file's arbitrary constant, the hole changes the energy by (-1074.751) − (-741.238) = -333.513 eV, and the lowest empty level is at 5.454 eV. So on the scale with that constant, which isn't the photon's energy, the transitions begin at -328.059 eV. This site stands for Mg1, Mg3.

A hole in Mg4's 1s shell, on a 2×2×2 mesh. The settings with the hole are below, and then the last cycles without it and with it.

```
ENCUT = 450
LREAL = Auto
NBANDS = 224
ISMEAR = 0
SIGMA = 0.03
NELECT = 424.0
METAGGA = R2SCAN
ICORELEVEL = 2
CLNT = 2
CLN = 1
CLL = 0
CLZ = 1

       N       E                     dE             d eps       ncg     rms          rms(c)
DAV:   7    -0.741235301291E+03    0.26047E-03   -0.18192E-03  4200   0.143E-01    0.537E-02
DAV:   8    -0.741235241891E+03    0.59401E-04   -0.24892E-04  2616   0.703E-02
   1 F= -.74123524E+03 E0= -.74123524E+03  d E =-.109161E-27
the core state eigenenergies are
  49-  1s  -1272.8615

       N       E                     dE             d eps       ncg     rms          rms(c)
DAV:  14    -0.107457088519E+04   -0.86936E-04   -0.92520E-04  3760   0.923E-02    0.602E-02
DAV:  15    -0.107457091571E+04   -0.30526E-04   -0.24101E-04  2872   0.931E-02
   1 F= -.10745709E+04 E0= -.10745709E+04  d E =-.271266E-46
```

The transitions use 816 bands on a 3×3×2 mesh, and are amplified 60000 times. These are VASP's rows round the strongest, with the energy in eV on its own scale and ε₂ along xx, yy and zz, cut of the off-diagonal columns, which aren't used:

```
   1281.850417106777      0.545022238533      0.062936899991      0.022053769741
   1281.882911361629      0.668993882088      0.089786367997      0.030376538055
   1281.915405616481      0.871834393549      0.108974891397      0.040063034744
   1281.947899871333      1.467002536496      0.118960969976      0.042600222882
   1281.980394126185      2.645071045454      0.135821583146      0.035425007429
   1282.012888381037      4.182099240950      0.172732921418      0.026588791567
   1282.045382635889      5.099587622871      0.206339824112      0.022572687953
   1282.077876890741      3.985441427480      0.172919303590      0.021839891202
   1282.110371145593      2.005817852423      0.098585568745      0.021214138629
   1282.142865400445      1.051699797985      0.068464539478      0.021298966393
   1282.175359655297      0.845981690140      0.090990788531      0.023544644890
   1282.207853910149      0.653846452847      0.095853606194      0.025987575296
   1282.240348165001      0.374331147286      0.056446069623      0.028894068497
```

In the strongest row the mean of xx, yy and zz is 1.78, so before any further broadening σ = 1282.0 eV × (1.78/60000) × 1069 Å³/(ħc = 1973.3 eV Å) = 2.06 Mb, as 1 Å² is 100 Mb. The table's scale differs from the bands' by a constant, and on theirs that row is at 9.41 eV.

With the PAW file's arbitrary constant, the hole changes the energy by (-1074.571) − (-741.235) = -333.336 eV, and the lowest empty level is at 5.468 eV. So on the scale with that constant, which isn't the photon's energy, the transitions begin at -327.868 eV. This site stands for Mg4.

A hole in Se2's 1s shell, on a 2×2×2 mesh. The settings with the hole are below, and then the last cycles without it and with it.

```
ENCUT = 450
LREAL = Auto
NBANDS = 220
ISMEAR = 0
SIGMA = 0.03
METAGGA = R2SCAN
ICORELEVEL = 2
CLNT = 3
CLN = 1
CLL = 0
CLZ = 1
NELECT = 416.0

       N       E                     dE             d eps       ncg     rms          rms(c)
DAV:   6    -0.727130995707E+03    0.59135E-04   -0.89009E-04  4128   0.943E-02    0.691E-02
DAV:   7    -0.727131015943E+03   -0.20236E-04   -0.46646E-04  3480   0.593E-02
   1 F= -.72713102E+03 E0= -.72713102E+03  d E =-.550370E-23
the core state eigenenergies are
  65-  1s -12572.7380  2s  -1626.5580  2p  -1434.4695  3s   -218.6794  3p   -157.3661
       3d    -55.5836

       N       E                     dE             d eps       ncg     rms          rms(c)
DAV:  15    -0.418279426427E+03    0.10253E-03   -0.14338E-04  2200   0.691E-02    0.432E-02
DAV:  16    -0.418279387323E+03    0.39104E-04   -0.56043E-04  3408   0.910E-02
   1 F= -.41827939E+03 E0= -.41827939E+03  d E =-.505415E-19
```

The transitions use 816 bands on a 3×3×2 mesh, and are amplified 6e+06 times. These are VASP's rows round the strongest, with the energy in eV on its own scale and ε₂ along xx, yy and zz, cut of the off-diagonal columns, which aren't used:

```
  12505.875790058570      0.000001827583      0.018336955709      0.002028681932
  12505.900215124826      0.000020718424      0.213902288785      0.023655474303
  12505.924640191082      0.000146059112      1.560974838025      0.172548423756
  12505.949065257339      0.000640364163      7.136449426336      0.788428349829
  12505.973490323595      0.001746169355     20.471773393319      2.260290992827
  12505.997915389851      0.002961705856     36.909717696401      4.072321247393
  12506.022340456109      0.003124856456     41.895520749000      4.618778555268
  12506.046765522366      0.002051109676     29.985847101337      3.302975307482
  12506.071190588622      0.000837642871     13.550463250430      1.491256859418
  12506.095615654878      0.000212855102      3.869653279301      0.425471875949
  12506.120040721135      0.000033659908      0.698610559738      0.076742946135
  12506.144465787391      0.000003312837      0.079718397165      0.008749497989
  12506.168890853647      0.000000202959      0.005745336600      0.000630070279
```

In the strongest row the mean of xx, yy and zz is 15.5, so before any further broadening σ = 12506.0 eV × (15.5/6e+06) × 1069 Å³/(ħc = 1973.3 eV Å) = 1.75 Mb, as 1 Å² is 100 Mb. The table's scale differs from the bands' by a constant, and on theirs that row is at 2.48 eV.

With the PAW file's arbitrary constant, the hole changes the energy by (-418.279) − (-727.131) = 308.852 eV, and the lowest empty level is at 2.469 eV. So on the scale with that constant, which isn't the photon's energy, the transitions begin at 311.320 eV. This site stands for Se1, Se2.

A hole in Se3's 1s shell, on a 2×2×2 mesh. The settings with the hole are below, and then the last cycles without it and with it.

```
ENCUT = 450
LREAL = Auto
NBANDS = 220
ISMEAR = 0
SIGMA = 0.03
METAGGA = R2SCAN
ICORELEVEL = 2
CLNT = 3
CLN = 1
CLL = 0
CLZ = 1
NELECT = 416.0

       N       E                     dE             d eps       ncg     rms          rms(c)
DAV:   6    -0.727130173529E+03    0.60155E-04   -0.88056E-04  4104   0.940E-02    0.673E-02
DAV:   7    -0.727130194213E+03   -0.20684E-04   -0.46258E-04  3504   0.589E-02
   1 F= -.72713019E+03 E0= -.72713019E+03  d E =-.537348E-23
the core state eigenenergies are
  65-  1s -12573.4475  2s  -1627.2632  2p  -1435.1755  3s   -219.3709  3p   -158.0571
       3d    -56.2735

       N       E                     dE             d eps       ncg     rms          rms(c)
DAV:  15    -0.417617962835E+03    0.90454E-04   -0.30859E-04  3064   0.788E-02    0.320E-02
DAV:  16    -0.417617929959E+03    0.32876E-04   -0.24817E-04  2512   0.567E-02
   1 F= -.41761793E+03 E0= -.41761793E+03  d E =-.111785E-18
```

The transitions use 816 bands on a 3×3×2 mesh, and are amplified 6e+06 times. These are VASP's rows round the strongest, with the energy in eV on its own scale and ε₂ along xx, yy and zz, cut of the off-diagonal columns, which aren't used:

```
  12505.689663653431      0.000728550205      0.002412713953      0.000808383845
  12505.714100337593      0.011470370455      0.037993636749      0.012723830820
  12505.738537021753      0.112243363839      0.371870200131      0.124473499479
  12505.762973705914      0.682704983685      2.262409592366      0.756865842671
  12505.787410390076      2.581172867589      8.556038988407      2.860663405554
  12505.811847074237      6.066433918601     20.114834456811      6.721120457364
  12505.836283758399      8.863413282393     29.398205753753      9.816642715056
  12505.860720442561      8.050748622850     26.711729939182      8.913491613567
  12505.885157126722      4.546251241120     15.089459548344      5.031657986119
  12505.909593810884      1.596114555846      5.299645175482      1.765895943363
  12505.934030495046      0.348404216181      1.157273096335      0.385344906072
  12505.958467179205      0.047431346649      0.157610071296      0.053039074675
  12505.982903863367      0.006610738239      0.021922331497      0.017891131963
```

In the strongest row the mean of xx, yy and zz is 16, so before any further broadening σ = 12505.8 eV × (16/6e+06) × 1069 Å³/(ħc = 1973.3 eV Å) = 1.81 Mb, as 1 Å² is 100 Mb. The table's scale differs from the bands' by a constant, and on theirs that row is at 2.29 eV.

With the PAW file's arbitrary constant, the hole changes the energy by (-417.618) − (-727.130) = 309.512 eV, and the lowest empty level is at 2.298 eV. So on the scale with that constant, which isn't the photon's energy, the transitions begin at 311.811 eV. This site stands for Se3.

A hole in Se4's 1s shell, on a 2×2×2 mesh. The settings with the hole are below, and then the last cycles without it and with it.

```
ENCUT = 450
LREAL = Auto
NBANDS = 220
ISMEAR = 0
SIGMA = 0.03
METAGGA = R2SCAN
ICORELEVEL = 2
CLNT = 3
CLN = 1
CLL = 0
CLZ = 1
NELECT = 416.0

       N       E                     dE             d eps       ncg     rms          rms(c)
DAV:   6    -0.727130918994E+03    0.58792E-04   -0.87875E-04  4112   0.937E-02    0.686E-02
DAV:   7    -0.727130939515E+03   -0.20521E-04   -0.46041E-04  3480   0.589E-02
   1 F= -.72713094E+03 E0= -.72713094E+03  d E =-.757281E-23
the core state eigenenergies are
  65-  1s -12572.9855  2s  -1626.8057  2p  -1434.7161  3s   -218.9557  3p   -157.6427
       3d    -55.8604

       N       E                     dE             d eps       ncg     rms          rms(c)
DAV:  14    -0.418039465027E+03    0.63553E-04   -0.15179E-03  3752   0.127E-01    0.582E-02
DAV:  15    -0.418039460461E+03    0.45663E-05   -0.15182E-04  2416   0.362E-02
   1 F= -.41803946E+03 E0= -.41803946E+03  d E =-.176978E-25
```

The transitions use 816 bands on a 3×3×2 mesh, and are amplified 6e+06 times. These are VASP's rows round the strongest, with the energy in eV on its own scale and ε₂ along xx, yy and zz, cut of the off-diagonal columns, which aren't used:

```
  12506.431558574181      0.005304622175      0.001958544612      0.010518867859
  12506.455994000433      0.063947840244      0.023421801221      0.126759293919
  12506.480429426685      0.480349117043      0.174528050357      0.951850935644
  12506.504864852937      2.248368705833      0.810432650344      4.454077949977
  12506.529300279190      6.557864999101      2.345358743303     12.988311702700
  12506.553735705442     11.918786887802      4.230194736165     23.601776891552
  12506.578171131694     13.497466210618      4.755234583485     26.724535930048
  12506.602606557946      9.523260636279      3.331421891069     18.854354555858
  12506.627041984199      4.185842323359      1.454465700054      8.287036233923
  12506.651477410449      1.145998060733      0.395684594511      2.268882628472
  12506.675912836701      0.195397969613      0.067067079346      0.386883431552
  12506.700348262953      0.020745113503      0.007081349216      0.041079626582
  12506.724783689206      0.001371167942      0.000465684517      0.002715619018
```

In the strongest row the mean of xx, yy and zz is 15, so before any further broadening σ = 12506.6 eV × (15/6e+06) × 1069 Å³/(ħc = 1973.3 eV Å) = 1.69 Mb, as 1 Å² is 100 Mb. The table's scale differs from the bands' by a constant, and on theirs that row is at 3.04 eV.

With the PAW file's arbitrary constant, the hole changes the energy by (-418.039) − (-727.131) = 309.091 eV, and the lowest empty level is at 2.597 eV. So on the scale with that constant, which isn't the photon's energy, the transitions begin at 311.688 eV. This site stands for Se4.

### Cu3Se2, a competing phase

Within 0.02 Å its space group is P-421m, and its cell of 10 atoms has these vectors in Å, which fix x, y and z: a₁ = (0.0000, 0.0000, 4.3057); a₂ = (6.2933, 0.0000, 0.0000); a₃ = (0.0000, 6.2933, 0.0000). Each atom's number in VASP's tables for this cell (a supercell has its own), its site and its fractional coordinates are:

(This output is printed above, under “Field gradients at the nuclei of MgCu2Se3O8, polymorph S2”.)

(This table is printed above, under “Field gradients at the nuclei of MgCu2Se3O8, polymorph S2”.)

Its holes are made in a supercell of 40 atoms, in which a hole's images lie at least 8.9 Å away. It has no gap, so the electron stays in the cell, at the Fermi level.

A hole in Cu1's 1s shell, on a 4×4×4 mesh, with a net moment of 3 μB before it. The settings with the hole are below, and then the last cycles without it and with it.

```
ENCUT = 450
LREAL = Auto
NBANDS = 203
ISMEAR = 0
SIGMA = 0.1
ISPIN = 2
NELECT = 369.0
METAGGA = R2SCAN
ICORELEVEL = 2
CLNT = 1
CLN = 1
CLL = 0
CLZ = 1

       N       E                     dE             d eps       ncg     rms          rms(c)
DAV:  33    -0.496685945300E+03   -0.10404E-03   -0.65919E-04 18039   0.157E-01    0.128E-02
DAV:  34    -0.496685975521E+03   -0.30221E-04   -0.10137E-04  7542   0.878E-02
   1 F= -.49668598E+03 E0= -.49659524E+03  d E =-.181462E+00  mag=     3.1322
the core state eigenenergies are
   1-  1s  -8905.0580  2s  -1075.2678  2p   -930.9364

       N       E                     dE             d eps       ncg     rms          rms(c)
DAV:  12    -0.957829949077E+03    0.85667E-04   -0.20670E-03 19005   0.628E-01    0.459E-02
DAV:  13    -0.957829958974E+03   -0.98971E-05   -0.20426E-04  8964   0.132E-01
   1 F= -.95782996E+03 E0= -.95773591E+03  d E =-.188100E+00  mag=     1.4649
```

The transitions use 600 bands on a 5×5×5 mesh, and are amplified 3e+06 times. These are VASP's rows round the strongest, with the energy in eV on its own scale and ε₂ along xx, yy and zz, cut of the off-diagonal columns, which aren't used:

```
   8865.769199654049      0.586616200420      0.586616200420      0.420368459646
   8865.796559677783      0.544847275353      0.544847275353      0.338234680568
   8865.823919701519      0.475876601788      0.475876601788      0.275120758149
   8865.851279725253      0.479069600587      0.479069600587      0.272196867906
   8865.878639748988      0.588651416746      0.588651416746      0.304522214137
   8865.905999772722      0.738316605256      0.738316605256      0.307870916916
   8865.933359796456      0.761953329406      0.761953329406      0.266258433573
   8865.960719820190      0.595274670789      0.595274670789      0.215039810331
   8865.988079843924      0.378003034886      0.378003034886      0.181082157708
   8866.015439867659      0.276611114451      0.276611114451      0.179825460936
   8866.042799891393      0.338707109348      0.338707109348      0.223366163311
   8866.070159915127      0.475633134431      0.475633134431      0.277180275806
   8866.097519938861      0.562480161637      0.562480161637      0.283042551759
```

In the strongest row the mean of xx, yy and zz is 0.597, so before any further broadening σ = 8865.9 eV × (0.597/3e+06) × 682 Å³/(ħc = 1973.3 eV Å) = 0.061 Mb, as 1 Å² is 100 Mb. The table's scale differs from the bands' by a constant, and on theirs that row is at 15.21 eV.

With the PAW file's arbitrary constant, the hole changes the energy by (-957.736) − (-496.595) = -461.141 eV, and the lowest empty level is at 5.122 eV, with the Fermi level at 5.115. So on the scale with that constant, which isn't the photon's energy, the transitions begin at -461.134 eV. This site stands for Cu1.

A hole in Cu2's 1s shell, on a 4×4×4 mesh. The settings with the hole are below, and then the last cycles without it and with it.

```
ENCUT = 450
LREAL = Auto
NBANDS = 203
ISMEAR = 0
SIGMA = 0.1
ISPIN = 2
NELECT = 369.0
METAGGA = R2SCAN
ICORELEVEL = 2
CLNT = 1
CLN = 1
CLL = 0
CLZ = 1

       N       E                     dE             d eps       ncg     rms          rms(c)
DAV:  25    -0.496685958072E+03   -0.47858E-03   -0.65759E-04 22720   0.176E-01    0.203E-02
DAV:  26    -0.496685981731E+03   -0.23659E-04   -0.48490E-05 10910   0.648E-02
   1 F= -.49668598E+03 E0= -.49656982E+03  d E =-.232321E+00  mag=    -0.1373
the core state eigenenergies are
   1-  1s  -8905.0282  2s  -1075.2936  2p   -930.9574

       N       E                     dE             d eps       ncg     rms          rms(c)
DAV:  13    -0.957868722898E+03    0.40428E-04   -0.34730E-04 22580   0.179E-01    0.520E-02
DAV:  14    -0.957868701065E+03    0.21833E-04   -0.25860E-04 19440   0.185E-01
   1 F= -.95786870E+03 E0= -.95776872E+03  d E =-.199963E+00  mag=    -0.0632
```

The transitions use 600 bands on a 5×5×5 mesh, and are amplified 3e+06 times. These are VASP's rows round the strongest, with the energy in eV on its own scale and ε₂ along xx, yy and zz, cut of the off-diagonal columns, which aren't used:

```
   8866.471575070562      0.234603214020      0.234603214020      0.380895460667
   8866.498934821397      0.226295326639      0.226295326639      0.406373418351
   8866.526294572232      0.254112194322      0.254112194322      0.401040550123
   8866.553654323066      0.298956623297      0.298956623297      0.392760158157
   8866.581014073903      0.333574934905      0.333574934905      0.424312577103
   8866.608373824738      0.388781938674      0.388781938674      0.499880243980
   8866.635733575573      0.459724785886      0.459724785886      0.534963785508
   8866.663093326408      0.479499137050      0.479499137050      0.463127682227
   8866.690453077244      0.433968551779      0.433968551779      0.346608562607
   8866.717812828079      0.368100095241      0.368100095241      0.271500838532
   8866.745172578914      0.316432695162      0.316432695162      0.251544582215
   8866.772532329749      0.284760256768      0.284760256768      0.264343943288
   8866.799892080586      0.269879238480      0.269879238480      0.307967667792
```

In the strongest row the mean of xx, yy and zz is 0.485, so before any further broadening σ = 8866.6 eV × (0.485/3e+06) × 682 Å³/(ħc = 1973.3 eV Å) = 0.0495 Mb, as 1 Å² is 100 Mb. The table's scale differs from the bands' by a constant, and on theirs that row is at 15.91 eV.

With the PAW file's arbitrary constant, the hole changes the energy by (-957.769) − (-496.570) = -461.199 eV, and the lowest empty level is at 5.125 eV, with the Fermi level at 5.121. So on the scale with that constant, which isn't the photon's energy, the transitions begin at -461.195 eV. This site stands for Cu2.

A hole in Se1's 1s shell, on a 4×4×4 mesh. The settings with the hole are below, and then the last cycles without it and with it.

```
ENCUT = 450
LREAL = Auto
NBANDS = 199
ISMEAR = 0
SIGMA = 0.1
ISPIN = 2
METAGGA = R2SCAN
ICORELEVEL = 2
CLNT = 2
CLN = 1
CLL = 0
CLZ = 1
NELECT = 361.0

       N       E                     dE             d eps       ncg     rms          rms(c)
DAV:  25    -0.496699362754E+03    0.52892E-04   -0.39713E-04 22380   0.134E-01    0.166E-02
DAV:  26    -0.496699402258E+03   -0.39505E-04   -0.25064E-04 19880   0.882E-02
   1 F= -.49669940E+03 E0= -.49658321E+03  d E =-.232375E+00  mag=     0.0214
the core state eigenenergies are
  25-  1s -12568.1412  2s  -1622.1354  2p  -1430.0360  3s   -214.1450  3p   -152.8330
       3d    -51.0814

       N       E                     dE             d eps       ncg     rms          rms(c)
DAV:  12    -0.189499064884E+03   -0.21465E-05   -0.12858E-03 31000   0.273E-01    0.496E-02
DAV:  13    -0.189499067130E+03   -0.22467E-05   -0.17016E-04 16400   0.140E-01
   1 F= -.18949907E+03 E0= -.18940053E+03  d E =-.197075E+00  mag=     0.0110
```

The transitions use 600 bands on a 5×5×5 mesh, and are amplified 6e+06 times. These are VASP's rows round the strongest, with the energy in eV on its own scale and ε₂ along xx, yy and zz, cut of the off-diagonal columns, which aren't used:

```
  12514.143953074994      0.530269749177      0.530269749177      0.488872575507
  12514.168242409973      0.563017787325      0.563017787325      0.548313579743
  12514.192531744953      0.649476779154      0.649476779154      0.633274954306
  12514.216821079932      0.757772705924      0.757772705924      0.717032841676
  12514.241110414912      0.860716603464      0.860716603464      0.809586608014
  12514.265399749891      0.917474985349      0.917474985349      0.906780781586
  12514.289689084870      0.893136000192      0.893136000192      0.955762850585
  12514.313978419850      0.817363246245      0.817363246245      0.928988925332
  12514.338267754829      0.747451383989      0.747451383989      0.854841826977
  12514.362557089808      0.681544433612      0.681544433612      0.749035843357
  12514.386846424788      0.597684910357      0.597684910357      0.623793428818
  12514.411135759767      0.514939713257      0.514939713257      0.529410014589
  12514.435425094745      0.459016350724      0.459016350724      0.497535455986
```

In the strongest row the mean of xx, yy and zz is 0.914, so before any further broadening σ = 12514.3 eV × (0.914/6e+06) × 682 Å³/(ħc = 1973.3 eV Å) = 0.0659 Mb, as 1 Å² is 100 Mb. The table's scale differs from the bands' by a constant, and on theirs that row is at 10.75 eV.

With the PAW file's arbitrary constant, the hole changes the energy by (-189.401) − (-496.583) = 307.183 eV, and the lowest empty level is at 5.091 eV, with the Fermi level at 5.088. So on the scale with that constant, which isn't the photon's energy, the transitions begin at 307.186 eV. This site stands for Se1.

### CuSe2, a competing phase

Within 0.02 Å its space group is Pa-3, and its cell of 12 atoms has these vectors in Å, which fix x, y and z: a₁ = (6.0979, 0.0000, 0.0000); a₂ = (0.0000, 6.0979, 0.0000); a₃ = (0.0000, 0.0000, 6.0979). Each atom's number in VASP's tables for this cell (a supercell has its own), its site and its fractional coordinates are:

(This output is printed above, under “Field gradients at the nuclei of MgCu2Se3O8, polymorph S2”.)

| Site | Atoms in the cell | Neighbours (within 1.2 times either atom's nearest, as they are or scaled by covalent radii, with no atom but hydrogen between; a cation among anions lists only those) |
| --- | --- | --- |
| Cu1 | 4 | 6 Se at 2.56 Å |
| Se1 | 8 | 1 Se at 2.34 Å; 3 Cu at 2.56 Å |

Its holes are made in a supercell of 24 atoms, in which a hole's images lie at least 8.6 Å away. It has no gap, so the electron stays in the cell, at the Fermi level.

A hole in Cu1's 1s shell, on a 5×5×5 mesh. The settings with the hole are below, and then the last cycles without it and with it.

```
ENCUT = 450
LREAL = Auto
NBANDS = 107
ISMEAR = 0
SIGMA = 0.1
NELECT = 193.0
METAGGA = R2SCAN
ICORELEVEL = 2
CLNT = 1
CLN = 1
CLL = 0
CLZ = 1

       N       E                     dE             d eps       ncg     rms          rms(c)
DAV:  10    -0.318674235390E+03   -0.37064E-04   -0.50783E-04  7324   0.198E-01    0.258E-02
DAV:  11    -0.318674219892E+03    0.15497E-04   -0.16265E-05  3220   0.115E-01
   1 F= -.31867422E+03 E0= -.31864215E+03  d E =-.641314E-01
the core state eigenenergies are
   1-  1s  -8905.1974  2s  -1075.4284  2p   -931.0947

       N       E                     dE             d eps       ncg     rms          rms(c)
DAV:  13    -0.780004342574E+03    0.11782E-04   -0.31972E-04  6084   0.271E-01    0.586E-02
DAV:  14    -0.780004318867E+03    0.23707E-04   -0.23570E-04  6828   0.369E-01
   1 F= -.78000432E+03 E0= -.77996967E+03  d E =-.692920E-01
```

The transitions use 360 bands on a 6×6×6 mesh, and are amplified 3e+06 times. These are VASP's rows round the strongest, with the energy in eV on its own scale and ε₂ along xx, yy and zz, cut of the off-diagonal columns, which aren't used:

```
   8862.325206928037      0.611948785272      0.611948785272      0.611948785272
   8862.352484654615      0.697210471284      0.697210471284      0.697210471284
   8862.379762381195      0.810263453962      0.810263453962      0.810263453962
   8862.407040107775      0.921390397651      0.921390397651      0.921390397651
   8862.434317834353      1.062843297455      1.062843297455      1.062843297455
   8862.461595560933      1.296466597207      1.296466597207      1.296466597207
   8862.488873287512      1.516003577324      1.516003577324      1.516003577324
   8862.516151014092      1.479678971663      1.479678971663      1.479678971663
   8862.543428740670      1.168508123229      1.168508123229      1.168508123229
   8862.570706467250      0.893318821643      0.893318821643      0.893318821643
   8862.597984193828      0.852304488424      0.852304488424      0.852304488424
   8862.625261920408      0.931124195007      0.931124195007      0.931124195007
   8862.652539646986      0.986059096077      0.986059096077      0.986059096077
```

In the strongest row the mean of xx, yy and zz is 1.52, so before any further broadening σ = 8862.5 eV × (1.52/3e+06) × 453 Å³/(ħc = 1973.3 eV Å) = 0.103 Mb, as 1 Å² is 100 Mb. The table's scale differs from the bands' by a constant, and on theirs that row is at 11.76 eV.

With the PAW file's arbitrary constant, the hole changes the energy by (-779.970) − (-318.642) = -461.328 eV, and the lowest empty level is at 5.155 eV, with the Fermi level at 5.149. So on the scale with that constant, which isn't the photon's energy, the transitions begin at -461.322 eV. This site stands for Cu1.

A hole in Se1's 1s shell, on a 5×5×5 mesh. The settings with the hole are below, and then the last cycles without it and with it.

```
ENCUT = 450
LREAL = Auto
NBANDS = 103
ISMEAR = 0
SIGMA = 0.1
METAGGA = R2SCAN
ICORELEVEL = 2
CLNT = 2
CLN = 1
CLL = 0
CLZ = 1
NELECT = 185.0

       N       E                     dE             d eps       ncg     rms          rms(c)
DAV:  12    -0.318693149580E+03    0.32022E-04   -0.25262E-04  4780   0.317E-01    0.204E-02
DAV:  13    -0.318693144650E+03    0.49301E-05   -0.52849E-05  3316   0.129E-01
   1 F= -.31869314E+03 E0= -.31866110E+03  d E =-.640904E-01
the core state eigenenergies are
   9-  1s -12568.4359  2s  -1622.4277  2p  -1430.3296  3s   -214.4163  3p   -153.1045
       3d    -51.3525

       N       E                     dE             d eps       ncg     rms          rms(c)
DAV:  12    -0.112464176961E+02    0.30799E-04   -0.55244E-04  6756   0.310E-01    0.534E-02
DAV:  13    -0.112463947270E+02    0.22969E-04   -0.14315E-04  4756   0.100E-01
   1 F= -.11246395E+02 E0= -.11212523E+02  d E =-.677443E-01
```

The transitions use 360 bands on a 6×6×6 mesh, and are amplified 6e+06 times. These are VASP's rows round the strongest, with the energy in eV on its own scale and ε₂ along xx, yy and zz, cut of the off-diagonal columns, which aren't used:

```
  12509.387644354432      1.427269684322      1.427269684322      1.427269684322
  12509.411888771529      2.026755937848      2.026755937848      2.026755937848
  12509.436133188625      3.163563800371      3.163563800371      3.163563800371
  12509.460377605719      5.084331677825      5.084331677825      5.084331677825
  12509.484622022816      7.875294777446      7.875294777446      7.875294777446
  12509.508866439912     10.810889524647     10.810889524647     10.810889524647
  12509.533110857006     11.896259467455     11.896259467455     11.896259467455
  12509.557355274103      9.921007412294      9.921007412294      9.921007412294
  12509.581599691199      6.283158609878      6.283158609878      6.283158609878
  12509.605844108293      3.136442994129      3.136442994129      3.136442994129
  12509.630088525390      1.317601777137      1.317601777137      1.317601777137
  12509.654332942486      0.531169014608      0.531169014608      0.531169014608
  12509.678577359580      0.241021702116      0.241021702116      0.241021702116
```

In the strongest row the mean of xx, yy and zz is 11.9, so before any further broadening σ = 12509.5 eV × (11.9/6e+06) × 453 Å³/(ħc = 1973.3 eV Å) = 0.57 Mb, as 1 Å² is 100 Mb. The table's scale differs from the bands' by a constant, and on theirs that row is at 5.99 eV.

With the PAW file's arbitrary constant, the hole changes the energy by (-11.213) − (-318.661) = 307.449 eV, and the lowest empty level is at 5.105 eV, with the Fermi level at 5.107. So on the scale with that constant, which isn't the photon's energy, the transitions begin at 307.447 eV. This site stands for Se1.

### The spectra

Each is the mean over directions and sites, broadened by a Gaussian of 0.7 eV and a Lorentzian of 0.4 eV. Energies are counted from where the reference's curve first reaches half its greatest height. Two crystals' maxima need not be the same features. So the reference's whole curve is moved, in steps of 0.01 eV up to 4 either way, and scaled, until it fits the other best by least squares, leaving out the last 4 eV. The misfit is the root mean square of what is left, as a share of the curve's own, and the shift is given only where that is under 15%. Transitions are kept up to 20 eV above the lowest empty level, or until bands run out, so an edge with weak low states ends soon after its main peak. A charged cell's images would raise a tightly bound final state by their energy and lower a free one by as much, so they aren't corrected for. The error bar is the largest of the difference between two crystals' image energies, the fit's own uncertainty, taken as half the range of shifts whose misfit is within a tenth of the best, and the spectra's step of 0.05 eV. In S2 these sites' edges stand in for their element's other sites: O2, O3, O6 and O16 (of 16 sites); Mg2 and Mg3 (of 4 sites); Se1, Se2 and Se5 (of 6 sites). A hole on Cu closes or all but closes the gap in CuSeO3, so its charge may spread there. A hole on Se closes or all but closes the gap in MgCu2Se3O8, so its charge may spread there.

#### O

The curves' zero, the half height of CuSeO3's, lies at -124.65 eV on the scale with the file's constant. The cross-sections are in Mb per atom.

| Energy (eV) | MgCu2Se3O8 (S2) | CuSeO3 | MgSeO3 |
| --- | --- | --- | --- |
| -5.10 | 0.00536 | 0.00527 | 0.00543 |
| -4.85 | 0.00633 | 0.00613 | 0.00657 |
| -4.60 | 0.00753 | 0.00732 | 0.00753 |
| -4.35 | 0.00887 | 0.00875 | 0.00862 |
| -4.10 | 0.0104 | 0.0106 | 0.0102 |
| -3.85 | 0.012 | 0.0128 | 0.0119 |
| -3.60 | 0.0139 | 0.0158 | 0.0138 |
| -3.35 | 0.0161 | 0.0201 | 0.0162 |
| -3.10 | 0.0188 | 0.0275 | 0.0192 |
| -2.85 | 0.0222 | 0.0422 | 0.0228 |
| -2.60 | 0.0265 | 0.073 | 0.0275 |
| -2.35 | 0.0321 | 0.123 | 0.0338 |
| -2.10 | 0.0397 | 0.171 | 0.0425 |
| -1.85 | 0.0506 | 0.188 | 0.0556 |
| -1.60 | 0.0674 | 0.179 | 0.0765 |
| -1.35 | 0.097 | 0.167 | 0.115 |
| -1.10 | 0.157 | 0.161 | 0.197 |
| -0.85 | 0.285 | 0.166 | 0.399 |
| -0.60 | 0.519 | 0.207 | 0.828 |
| -0.35 | 0.876 | 0.35 | 1.42 |
| -0.10 | 1.33 | 0.701 | 1.74 |
| +0.15 | 1.7 | 1.25 | 1.5 |
| +0.40 | 1.71 | 1.62 | 1.02 |
| +0.65 | 1.42 | 1.49 | 0.747 |
| +0.90 | 1.14 | 1.1 | 0.682 |
| +1.15 | 1 | 0.865 | 0.656 |
| +1.40 | 0.931 | 0.836 | 0.639 |
| +1.65 | 0.852 | 0.863 | 0.656 |
| +1.90 | 0.757 | 0.864 | 0.651 |
| +2.15 | 0.669 | 0.837 | 0.601 |
| +2.40 | 0.603 | 0.802 | 0.548 |
| +2.65 | 0.559 | 0.757 | 0.498 |
| +2.90 | 0.531 | 0.693 | 0.422 |
| +3.15 | 0.504 | 0.622 | 0.334 |
| +3.40 | 0.471 | 0.566 | 0.271 |
| +3.65 | 0.438 | 0.528 | 0.244 |
| +3.90 | 0.408 | 0.502 | 0.241 |
| +4.15 | 0.377 | 0.484 | 0.246 |
| +4.40 | 0.345 | 0.482 | 0.247 |
| +4.65 | 0.323 | 0.505 | 0.243 |
| +4.90 | 0.311 | 0.551 | 0.242 |
| +5.15 | 0.3 | 0.618 | 0.253 |
| +5.40 | 0.284 | 0.7 | 0.281 |
| +5.65 | 0.269 | 0.756 | 0.339 |
| +5.90 | 0.261 | 0.753 | 0.439 |
| +6.15 | 0.267 | 0.702 | 0.572 |
| +6.40 | 0.297 | 0.633 | 0.698 |
| +6.65 | 0.353 | 0.558 | 0.793 |
| +6.90 | 0.422 | 0.483 | 0.867 |
| +7.15 | 0.491 | 0.419 | 0.93 |
| +7.40 | 0.56 | 0.39 | 0.983 |
| +7.65 | 0.625 | 0.406 | 1.02 |
| +7.90 | 0.684 | 0.45 | 1.05 |
| +8.15 | 0.733 | 0.496 | 1.08 |
| +8.40 | 0.766 | 0.534 | 1.09 |
| +8.65 | 0.784 | 0.55 | 1.07 |
| +8.90 | 0.794 | 0.538 | 1.02 |
| +9.15 | 0.8 | 0.52 | 0.936 |
| +9.40 | 0.798 | 0.534 | 0.845 |
| +9.65 | 0.783 | 0.593 | 0.764 |
| +9.90 | 0.754 | 0.666 | 0.709 |
| +10.15 | 0.713 | 0.704 | 0.676 |
| +10.40 | 0.669 | 0.69 | 0.646 |
| +10.65 | 0.626 | 0.644 | 0.608 |
| +10.90 | 0.587 | 0.59 | 0.571 |
| +11.15 | 0.558 | 0.543 | 0.544 |
| +11.40 | 0.541 | 0.508 | 0.525 |
| +11.65 | 0.534 | 0.489 | 0.509 |
| +11.90 | 0.532 | 0.486 | 0.497 |
| +12.15 | 0.534 | 0.486 | 0.488 |
| +12.40 | 0.541 | 0.485 | 0.475 |
| +12.65 | 0.549 | 0.479 | 0.455 |
| +12.90 | 0.55 | 0.465 | 0.428 |
| +13.15 | 0.535 | 0.443 | 0.403 |
| +13.40 | 0.506 | 0.418 | 0.383 |
| +13.65 | 0.474 | 0.396 | 0.37 |
| +13.90 | 0.446 | 0.382 | 0.361 |
| +14.15 | 0.424 | 0.38 | 0.351 |
| +14.40 | 0.406 | 0.394 | 0.338 |
| +14.65 | 0.388 | 0.417 | 0.327 |
| +14.90 | 0.372 | 0.435 | 0.321 |
| +15.15 | 0.363 | 0.436 | 0.323 |
| +15.40 | 0.359 | 0.427 | 0.329 |
| +15.65 | 0.357 | 0.422 | 0.337 |
| +15.90 | 0.359 | 0.434 | 0.342 |
| +16.15 | 0.362 | 0.459 | 0.34 |
| +16.40 | 0.363 | 0.486 | 0.336 |
| +16.65 | 0.361 | 0.501 | 0.338 |
| +16.90 | 0.357 |  | 0.35 |
| +17.15 | 0.353 |  | 0.369 |
| +17.40 | 0.352 |  | 0.389 |
| +17.65 | 0.355 |  | 0.403 |
| +17.90 | 0.359 |  | 0.407 |
| +18.15 | 0.362 |  | 0.404 |
| +18.40 | 0.365 |  | 0.397 |

#### Mg

The curves' zero, the half height of MgSeO3's, lies at -323.94 eV on the scale with the file's constant. The cross-sections are in Mb per atom.

| Energy (eV) | MgCu2Se3O8 (S2) | MgSeO3 |
| --- | --- | --- |
| -7.70 | 0.000654 | 0.000559 |
| -7.45 | 0.000792 | 0.000695 |
| -7.20 | 0.000941 | 0.000849 |
| -6.95 | 0.00111 | 0.00103 |
| -6.70 | 0.00131 | 0.00123 |
| -6.45 | 0.00156 | 0.00149 |
| -6.20 | 0.00188 | 0.0018 |
| -5.95 | 0.00235 | 0.00229 |
| -5.70 | 0.003 | 0.00299 |
| -5.45 | 0.00408 | 0.00403 |
| -5.20 | 0.00608 | 0.00574 |
| -4.95 | 0.00983 | 0.00903 |
| -4.70 | 0.016 | 0.0153 |
| -4.45 | 0.0249 | 0.026 |
| -4.20 | 0.036 | 0.0409 |
| -3.95 | 0.0492 | 0.0558 |
| -3.70 | 0.0632 | 0.0649 |
| -3.45 | 0.0753 | 0.0672 |
| -3.20 | 0.0839 | 0.0665 |
| -2.95 | 0.0889 | 0.0656 |
| -2.70 | 0.0904 | 0.0663 |
| -2.45 | 0.0926 | 0.0712 |
| -2.20 | 0.0981 | 0.0821 |
| -1.95 | 0.102 | 0.0973 |
| -1.70 | 0.1 | 0.112 |
| -1.45 | 0.094 | 0.121 |
| -1.20 | 0.0869 | 0.124 |
| -0.95 | 0.0834 | 0.126 |
| -0.70 | 0.0857 | 0.135 |
| -0.45 | 0.0941 | 0.159 |
| -0.20 | 0.107 | 0.202 |
| +0.05 | 0.119 | 0.251 |
| +0.30 | 0.134 | 0.284 |
| +0.55 | 0.161 | 0.296 |
| +0.80 | 0.21 | 0.306 |
| +1.05 | 0.292 | 0.333 |
| +1.30 | 0.39 | 0.374 |
| +1.55 | 0.456 | 0.416 |
| +1.80 | 0.466 | 0.449 |
| +2.05 | 0.454 | 0.469 |
| +2.30 | 0.454 | 0.477 |
| +2.55 | 0.467 | 0.478 |
| +2.80 | 0.481 | 0.472 |
| +3.05 | 0.491 | 0.453 |
| +3.30 | 0.493 | 0.429 |
| +3.55 | 0.485 | 0.414 |
| +3.80 | 0.464 | 0.408 |
| +4.05 | 0.439 | 0.404 |
| +4.30 | 0.434 | 0.402 |
| +4.55 | 0.454 | 0.4 |
| +4.80 | 0.477 | 0.396 |
| +5.05 | 0.48 | 0.389 |
| +5.30 | 0.461 | 0.38 |
| +5.55 | 0.425 | 0.366 |
| +5.80 | 0.38 | 0.345 |
| +6.05 | 0.335 | 0.317 |
| +6.30 | 0.296 | 0.286 |
| +6.55 | 0.265 | 0.259 |
| +6.80 | 0.245 | 0.237 |
| +7.05 | 0.235 | 0.221 |
| +7.30 | 0.228 | 0.209 |
| +7.55 | 0.22 | 0.201 |
| +7.80 | 0.209 | 0.192 |
| +8.05 | 0.196 | 0.183 |
| +8.30 | 0.183 | 0.172 |
| +8.55 | 0.17 | 0.163 |
| +8.80 | 0.158 | 0.158 |
| +9.05 | 0.147 | 0.154 |
| +9.30 | 0.138 | 0.151 |
| +9.55 | 0.132 | 0.149 |
| +9.80 | 0.129 | 0.146 |
| +10.05 | 0.13 | 0.145 |
| +10.30 | 0.135 | 0.145 |
| +10.55 | 0.143 | 0.146 |
| +10.80 | 0.151 | 0.149 |
| +11.05 | 0.157 | 0.152 |
| +11.30 | 0.159 | 0.155 |
| +11.55 | 0.16 | 0.157 |
| +11.80 | 0.16 | 0.157 |
| +12.05 | 0.159 | 0.155 |
| +12.30 | 0.156 | 0.151 |
| +12.55 | 0.151 | 0.148 |
| +12.80 | 0.147 | 0.146 |
| +13.05 | 0.148 | 0.143 |
| +13.30 | 0.15 | 0.141 |
| +13.55 | 0.149 | 0.141 |
| +13.80 | 0.143 | 0.14 |
| +14.05 | 0.136 | 0.138 |
| +14.30 |  | 0.136 |

#### Cu

The curves' zero, the half height of CuSeO3's, lies at -453.81 eV on the scale with the file's constant. The cross-sections are in Mb per atom.

| Energy (eV) | MgCu2Se3O8 (S2) | CuSeO3 | Cu3Se2 | CuSe2 |
| --- | --- | --- | --- | --- |
| -11.75 | 0 | 0 | 0 | 0 |
| -11.50 | 0 | 0 | 0 | 0 |
| -11.25 | 0.0000383 | 0 | 0 | 0 |
| -11.00 | 0.0000564 | 0 | 0 | 0 |
| -10.75 | 0.0000748 | 0 | 0 | 0 |
| -10.50 | 0.000096 | 0 | 0 | 0 |
| -10.25 | 0.000117 | 0 | 0 | 0 |
| -10.00 | 0.00014 | 0 | 0.0000434 | 0 |
| -9.75 | 0.000165 | 0 | 0.0000593 | 0 |
| -9.50 | 0.000195 | 0 | 0.0000764 | 0 |
| -9.25 | 0.000233 | 0.0000541 | 0.000098 | 0.0000601 |
| -9.00 | 0.00028 | 0.0000828 | 0.000122 | 0.0000792 |
| -8.75 | 0.000335 | 0.000105 | 0.000154 | 0.000113 |
| -8.50 | 0.000399 | 0.00012 | 0.000198 | 0.000178 |
| -8.25 | 0.000479 | 0.000154 | 0.000277 | 0.000319 |
| -8.00 | 0.000584 | 0.000238 | 0.000433 | 0.000617 |
| -7.75 | 0.000729 | 0.000361 | 0.00071 | 0.0011 |
| -7.50 | 0.000948 | 0.000468 | 0.00105 | 0.00157 |
| -7.25 | 0.00132 | 0.000491 | 0.00124 | 0.00171 |
| -7.00 | 0.00208 | 0.000416 | 0.00117 | 0.00145 |
| -6.75 | 0.00356 | 0.000308 | 0.001 | 0.00112 |
| -6.50 | 0.0058 | 0.000241 | 0.000952 | 0.000991 |
| -6.25 | 0.00835 | 0.000231 | 0.00112 | 0.00123 |
| -6.00 | 0.0115 | 0.000265 | 0.00157 | 0.00194 |
| -5.75 | 0.0164 | 0.000336 | 0.00242 | 0.00295 |
| -5.50 | 0.0217 | 0.000463 | 0.0038 | 0.00365 |
| -5.25 | 0.0246 | 0.000719 | 0.00572 | 0.00356 |
| -5.00 | 0.0249 | 0.00125 | 0.00811 | 0.00286 |
| -4.75 | 0.0239 | 0.00218 | 0.0108 | 0.00211 |
| -4.50 | 0.0225 | 0.00333 | 0.0133 | 0.00166 |
| -4.25 | 0.021 | 0.00419 | 0.0155 | 0.00159 |
| -4.00 | 0.0204 | 0.00458 | 0.0174 | 0.00186 |
| -3.75 | 0.0212 | 0.00485 | 0.0185 | 0.00251 |
| -3.50 | 0.0228 | 0.00536 | 0.0189 | 0.0037 |
| -3.25 | 0.024 | 0.00614 | 0.0189 | 0.00562 |
| -3.00 | 0.0239 | 0.00688 | 0.0189 | 0.00815 |
| -2.75 | 0.0226 | 0.00734 | 0.0198 | 0.0106 |
| -2.50 | 0.0212 | 0.00789 | 0.0215 | 0.0128 |
| -2.25 | 0.0205 | 0.00886 | 0.0235 | 0.016 |
| -2.00 | 0.0206 | 0.00965 | 0.0248 | 0.0224 |
| -1.75 | 0.0209 | 0.00949 | 0.0254 | 0.0317 |
| -1.50 | 0.0206 | 0.00878 | 0.0258 | 0.0405 |
| -1.25 | 0.0197 | 0.00877 | 0.0261 | 0.0468 |
| -1.00 | 0.0187 | 0.01 | 0.0257 | 0.0511 |
| -0.75 | 0.0186 | 0.0123 | 0.0244 | 0.0532 |
| -0.50 | 0.0198 | 0.0156 | 0.0224 | 0.0523 |
| -0.25 | 0.0221 | 0.0197 | 0.0206 | 0.0491 |
| +0.00 | 0.0239 | 0.024 | 0.0197 | 0.0445 |
| +0.25 | 0.0242 | 0.0275 | 0.0199 | 0.0399 |
| +0.50 | 0.0236 | 0.0287 | 0.021 | 0.0366 |
| +0.75 | 0.0228 | 0.0264 | 0.0223 | 0.0344 |
| +1.00 | 0.0217 | 0.0215 | 0.0237 | 0.0322 |
| +1.25 | 0.0203 | 0.0165 | 0.025 | 0.0301 |
| +1.50 | 0.0192 | 0.0129 | 0.026 | 0.0294 |
| +1.75 | 0.019 | 0.0116 | 0.0273 | 0.0298 |
| +2.00 | 0.0197 | 0.0127 | 0.029 | 0.0299 |
| +2.25 | 0.0215 | 0.0159 | 0.0308 | 0.0289 |
| +2.50 | 0.0239 | 0.0196 | 0.0323 | 0.0269 |
| +2.75 | 0.0258 | 0.0218 | 0.033 | 0.0245 |
| +3.00 | 0.0266 | 0.0219 | 0.0329 | 0.0231 |
| +3.25 | 0.0264 | 0.0215 | 0.0324 | 0.0231 |
| +3.50 | 0.0257 | 0.0234 | 0.0315 | 0.0243 |
| +3.75 | 0.0251 | 0.0289 | 0.0305 | 0.0262 |
| +4.00 | 0.0252 | 0.0358 | 0.0296 | 0.0283 |
| +4.25 | 0.0257 | 0.0409 | 0.029 | 0.0301 |
| +4.50 | 0.0262 | 0.0423 | 0.0284 | 0.031 |
| +4.75 | 0.0262 | 0.0411 | 0.0274 | 0.0307 |
| +5.00 | 0.026 | 0.0391 | 0.0267 | 0.0296 |
| +5.25 | 0.0258 | 0.0374 | 0.027 | 0.0283 |
| +5.50 | 0.0261 | 0.036 | 0.0282 | 0.0271 |
| +5.75 | 0.027 | 0.0347 | 0.0292 | 0.0264 |
| +6.00 | 0.0281 | 0.034 | 0.0292 | 0.0262 |
| +6.25 | 0.0293 | 0.0341 | 0.0288 | 0.0262 |
| +6.50 | 0.0304 | 0.035 | 0.0283 | 0.0262 |
| +6.75 | 0.0314 | 0.0359 | 0.0276 | 0.0264 |
| +7.00 | 0.0324 | 0.0359 | 0.0262 | 0.0263 |
| +7.25 | 0.033 | 0.0359 | 0.025 | 0.0257 |
| +7.50 | 0.0333 | 0.0362 | 0.0247 | 0.0248 |
| +7.75 | 0.0332 | 0.0366 | 0.025 | 0.0246 |
| +8.00 | 0.0331 | 0.0372 | 0.0253 | 0.0247 |
| +8.25 | 0.0332 | 0.0391 | 0.0258 | 0.0249 |
| +8.50 | 0.0338 | 0.0425 | 0.0264 | 0.0251 |
| +8.75 | 0.0348 | 0.046 | 0.0268 | 0.025 |
| +9.00 | 0.0356 | 0.0476 | 0.0266 | 0.0246 |
| +9.25 | 0.0357 | 0.0468 | 0.0261 | 0.0242 |
| +9.50 | 0.0353 | 0.0448 | 0.0259 | 0.0237 |
| +9.75 | 0.0347 | 0.0424 | 0.0259 | 0.023 |
| +10.00 | 0.0343 | 0.0403 | 0.0257 | 0.0222 |
| +10.25 | 0.0338 |  | 0.0254 | 0.0214 |
| +10.50 | 0.0332 |  | 0.0248 | 0.0204 |
| +10.75 | 0.0325 |  | 0.0239 | 0.0195 |
| +11.00 | 0.0317 |  | 0.023 | 0.0188 |
| +11.25 | 0.0306 |  | 0.0222 | 0.0187 |
| +11.50 | 0.0294 |  | 0.0216 |  |
| +11.75 | 0.0283 |  |  |  |
| +12.00 | 0.0277 |  |  |  |
| +12.25 | 0.0275 |  |  |  |
| +12.50 | 0.0272 |  |  |  |

#### Se

The curves' zero, the half height of CuSeO3's, lies at 311.92 eV on the scale with the file's constant. The cross-sections are in Mb per atom.

| Energy (eV) | MgCu2Se3O8 (S2) | CuSeO3 | MgSeO3 | Cu3Se2 | CuSe2 |
| --- | --- | --- | --- | --- | --- |
| -7.75 | 0 | 0 | 0 | 0.00008 | 0.000442 |
| -7.50 | 0 | 0 | 0 | 0.000106 | 0.000506 |
| -7.25 | 0 | 0 | 0 | 0.000139 | 0.000583 |
| -7.00 | 0 | 0 | 0 | 0.000179 | 0.000679 |
| -6.75 | 0 | 0 | 0 | 0.000233 | 0.000803 |
| -6.50 | 0 | 0 | 0 | 0.0003 | 0.000966 |
| -6.25 | 0 | 0 | 0 | 0.000392 | 0.00119 |
| -6.00 | 0 | 0 | 0.000291 | 0.000536 | 0.00152 |
| -5.75 | 0.000249 | 0 | 0.000442 | 0.000801 | 0.00202 |
| -5.50 | 0.000354 | 0.000252 | 0.000558 | 0.00138 | 0.00286 |
| -5.25 | 0.000414 | 0.000538 | 0.000735 | 0.0026 | 0.0045 |
| -5.00 | 0.000522 | 0.000682 | 0.000881 | 0.00457 | 0.00788 |
| -4.75 | 0.000725 | 0.000777 | 0.00104 | 0.00637 | 0.0141 |
| -4.50 | 0.000882 | 0.000936 | 0.00121 | 0.00667 | 0.0236 |
| -4.25 | 0.00104 | 0.00114 | 0.00142 | 0.00541 | 0.037 |
| -4.00 | 0.00118 | 0.0013 | 0.00162 | 0.00376 | 0.0554 |
| -3.75 | 0.00134 | 0.00147 | 0.00185 | 0.00274 | 0.0715 |
| -3.50 | 0.00153 | 0.00166 | 0.00213 | 0.00259 | 0.0692 |
| -3.25 | 0.00176 | 0.0019 | 0.00248 | 0.00319 | 0.0485 |
| -3.00 | 0.00204 | 0.00219 | 0.00293 | 0.00452 | 0.0282 |
| -2.75 | 0.0024 | 0.00257 | 0.00353 | 0.00673 | 0.0183 |
| -2.50 | 0.00287 | 0.00307 | 0.00435 | 0.01 | 0.0151 |
| -2.25 | 0.00349 | 0.00374 | 0.00552 | 0.0144 | 0.013 |
| -2.00 | 0.00436 | 0.00471 | 0.00731 | 0.0193 | 0.0102 |
| -1.75 | 0.00563 | 0.00624 | 0.0104 | 0.0242 | 0.00733 |
| -1.50 | 0.00764 | 0.009 | 0.0167 | 0.0284 | 0.00525 |
| -1.25 | 0.0113 | 0.0141 | 0.0309 | 0.0317 | 0.00437 |
| -1.00 | 0.019 | 0.0221 | 0.0595 | 0.0341 | 0.00494 |
| -0.75 | 0.0369 | 0.0322 | 0.101 | 0.0356 | 0.00742 |
| -0.50 | 0.0727 | 0.046 | 0.14 | 0.0367 | 0.0123 |
| -0.25 | 0.121 | 0.0734 | 0.167 | 0.0383 | 0.0186 |
| +0.00 | 0.153 | 0.13 | 0.182 | 0.0407 | 0.0236 |
| +0.25 | 0.15 | 0.207 | 0.184 | 0.0428 | 0.0245 |
| +0.50 | 0.135 | 0.25 | 0.17 | 0.0433 | 0.0215 |
| +0.75 | 0.136 | 0.223 | 0.147 | 0.0422 | 0.0178 |
| +1.00 | 0.151 | 0.167 | 0.124 | 0.0399 | 0.0156 |
| +1.25 | 0.148 | 0.134 | 0.103 | 0.037 | 0.0152 |
| +1.50 | 0.116 | 0.116 | 0.0794 | 0.0344 | 0.0156 |
| +1.75 | 0.0746 | 0.086 | 0.0547 | 0.0319 | 0.016 |
| +2.00 | 0.0457 | 0.051 | 0.0331 | 0.0295 | 0.0167 |
| +2.25 | 0.0313 | 0.0281 | 0.0198 | 0.0273 | 0.0184 |
| +2.50 | 0.0248 | 0.0189 | 0.0144 | 0.0257 | 0.0206 |
| +2.75 | 0.0219 | 0.0172 | 0.0132 | 0.0247 | 0.0226 |
| +3.00 | 0.0208 | 0.0184 | 0.0133 | 0.024 | 0.0237 |
| +3.25 | 0.0213 | 0.0197 | 0.0134 | 0.0236 | 0.0241 |
| +3.50 | 0.0229 | 0.0198 | 0.0133 | 0.0232 | 0.0246 |
| +3.75 | 0.0242 | 0.0187 | 0.0126 | 0.0227 | 0.0256 |
| +4.00 | 0.0232 | 0.0169 | 0.0113 | 0.0219 | 0.0264 |
| +4.25 | 0.0197 | 0.0149 | 0.0101 | 0.021 | 0.0266 |
| +4.50 | 0.0158 | 0.0133 | 0.00954 | 0.0206 | 0.0268 |
| +4.75 | 0.0132 | 0.0122 | 0.00956 | 0.0206 | 0.0274 |
| +5.00 | 0.0125 | 0.0112 | 0.00975 | 0.0207 | 0.0279 |
| +5.25 | 0.0127 | 0.00982 | 0.00966 | 0.0208 | 0.0273 |
| +5.50 | 0.0129 | 0.00825 | 0.00917 | 0.0211 | 0.0256 |
| +5.75 | 0.0126 | 0.00709 | 0.00886 | 0.0219 | 0.0236 |
| +6.00 | 0.0115 | 0.00691 | 0.00895 | 0.0228 | 0.0229 |
| +6.25 | 0.00982 | 0.00793 | 0.00945 | 0.0235 | 0.024 |
| +6.50 | 0.00801 | 0.00983 | 0.0104 | 0.0241 | 0.0256 |
| +6.75 | 0.00676 | 0.0123 | 0.0117 | 0.0245 | 0.0265 |
| +7.00 | 0.00629 | 0.0149 | 0.0135 | 0.0241 | 0.0264 |
| +7.25 | 0.00636 | 0.0168 | 0.0154 | 0.0229 | 0.0256 |
| +7.50 | 0.00708 | 0.0175 | 0.0175 | 0.0215 | 0.0245 |
| +7.75 | 0.00859 | 0.0166 | 0.0197 | 0.0207 | 0.0234 |
| +8.00 | 0.0111 | 0.0143 | 0.0217 | 0.0209 | 0.0231 |
| +8.25 | 0.0143 | 0.0116 | 0.0226 | 0.0215 | 0.0233 |
| +8.50 | 0.0176 | 0.00943 | 0.022 | 0.022 | 0.0237 |
| +8.75 | 0.0204 | 0.0083 | 0.021 | 0.022 | 0.0241 |
| +9.00 | 0.0222 | 0.00819 | 0.0209 | 0.0216 | 0.024 |
| +9.25 | 0.0238 | 0.00901 | 0.0218 | 0.0207 | 0.0233 |
| +9.50 | 0.0259 | 0.0104 | 0.0233 | 0.0194 | 0.0224 |
| +9.75 | 0.0287 | 0.0119 | 0.0249 | 0.0181 | 0.0217 |
| +10.00 | 0.0313 | 0.0131 | 0.0261 | 0.0175 | 0.0208 |
| +10.25 | 0.0329 | 0.0141 | 0.0262 | 0.0178 | 0.0197 |
| +10.50 | 0.0329 | 0.0153 | 0.0252 | 0.0185 | 0.0185 |
| +10.75 | 0.032 | 0.0173 | 0.024 | 0.0196 | 0.0176 |
| +11.00 | 0.0307 | 0.0201 | 0.0233 | 0.0211 | 0.0171 |
| +11.25 | 0.0298 | 0.0228 | 0.0233 | 0.0223 | 0.0169 |
| +11.50 | 0.0294 | 0.0245 | 0.0232 | 0.023 | 0.0171 |
| +11.75 | 0.029 | 0.0253 | 0.0228 | 0.0233 | 0.0173 |
| +12.00 | 0.0281 | 0.0258 | 0.0224 | 0.0235 | 0.0173 |
| +12.25 | 0.0268 | 0.0267 | 0.0225 | 0.0237 | 0.017 |
| +12.50 | 0.0256 | 0.0279 | 0.0228 | 0.0237 | 0.0165 |
| +12.75 | 0.0248 | 0.0291 | 0.0227 | 0.0232 | 0.0159 |
| +13.00 | 0.0245 | 0.0293 | 0.0226 | 0.0223 | 0.0156 |
| +13.25 | 0.0242 | 0.0286 | 0.0226 | 0.0209 | 0.0155 |
| +13.50 | 0.0239 | 0.0277 | 0.0228 | 0.0194 | 0.0154 |
| +13.75 | 0.0233 | 0.0269 | 0.0232 | 0.0182 | 0.0155 |
| +14.00 | 0.0225 | 0.0265 | 0.0239 | 0.0175 | 0.0157 |
| +14.25 | 0.0215 | 0.0269 | 0.0248 |  | 0.016 |
| +14.50 | 0.0209 | 0.0276 | 0.0256 |  |  |
| +14.75 | 0.0209 | 0.0282 | 0.0262 |  |  |
| +15.00 | 0.0215 | 0.029 | 0.0262 |  |  |
| +15.25 | 0.0222 | 0.031 | 0.0258 |  |  |
| +15.50 | 0.0228 | 0.0342 | 0.0254 |  |  |
| +15.75 | 0.0232 | 0.0366 | 0.025 |  |  |
| +16.00 | 0.0234 | 0.0362 | 0.0245 |  |  |
| +16.25 | 0.0238 | 0.0332 | 0.0243 |  |  |
| +16.50 | 0.0244 | 0.03 | 0.0248 |  |  |
| +16.75 | 0.0249 | 0.0283 | 0.0256 |  |  |
| +17.00 | 0.0249 | 0.0275 | 0.0261 |  |  |
| +17.25 | 0.0245 | 0.0268 | 0.026 |  |  |
| +17.50 | 0.0236 | 0.0259 | 0.0255 |  |  |
| +17.75 | 0.0226 | 0.0246 | 0.0245 |  |  |
| +18.00 | 0.0213 | 0.0228 | 0.0232 |  |  |
| +18.25 | 0.0202 |  | 0.0217 |  |  |
| +18.50 | 0.0192 |  |  |  |  |

| Element | Phase | Fitted shift (eV) | The fit's uncertainty (eV) | Difference of image energies (eV) |
| --- | --- | --- | --- | --- |
| Mg | MgCu2Se3O8 (S2) | +0.43 | 0.28 | 0.16 |

| Element | Phase | Reference | Up to five most prominent maxima, in eV (height in Mb) | Misfit to the reference (%) | Shift that aligns them (eV) |
| --- | --- | --- | --- | --- | --- |
| O | MgCu2Se3O8 (S2) | CuSeO3 | +0.3 (1.76), +9.2 (0.8) | 27.7 | shapes differ |
| O | CuSeO3 | CuSeO3 | +0.5 (1.64), +5.7 (0.762), +10.2 (0.705) | the reference |  |
| O | MgSeO3 | CuSeO3 | -0.1 (1.74), +8.4 (1.09) | 38.3 | shapes differ |
| Mg | MgCu2Se3O8 (S2) | MgSeO3 | -1.9 (0.102), +1.7 (0.467), +3.2 (0.494), +4.9 (0.481), +11.8 (0.16) | 13.6 | +0.43 ± 0.28 |
| Mg | MgSeO3 | MgSeO3 | +2.4 (0.479) | the reference |  |
| Cu | MgCu2Se3O8 (S2) | CuSeO3 | -5.1 (0.025), -3.1 (0.0241), +0.2 (0.0243), +3.1 (0.0266), +9.1 (0.0357) | 33.1 | shapes differ |
| Cu | CuSeO3 | CuSeO3 | +0.4 (0.0287), +4.5 (0.0423), +9.1 (0.0476) | the reference |  |
| Cu | Cu3Se2 | CuSeO3 | -1.2 (0.0261), +2.9 (0.033), +5.9 (0.0293), +8.8 (0.0268) | 24.0 | shapes differ |
| Cu | CuSe2 | CuSeO3 | -5.4 (0.00371), -0.7 (0.0532), +4.6 (0.0311) | 47.9 | shapes differ |
| Se | MgCu2Se3O8 (S2) | CuSeO3 | +0.1 (0.156), +1.1 (0.153), +10.4 (0.0331) | 30.5 | shapes differ |
| Se | CuSeO3 | CuSeO3 | +0.5 (0.25), +7.5 (0.0175), +15.8 (0.0368) | the reference |  |
| Se | MgSeO3 | CuSeO3 | +0.1 (0.185) | 21.3 | shapes differ |
| Se | Cu3Se2 | CuSeO3 | -4.6 (0.00677), +0.4 (0.0433), +6.8 (0.0245), +8.6 (0.0221), +12.3 (0.0237) | 67.3 | shapes differ |
| Se | CuSe2 | CuSeO3 | -3.7 (0.0734), +0.1 (0.0247), +5.0 (0.0279), +6.8 (0.0266) | 61.6 | shapes differ |

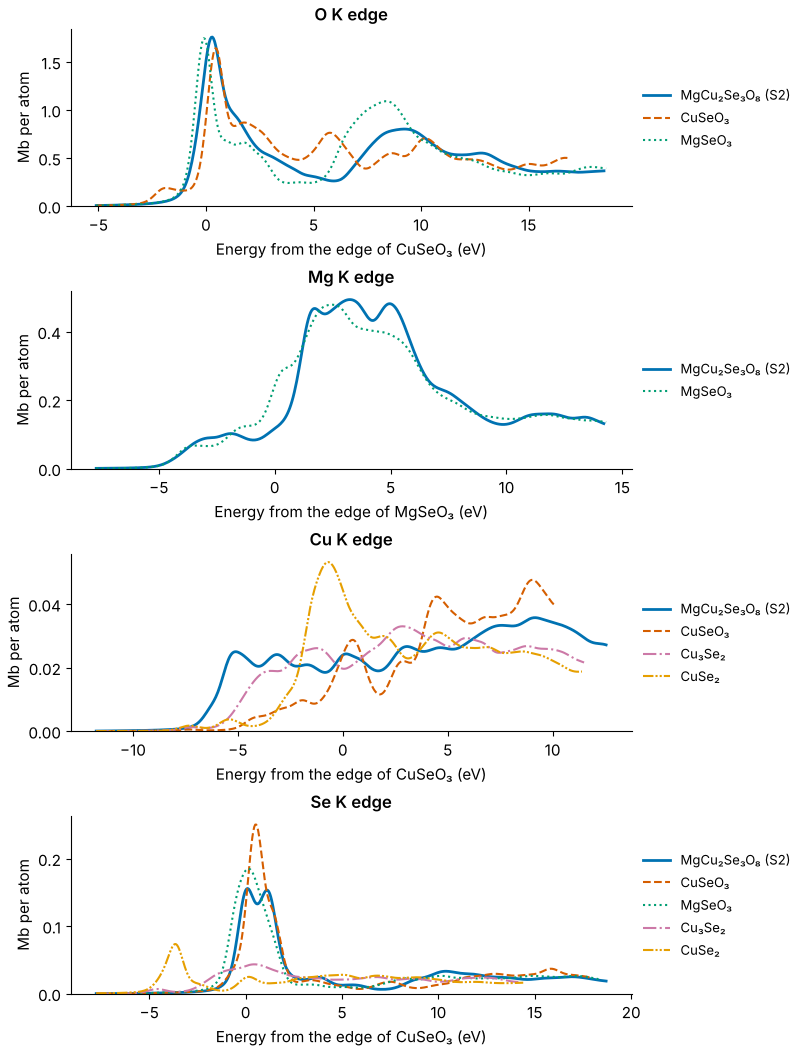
The K edges of a powder of MgCu2Se3O8 (S2) and of its competing phases, with a whole core hole, in r²SCAN. Lines are broadened by a Gaussian of 0.7 eV and a Lorentzian of 0.4 eV. The hole's lifetime isn't included, and would blur a heavy element's edge much more.

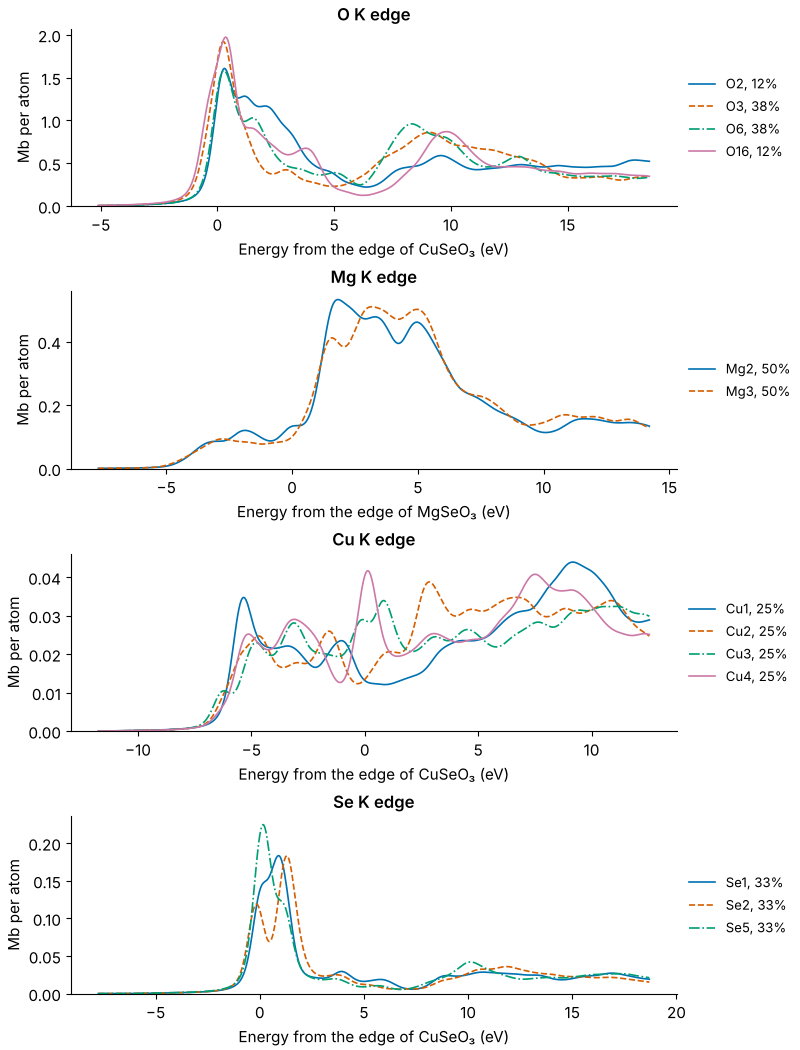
The K edges of single sites of MgCu2Se3O8 (S2), each with the share of the element's atoms that it stands for.

### Wall times

Each is the whole time from the start to the converged result. Like runs can differ several times over from one machine to another.

```
VASP, r²SCAN, ground state, a hole in O2's 1s and its K edge, MgCu2Se3O8 (S2), 112 atoms, 450 eV, 2×2×2 k-points, then 1260 bands on 3×3×2: 42.8 min on 60 virtual CPU cores (AMD EPYC)
VASP, r²SCAN, ground state, a hole in O3's 1s and its K edge, MgCu2Se3O8 (S2), 112 atoms, 450 eV, 2×2×2 k-points, then 1260 bands on 3×3×2: 21.1 min on 60 virtual CPU cores (AMD EPYC)
VASP, r²SCAN, ground state, a hole in O6's 1s and its K edge, MgCu2Se3O8 (S2), 112 atoms, 450 eV, 2×2×2 k-points, then 1260 bands on 3×3×2: 39.1 min on 60 virtual CPU cores (AMD EPYC)
VASP, r²SCAN, ground state, a hole in O16's 1s and its K edge, MgCu2Se3O8 (S2), 112 atoms, 450 eV, 2×2×2 k-points, then 1260 bands on 3×3×2: 40.0 min on 60 virtual CPU cores (AMD EPYC)
VASP, r²SCAN, ground state, a hole in Mg2's 1s and its K edge, MgCu2Se3O8 (S2), 112 atoms, 450 eV, 2×2×2 k-points, then 1260 bands on 3×3×2: 46.7 min on 60 virtual CPU cores (AMD EPYC)
VASP, r²SCAN, ground state, a hole in Mg3's 1s and its K edge, MgCu2Se3O8 (S2), 112 atoms, 450 eV, 2×2×2 k-points, then 1260 bands on 3×3×2: 18.6 min on 60 virtual CPU cores (AMD EPYC)
VASP, r²SCAN, ground state, a hole in Cu1's 1s and its K edge, MgCu2Se3O8 (S2), 112 atoms, 450 eV, 2×2×2 k-points, then 1260 bands on 3×3×2: 26.4 min on 60 virtual CPU cores (Intel(R) Xeon(R) Processor)
VASP, r²SCAN, ground state, a hole in Cu2's 1s and its K edge, MgCu2Se3O8 (S2), 112 atoms, 450 eV, 2×2×2 k-points, then 1260 bands on 3×3×2: 30.5 min on 60 virtual CPU cores (AMD EPYC)
VASP, r²SCAN, ground state, a hole in Cu3's 1s and its K edge, MgCu2Se3O8 (S2), 112 atoms, 450 eV, 2×2×2 k-points, then 1260 bands on 3×3×2: 42.3 min on 60 virtual CPU cores (Intel(R) Xeon(R) Processor)
VASP, r²SCAN, ground state, a hole in Cu4's 1s and its K edge, MgCu2Se3O8 (S2), 112 atoms, 450 eV, 2×2×2 k-points, then 1260 bands on 3×3×2: 42.4 min on 60 virtual CPU cores (AMD EPYC)
VASP, r²SCAN, ground state, a hole in Se1's 1s and its K edge, MgCu2Se3O8 (S2), 112 atoms, 450 eV, 2×2×2 k-points, then 1260 bands on 3×3×2: 39.6 min on 60 virtual CPU cores (AMD EPYC)
VASP, r²SCAN, ground state, a hole in Se2's 1s and its K edge, MgCu2Se3O8 (S2), 112 atoms, 450 eV, 2×2×2 k-points, then 1260 bands on 3×3×2: 58.0 min on 60 virtual CPU cores (AMD EPYC)
VASP, r²SCAN, ground state, a hole in Se5's 1s and its K edge, MgCu2Se3O8 (S2), 112 atoms, 450 eV, 2×2×2 k-points, then 1260 bands on 3×3×2: 20.5 min on 60 virtual CPU cores (AMD EPYC)
VASP, r²SCAN, ground state, a hole in O1's 1s and its K edge, CuSeO3, 80 atoms, 450 eV, 3×3×2 k-points, then 900 bands on 3×3×2: 29.4 min on 60 virtual CPU cores (AMD EPYC)
VASP, r²SCAN, ground state, a hole in O3's 1s and its K edge, CuSeO3, 80 atoms, 450 eV, 3×3×2 k-points, then 900 bands on 3×3×2: 15.8 min on 60 virtual CPU cores (AMD EPYC)
VASP, r²SCAN, ground state, a hole in Cu1's 1s and its K edge, CuSeO3, 80 atoms, 450 eV, 3×3×2 k-points, then 900 bands on 3×3×2: 22.2 min on 60 virtual CPU cores (AMD EPYC)
VASP, r²SCAN, ground state, a hole in Se1's 1s and its K edge, CuSeO3, 80 atoms, 450 eV, 3×3×2 k-points, then 900 bands on 3×3×2: 20.7 min on 60 virtual CPU cores (AMD EPYC)
VASP, r²SCAN, ground state, a hole in O2's 1s and its K edge, MgSeO3, 80 atoms, 450 eV, 2×2×2 k-points, then 816 bands on 3×3×2: 18.2 min on 16 virtual CPU cores (AMD EPYC)
VASP, r²SCAN, ground state, a hole in O7's 1s and its K edge, MgSeO3, 80 atoms, 450 eV, 2×2×2 k-points, then 816 bands on 3×3×2: 13.6 min on 16 virtual CPU cores (AMD EPYC)
VASP, r²SCAN, ground state, a hole in O11's 1s and its K edge, MgSeO3, 80 atoms, 450 eV, 2×2×2 k-points, then 816 bands on 3×3×2: 19.9 min on 16 virtual CPU cores (AMD EPYC)
VASP, r²SCAN, ground state, a hole in O12's 1s and its K edge, MgSeO3, 80 atoms, 450 eV, 2×2×2 k-points, then 816 bands on 3×3×2: 15.3 min on 16 virtual CPU cores (AMD EPYC)
VASP, r²SCAN, ground state, a hole in Mg2's 1s and its K edge, MgSeO3, 80 atoms, 450 eV, 2×2×2 k-points, then 816 bands on 3×3×2: 12.7 min on 16 virtual CPU cores (AMD EPYC)
VASP, r²SCAN, ground state, a hole in Mg3's 1s and its K edge, MgSeO3, 80 atoms, 450 eV, 2×2×2 k-points, then 816 bands on 3×3×2: 25.9 min on 16 virtual CPU cores (AMD EPYC)
VASP, r²SCAN, ground state, a hole in Mg4's 1s and its K edge, MgSeO3, 80 atoms, 450 eV, 2×2×2 k-points, then 816 bands on 3×3×2: 31.0 min on 16 virtual CPU cores (Intel(R) Xeon(R) Processor)
VASP, r²SCAN, ground state, a hole in Se2's 1s and its K edge, MgSeO3, 80 atoms, 450 eV, 2×2×2 k-points, then 816 bands on 3×3×2: 14.8 min on 16 virtual CPU cores (AMD EPYC)
VASP, r²SCAN, ground state, a hole in Se3's 1s and its K edge, MgSeO3, 80 atoms, 450 eV, 2×2×2 k-points, then 816 bands on 3×3×2: 14.6 min on 16 virtual CPU cores (AMD EPYC)
VASP, r²SCAN, ground state, a hole in Se4's 1s and its K edge, MgSeO3, 80 atoms, 450 eV, 2×2×2 k-points, then 816 bands on 3×3×2: 20.2 min on 16 virtual CPU cores (Intel(R) Xeon(R) Processor)
VASP, r²SCAN, ground state, a hole in Cu1's 1s and its K edge, Cu3Se2, 40 atoms, 450 eV, 4×4×4 k-points, then 600 bands on 5×5×5: 24.8 min on 60 virtual CPU cores (Intel(R) Xeon(R) Processor)
VASP, r²SCAN, ground state, a hole in Cu2's 1s and its K edge, Cu3Se2, 40 atoms, 450 eV, 4×4×4 k-points, then 600 bands on 5×5×5: 59.8 min on 60 virtual CPU cores (AMD EPYC)
VASP, r²SCAN, ground state, a hole in Se1's 1s and its K edge, Cu3Se2, 40 atoms, 450 eV, 4×4×4 k-points, then 600 bands on 5×5×5: 45.7 min on 60 virtual CPU cores (AMD EPYC)
VASP, r²SCAN, ground state, a hole in Cu1's 1s and its K edge, CuSe2, 24 atoms, 450 eV, 5×5×5 k-points, then 360 bands on 6×6×6: 5.8 min on 60 virtual CPU cores (AMD EPYC)
VASP, r²SCAN, ground state, a hole in Se1's 1s and its K edge, CuSe2, 24 atoms, 450 eV, 5×5×5 k-points, then 360 bands on 6×6×6: 12.9 min on 60 virtual CPU cores (AMD EPYC)
```

## Band edges against the vacuum of MgCu₂Se₃O₈, polymorph S2

### Set-up

The slabs are cut from polymorph S2, as DFT relaxed it. The slabs are those of the surface energies, with the same indices.

A crystal's levels have no zero of their own, so a slab ties them to the vacuum. A thin slab's own levels are moved by its faces and by confinement, so the crystal's edges are carried into it instead, by the potential at the cores of the atoms in its middle. The ionisation energy runs from the valence top to the vacuum, and the electron affinity from the conduction bottom. Both depend on the face, through its dipole.

### The crystal

In r²SCAN+rVV10 on a 4×3×2 mesh, VASP printed the potential at each atom's core, and the levels at the k-points of the two edges:

```
 average (electrostatic) potential at core
       1-121.1331       2-121.3459       3-121.3459       4-121.1331       5-120.9510
       6-121.5008       7-120.9209       8-121.5939       9-121.5939      10-120.9209
      11-121.5008      12-120.9510      13-121.0300      14-121.1450      15-120.9973
      16-121.0991      17-121.4572      18-121.3357      19-121.5892      20-121.3825
      21-120.9973      22-121.0991      23-121.0300      24-121.1450      25-121.7991
      26-121.8404      27-121.8404      28-121.7991      29-121.3357      30-121.4572
      31-121.3825      32-121.5892      33 -40.0547      34 -40.0501      35 -39.7046
      36 -39.8498      37 -60.1996      38 -60.1996      39 -59.8874      40 -59.8324
      41 -59.8874      42 -59.8324      43 -59.7370      44 -59.7370      45 -62.3723
      46 -62.1786      47 -62.3021      48 -62.0452      49 -62.3022      50 -62.1786
      51 -62.3723      52 -62.0452      53 -62.0340      54 -62.1521      55 -62.1521
      56 -62.0340

 k-point     8 :       0.0000    0.0000    0.5000
  band No.  band energies     occupation 
    178       3.5733      2.00000
    179       3.6074      2.00000
    180       3.6621      2.00000
    181       5.7055      0.00000
    182       5.7718      0.00000
    183       6.1325      0.00000

 k-point    11 :       0.0000    0.3333    0.5000
  band No.  band energies     occupation 
    178       3.5943      2.00000
    179       3.6035      2.00000
    180       3.6587      2.00000
    181       5.6517      0.00000
    182       5.8491      0.00000
    183       6.1474      0.00000
```

The highest filled level is 3.662 eV and the lowest empty one 5.652, on the crystal's own zero. The band structure of this state, which has more k-points and is given with its DFT results, found its top 0.000 eV above the mesh's, so at 3.662 eV, and a gap of 1.989.

### The (1 −1 0) face

The slab has 112 atoms in 2 repeats of the crystal, and as cut is 13.5 Å thick. No thicker one was run in DFT.

This is VASP's electrostatic energy of an electron, averaged over planes, on the slab's own zero. Each pair is a height above the slab's middle in Å and the energy in eV.

```
−13.43 3.633; −12.93 3.633; −12.43 3.633; −11.93 3.632; −11.43 3.632; −10.93 3.632; −10.43 3.632; −9.93 3.631; −9.43 3.630; −8.93 3.626; −8.43 3.605; −7.93 3.490; −7.43 2.772; −6.93 1.964; −6.43 0.230; −5.93 −0.998; −5.43 −0.221; −4.93 −1.538; −4.43 −4.220; −3.93 −4.642; −3.43 −5.023; −2.93 −6.183; −2.43 −5.769; −1.93 −4.185; −1.43 −6.106; −0.93 −6.138; −0.43 −3.436; 0.07 −4.777; 0.57 −3.746; 1.07 −6.577; 1.57 −5.570; 2.07 −4.237; 2.57 −6.037; 3.07 −6.284; 3.57 −4.194; 4.07 −5.072; 4.57 −3.479; 5.07 −0.675; 5.57 −0.585; 6.07 −0.824; 6.57 0.847; 7.07 2.106; 7.57 3.079; 8.07 3.544; 8.57 3.615; 9.07 3.628; 9.57 3.630; 10.07 3.631; 10.57 3.632; 11.07 3.632; 11.57 3.632; 12.07 3.632; 12.57 3.633; 13.07 3.633; 13.57 3.633
```

The vacuum level, read 1.5 Å from the cell's edge, is 3.633 eV. It changes by 0.001 eV over the next 0.7 Å inward.

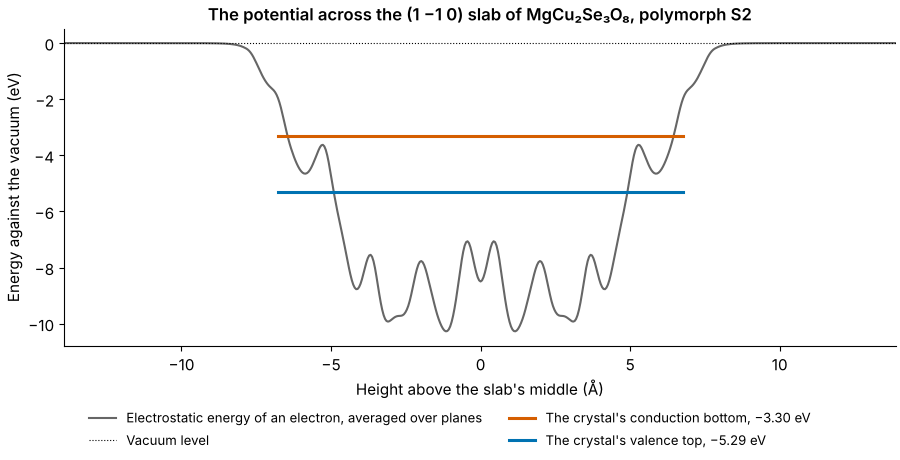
The potential across the (1 −1 0) slab in r²SCAN+rVV10, with the crystal's band edges placed on it.

VASP printed the potential at each atom's core, and the levels at the k-points of the slab's highest filled one and its lowest empty one:

```
 average (electrostatic) potential at core
       1-126.1934       2-125.8095       3-126.2302       4-126.9128       5-126.4209
       6-126.0146       7-126.5614       8-126.1295       9-126.1709      10-126.4671
      11-126.9588      12-126.2972      13-126.3615      14-126.8682      15-126.2386
      16-126.8787      17-126.7893      18-126.1220      19-126.6820      20-126.5940
      21-126.2883      22-126.9145      23-126.7151      24-126.2631      25-126.9591
      26-126.8959      27-126.3517      28-126.4137      29-126.2605      30-126.6879
      31-127.1505      32-126.4359      33-126.4359      34-127.1504      35-126.6879
      36-126.2605      37-126.4137      38-126.3517      39-126.8959      40-126.9591
      41-126.2631      42-126.7151      43-126.9145      44-126.2883      45-126.5940
      46-126.6820      47-126.1220      48-126.7894      49-126.8788      50-126.2386
      51-126.8682      52-126.3616      53-126.2972      54-126.9588      55-126.4671
      56-126.1708      57-126.1295      58-126.5614      59-126.0146      60-126.4210
      61-126.9127      62-126.2302      63-125.8094      64-126.1934      65 -45.9421
      66 -45.0011      67 -45.8916      68 -45.0401      69 -45.9421      70 -45.8915
      71 -45.0011      72 -45.0401      73 -64.7549      74 -65.0421      75 -65.2244
      76 -64.9883      77 -65.1937      78 -65.0555      79 -65.5176      80 -65.1401
      81 -65.1401      82 -65.5176      83 -65.0556      84 -65.1938      85 -64.9883
      86 -65.2244      87 -65.0421      88 -64.7549      89 -67.2704      90 -67.2294
      91 -67.4244      92 -67.3783      93 -67.2175      94 -67.4659      95 -67.5409
      96 -67.3227      97 -67.2484      98 -67.5063      99 -67.4942     100 -67.6902
     101 -67.6903     102 -67.4943     103 -67.5063     104 -67.2484     105 -67.3227
     106 -67.5409     107 -67.4661     108 -67.2175     109 -67.3783     110 -67.4244
     111 -67.2294     112 -67.2704

 k-point     2 :       0.5000    0.0000    0.0000
  band No.  band energies     occupation 
    358      -1.6931      2.00000
    359      -1.5285      2.00000
    360      -1.5235      2.00000
    361       0.5002      0.00000
    362       0.5584      0.00000
    363       0.7066      0.00000

 k-point     1 :       0.0000    0.0000    0.0000
  band No.  band energies     occupation 
    358      -1.6952      2.00000
    359      -1.5316      2.00000
    360      -1.5307      2.00000
    361       0.4684      0.00000
    362       0.5788      0.00000
    363       0.6760      0.00000
```

The potential at each atom's core, in eV, is compared with that at the same site of the crystal. The atoms marked as inner give the shift between the two zeros, and the others show how far the face's influence reaches.

| Atom | Height (Å) | In the slab | In the crystal | Shift | Inner |
| --- | --- | --- | --- | --- | --- |
| O 1 | −7.18 | −126.193 | −121.030 | −5.163 |  |
| Cu 73 | −6.54 | −64.755 | −59.832 | −4.923 |  |
| O 2 | −6.23 | −125.809 | −121.099 | −4.710 |  |
| Se 89 | −6.02 | −67.270 | −62.179 | −5.092 |  |
| Se 90 | −5.96 | −67.229 | −62.372 | −4.857 |  |
| O 3 | −5.84 | −126.230 | −121.133 | −5.097 |  |
| O 4 | −5.69 | −126.913 | −121.840 | −5.072 |  |
| O 5 | −5.00 | −126.421 | −121.346 | −5.075 |  |
| O 6 | −4.67 | −126.015 | −120.951 | −5.064 |  |
| Cu 74 | −4.55 | −65.042 | −60.200 | −4.843 |  |
| Se 93 | −4.40 | −67.218 | −62.034 | −5.184 |  |
| Se 91 | −4.39 | −67.424 | −62.302 | −5.122 |  |
| Se 92 | −4.33 | −67.378 | −62.045 | −5.333 |  |
| O 7 | −4.31 | −126.561 | −121.594 | −4.968 |  |
| O 8 | −4.21 | −126.129 | −121.589 | −4.540 |  |
| O 9 | −4.17 | −126.171 | −120.921 | −5.250 |  |
| O 10 | −4.03 | −126.467 | −121.457 | −5.010 |  |
| Se 94 | −3.68 | −67.466 | −62.152 | −5.314 |  |
| Cu 75 | −3.60 | −65.224 | −59.737 | −5.487 |  |
| O 11 | −3.43 | −126.959 | −121.799 | −5.160 |  |
| O 13 | −3.29 | −126.362 | −121.336 | −5.026 |  |
| O 12 | −3.27 | −126.297 | −121.145 | −5.152 |  |
| O 14 | −3.12 | −126.868 | −121.382 | −5.486 |  |
| Cu 76 | −3.11 | −64.988 | −59.887 | −5.101 |  |
| O 15 | −3.10 | −126.239 | −120.997 | −5.241 |  |
| O 16 | −3.07 | −126.879 | −121.501 | −5.378 |  |
| Mg 65 | −2.81 | −45.942 | −40.055 | −5.887 | yes |
| Mg 66 | −2.81 | −45.001 | −39.705 | −5.297 | yes |
| Mg 67 | −2.81 | −45.892 | −40.050 | −5.841 | yes |
| Mg 68 | −2.81 | −45.040 | −39.850 | −5.190 | yes |
| O 17 | −2.74 | −126.789 | −121.501 | −5.288 | yes |
| O 18 | −2.67 | −126.122 | −120.997 | −5.125 | yes |
| Cu 77 | −2.58 | −65.194 | −59.887 | −5.306 | yes |
| O 19 | −2.51 | −126.682 | −121.382 | −5.300 | yes |
| O 20 | −2.47 | −126.594 | −121.336 | −5.258 | yes |
| O 21 | −2.42 | −126.288 | −121.145 | −5.143 | yes |
| O 22 | −2.16 | −126.915 | −121.799 | −5.115 | yes |
| Se 95 | −2.08 | −67.541 | −62.152 | −5.389 | yes |
| Cu 78 | −1.94 | −65.055 | −59.737 | −5.318 | yes |
| O 23 | −1.58 | −126.715 | −121.457 | −5.258 | yes |
| Se 96 | −1.57 | −67.323 | −62.034 | −5.289 | yes |
| O 24 | −1.46 | −126.263 | −120.921 | −5.342 | yes |
| O 25 | −1.41 | −126.959 | −121.589 | −5.370 | yes |
| Se 97 | −1.34 | −67.248 | −62.045 | −5.203 | yes |
| Se 98 | −1.23 | −67.506 | −62.302 | −5.204 | yes |
| O 26 | −1.19 | −126.896 | −121.594 | −5.302 | yes |
| O 27 | −1.14 | −126.352 | −121.030 | −5.322 | yes |
| Cu 79 | −1.08 | −65.518 | −60.200 | −5.318 | yes |
| O 28 | −1.00 | −126.414 | −121.099 | −5.315 | yes |
| O 29 | −0.95 | −126.260 | −120.951 | −5.309 | yes |
| O 30 | −0.73 | −126.688 | −121.346 | −5.342 | yes |
| Se 99 | −0.52 | −67.494 | −62.179 | −5.316 | yes |
| Cu 80 | −0.50 | −65.140 | −59.832 | −5.308 | yes |
| Se 100 | −0.40 | −67.690 | −62.372 | −5.318 | yes |
| O 31 | −0.08 | −127.150 | −121.840 | −5.310 | yes |
| O 32 | −0.03 | −126.436 | −121.133 | −5.303 | yes |
| O 33 | 0.03 | −126.436 | −121.133 | −5.303 | yes |
| O 34 | 0.08 | −127.150 | −121.840 | −5.310 | yes |
| Se 101 | 0.40 | −67.690 | −62.372 | −5.318 | yes |
| Cu 81 | 0.50 | −65.140 | −59.832 | −5.308 | yes |
| Se 102 | 0.52 | −67.494 | −62.179 | −5.316 | yes |
| O 35 | 0.73 | −126.688 | −121.346 | −5.342 | yes |
| O 36 | 0.95 | −126.260 | −120.951 | −5.309 | yes |
| O 37 | 1.00 | −126.414 | −121.099 | −5.315 | yes |
| Cu 82 | 1.08 | −65.518 | −60.200 | −5.318 | yes |
| O 38 | 1.14 | −126.352 | −121.030 | −5.322 | yes |
| O 39 | 1.19 | −126.896 | −121.594 | −5.302 | yes |
| Se 103 | 1.23 | −67.506 | −62.302 | −5.204 | yes |
| Se 104 | 1.34 | −67.248 | −62.045 | −5.203 | yes |
| O 40 | 1.41 | −126.959 | −121.589 | −5.370 | yes |
| O 41 | 1.46 | −126.263 | −120.921 | −5.342 | yes |
| Se 105 | 1.57 | −67.323 | −62.034 | −5.289 | yes |
| O 42 | 1.58 | −126.715 | −121.457 | −5.258 | yes |
| Cu 83 | 1.94 | −65.056 | −59.737 | −5.319 | yes |
| Se 106 | 2.08 | −67.541 | −62.152 | −5.389 | yes |
| O 43 | 2.16 | −126.915 | −121.799 | −5.115 | yes |
| O 44 | 2.42 | −126.288 | −121.145 | −5.143 | yes |
| O 45 | 2.47 | −126.594 | −121.336 | −5.258 | yes |
| O 46 | 2.51 | −126.682 | −121.382 | −5.300 | yes |
| Cu 84 | 2.58 | −65.194 | −59.887 | −5.306 | yes |
| O 47 | 2.67 | −126.122 | −120.997 | −5.125 | yes |
| O 48 | 2.74 | −126.789 | −121.501 | −5.289 | yes |
| Mg 69 | 2.81 | −45.942 | −40.055 | −5.887 | yes |
| Mg 70 | 2.81 | −45.892 | −40.050 | −5.841 | yes |
| Mg 71 | 2.81 | −45.001 | −39.705 | −5.297 | yes |
| Mg 72 | 2.81 | −45.040 | −39.850 | −5.190 | yes |
| O 49 | 3.07 | −126.879 | −121.501 | −5.378 |  |
| O 50 | 3.10 | −126.239 | −120.997 | −5.241 |  |
| Cu 85 | 3.11 | −64.988 | −59.887 | −5.101 |  |
| O 51 | 3.12 | −126.868 | −121.382 | −5.486 |  |
| O 53 | 3.27 | −126.297 | −121.145 | −5.152 |  |
| O 52 | 3.29 | −126.362 | −121.336 | −5.026 |  |
| O 54 | 3.43 | −126.959 | −121.799 | −5.160 |  |
| Cu 86 | 3.60 | −65.224 | −59.737 | −5.487 |  |
| Se 107 | 3.68 | −67.466 | −62.152 | −5.314 |  |
| O 55 | 4.03 | −126.467 | −121.457 | −5.010 |  |
| O 56 | 4.17 | −126.171 | −120.921 | −5.250 |  |
| O 57 | 4.21 | −126.129 | −121.589 | −4.540 |  |
| O 58 | 4.31 | −126.561 | −121.594 | −4.968 |  |
| Se 109 | 4.33 | −67.378 | −62.045 | −5.333 |  |
| Se 110 | 4.39 | −67.424 | −62.302 | −5.122 |  |
| Se 108 | 4.40 | −67.218 | −62.034 | −5.184 |  |
| Cu 87 | 4.55 | −65.042 | −60.200 | −4.843 |  |
| O 59 | 4.67 | −126.015 | −120.951 | −5.064 |  |
| O 60 | 5.00 | −126.421 | −121.346 | −5.075 |  |
| O 61 | 5.69 | −126.913 | −121.840 | −5.072 |  |
| O 62 | 5.84 | −126.230 | −121.133 | −5.097 |  |
| Se 111 | 5.96 | −67.229 | −62.372 | −4.857 |  |
| Se 112 | 6.02 | −67.270 | −62.179 | −5.092 |  |
| O 63 | 6.23 | −125.809 | −121.099 | −4.710 |  |
| Cu 88 | 6.54 | −64.755 | −59.832 | −4.923 |  |
| O 64 | 7.18 | −126.193 | −121.030 | −5.163 |  |

The 60 inner atoms' mean shift is −5.320 eV, with a scatter of 0.160.

So the crystal's valence top lies at 3.662 + (−5.320) = −1.658 eV on the slab's zero. The ionisation energy is 3.633 − (−1.658) = 5.291 eV. The electron affinity is that less the gap, 5.291 − 1.989 = 3.302 eV.

At each point of the relaxation the driver returned the mean vacuum level and the held cores' mean potential, in eV.

| Point | Vacuum | Cores | Difference |
| --- | --- | --- | --- |
| 1 | 3.664 | −95.824 | 99.488 |
| 2 | 3.633 | −95.770 | 99.403 |

For both energies the error in eV is 0.160 for the inner cores' scatter, 0.085 for the last step of the relaxation and 0.000 for the mesh, which combine as √(0.160² + 0.085² + 0.000²) = 0.181, with the mesh's taken from (010). The slab's highest filled level lies 0.13 eV above the crystal's valence top. Within the atoms' spheres it is 82% Cu d, 10% O p and 4% Cu s, with 6% on the 14% of the atoms that lie within 2.5 Å of the outermost. The slab's lowest empty level lies 0.14 eV above the crystal's conduction bottom. Within the atoms' spheres it is 47% Se p, 37% O p and 6% O s, with 1% on the 14% of the atoms that lie within 2.5 Å of the outermost.

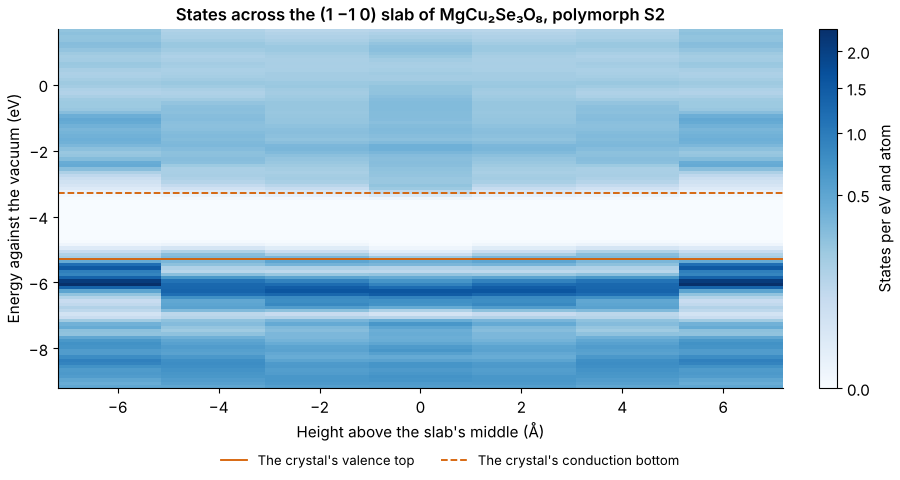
The density of states in slices across the (1 −1 0) slab in r²SCAN+rVV10, counting only what lies within the atoms' spheres, with each atom shared between its two nearest slices. It comes from a 2×2×1 mesh with each level broadened by a Gaussian of 0.1 eV, so edges are blurred and a wide band can show false dips. The colour scale is stretched at its low end, so that faint states show.

These are the states per eV and atom near the edges, by slices of height in Å, for the upper half of the slab. Energies are in eV from the crystal's valence top.

| Energy | −1.0 to 1.0 | 1.0 to 3.1 | 3.1 to 5.1 | 5.1 to 7.2 |
| --- | --- | --- | --- | --- |
| −2.47 | 0.427 | 0.370 | 0.493 | 0.652 |
| −2.27 | 0.441 | 0.333 | 0.254 | 0.250 |
| −2.07 | 0.504 | 0.322 | 0.233 | 0.445 |
| −1.87 | 0.431 | 0.354 | 0.254 | 0.190 |
| −1.67 | 0.034 | 0.073 | 0.099 | 0.037 |
| −1.47 | 0.445 | 0.608 | 0.530 | 0.131 |
| −1.27 | 0.727 | 0.762 | 0.477 | 0.066 |
| −1.07 | 1.471 | 1.288 | 1.180 | 0.249 |
| −0.87 | 1.214 | 1.463 | 1.294 | 1.366 |
| −0.67 | 0.689 | 0.919 | 1.107 | 2.093 |
| −0.47 | 0.239 | 0.224 | 0.268 | 0.873 |
| −0.27 | 0.129 | 0.149 | 0.139 | 1.508 |
| −0.07 | 0.425 | 0.510 | 0.346 | 0.444 |
| 0.13 | 0.056 | 0.166 | 0.283 | 0.135 |
| 0.33 | 0.001 | 0.012 | 0.029 | 0.014 |
| 0.53 | 0.000 | 0.000 | 0.000 | 0.000 |
| 0.73 | 0.000 | 0.000 | 0.000 | 0.000 |
| 0.93 | 0.000 | 0.000 | 0.000 | 0.000 |
| 1.13 | 0.000 | 0.000 | 0.000 | 0.000 |
| 1.33 | 0.000 | 0.000 | 0.000 | 0.000 |
| 1.53 | 0.000 | 0.000 | 0.000 | 0.000 |
| 1.73 | 0.000 | 0.000 | 0.000 | 0.000 |
| 1.93 | 0.018 | 0.005 | 0.002 | 0.001 |
| 2.13 | 0.210 | 0.069 | 0.042 | 0.015 |
| 2.33 | 0.224 | 0.161 | 0.119 | 0.042 |
| 2.53 | 0.240 | 0.173 | 0.164 | 0.092 |
| 2.73 | 0.256 | 0.174 | 0.158 | 0.280 |
| 2.93 | 0.288 | 0.221 | 0.273 | 0.437 |
| 3.13 | 0.296 | 0.270 | 0.267 | 0.235 |
| 3.33 | 0.398 | 0.345 | 0.297 | 0.266 |
| 3.53 | 0.316 | 0.279 | 0.319 | 0.391 |
| 3.73 | 0.287 | 0.270 | 0.312 | 0.391 |
| 3.93 | 0.312 | 0.274 | 0.274 | 0.346 |
| 4.13 | 0.278 | 0.232 | 0.276 | 0.448 |
| 4.33 | 0.302 | 0.230 | 0.285 | 0.411 |

### The (010) face

The slab has 56 atoms in 1 repeat of the crystal, and as cut is 11.8 Å thick. No thicker one was run in DFT.

This is VASP's electrostatic energy of an electron, averaged over planes, on the slab's own zero. Each pair is a height above the slab's middle in Å and the energy in eV.

```
−12.57 2.795; −12.07 2.795; −11.57 2.794; −11.07 2.794; −10.57 2.794; −10.07 2.794; −9.57 2.794; −9.07 2.793; −8.57 2.792; −8.07 2.784; −7.57 2.743; −7.07 2.539; −6.57 1.504; −6.07 0.134; −5.57 −0.004; −5.07 −0.753; −4.57 −1.575; −4.07 −2.991; −3.57 −6.170; −3.07 −5.217; −2.57 −3.508; −2.07 −5.325; −1.57 −8.721; −1.07 −5.359; −0.57 −5.222; −0.07 −6.552; 0.43 −6.211; 0.93 −4.520; 1.43 −7.475; 1.93 −5.787; 2.43 −5.852; 2.93 −4.527; 3.43 −1.260; 3.93 −0.822; 4.43 −3.803; 4.93 −1.673; 5.43 1.879; 5.93 2.291; 6.43 3.164; 6.93 3.799; 7.43 3.880; 7.93 3.893; 8.43 3.895; 8.93 3.895; 9.43 3.896; 9.93 3.896; 10.43 3.896; 10.93 3.896; 11.43 3.897; 11.93 3.897; 12.43 3.897
```

The vacuum level, read 1.5 Å from the cell's edge, is 2.794 eV below the slab and 3.897 above it. It changes by 0.001 eV over the next 0.7 Å inward.

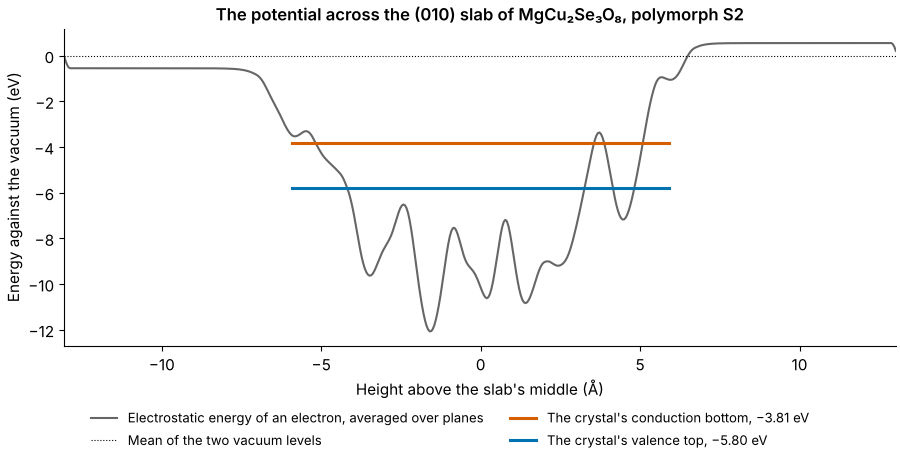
The potential across the (010) slab in r²SCAN+rVV10, with the crystal's band edges placed on it. The step at the cell's edge is the dipole correction.

VASP printed the potential at each atom's core, and the levels at the k-points of the slab's highest filled one and its lowest empty one:

```
 average (electrostatic) potential at core
       1-126.8590       2-127.1098       3-126.8801       4-126.9208       5-126.8863
       6-127.7735       7-127.2908       8-127.6438       9-126.8985      10-127.4187
      11-127.3882      12-127.0537      13-127.9507      14-127.1738      15-127.6119
      16-127.4531      17-127.3214      18-126.8148      19-128.0110      20-127.7077
      21-127.8897      22-127.2309      23-127.1284      24-127.5932      25-127.3482
      26-127.4111      27-126.7595      28-126.6126      29-126.2679      30-126.7807
      31-126.4513      32-125.7761      33 -46.3009      34 -46.6298      35 -46.3170
      36 -45.8457      37 -65.6170      38 -66.1579      39 -66.1865      40 -66.2402
      41 -65.8299      42 -66.2039      43 -66.0510      44 -65.4849      45 -67.7223
      46 -68.0758      47 -68.3857      48 -68.2065      49 -68.1289      50 -68.6989
      51 -68.2713      52 -68.5572      53 -68.0511      54 -68.1952      55 -67.5596
      56 -67.1330

 k-point     4 :       0.3333    0.5000    0.0000
  band No.  band energies     occupation 
    178      -2.4408      2.00000
    179      -2.2999      2.00000
    180      -2.2210      2.00000
    181      -0.3970      0.00000
    182      -0.2886      0.00000
    183      -0.1542      0.00000

 k-point     3 :       0.0000    0.5000    0.0000
  band No.  band energies     occupation 
    178      -2.4140      2.00000
    179      -2.3034      2.00000
    180      -2.2336      2.00000
    181      -0.4406      0.00000
    182      -0.2890      0.00000
    183      -0.0864      0.00000
```

The potential at each atom's core, in eV, is compared with that at the same site of the crystal. The atoms marked as inner give the shift between the two zeros, and the others show how far the face's influence reaches.

| Atom | Height (Å) | In the slab | In the crystal | Shift | Inner |
| --- | --- | --- | --- | --- | --- |
| Se 45 | −6.03 | −67.722 | −62.034 | −5.688 |  |
| O 1 | −5.86 | −126.859 | −121.336 | −5.523 |  |
| O 2 | −5.16 | −127.110 | −121.457 | −5.653 |  |
| O 3 | −4.95 | −126.880 | −121.133 | −5.747 |  |
| O 4 | −4.46 | −126.921 | −120.997 | −5.924 |  |
| Cu 37 | −4.38 | −65.617 | −59.737 | −5.880 |  |
| Cu 38 | −4.25 | −66.158 | −59.887 | −6.270 |  |
| O 6 | −3.51 | −127.773 | −121.799 | −5.974 |  |
| O 5 | −3.51 | −126.886 | −121.145 | −5.741 |  |
| Se 47 | −3.44 | −68.386 | −62.302 | −6.084 |  |
| Se 46 | −3.44 | −68.076 | −62.045 | −6.031 |  |
| Cu 39 | −3.31 | −66.186 | −60.200 | −5.987 |  |
| Cu 40 | −3.19 | −66.240 | −59.832 | −6.408 |  |
| O 7 | −2.71 | −127.291 | −121.382 | −5.908 |  |
| O 8 | −2.63 | −127.644 | −121.501 | −6.143 | yes |
| O 9 | −1.92 | −126.898 | −120.921 | −5.978 | yes |
| O 10 | −1.77 | −127.419 | −121.589 | −5.829 | yes |
| O 11 | −1.71 | −127.388 | −121.346 | −6.042 | yes |
| Se 48 | −1.63 | −68.207 | −62.152 | −6.054 | yes |
| Mg 33 | −1.59 | −46.301 | −40.055 | −6.246 | yes |
| Mg 34 | −1.59 | −46.630 | −40.050 | −6.580 | yes |
| Se 49 | −1.54 | −68.129 | −62.152 | −5.977 | yes |
| O 12 | −1.46 | −127.054 | −121.346 | −5.708 | yes |
| O 13 | −1.41 | −127.951 | −121.589 | −6.361 | yes |
| O 14 | −1.26 | −127.174 | −120.921 | −6.253 | yes |
| O 15 | −0.54 | −127.612 | −121.501 | −6.111 | yes |
| O 16 | −0.46 | −127.453 | −121.382 | −6.071 | yes |
| Se 50 | −0.15 | −68.699 | −62.302 | −6.397 | yes |
| Cu 41 | −0.04 | −65.830 | −59.832 | −5.997 | yes |
| Se 51 | −0.01 | −68.271 | −62.045 | −6.226 | yes |
| O 17 | 0.13 | −127.321 | −121.030 | −6.291 | yes |
| Cu 42 | 0.19 | −66.204 | −60.200 | −6.004 | yes |
| O 18 | 0.28 | −126.815 | −121.099 | −5.716 | yes |
| O 19 | 0.30 | −128.011 | −121.799 | −6.212 | yes |
| Cu 43 | 0.94 | −66.051 | −59.887 | −6.164 | yes |
| O 20 | 1.11 | −127.708 | −121.145 | −6.563 | yes |
| O 21 | 1.33 | −127.890 | −121.840 | −6.049 | yes |
| O 22 | 1.35 | −127.231 | −120.997 | −6.234 | yes |
| Cu 44 | 1.36 | −65.485 | −59.737 | −5.748 | yes |
| O 23 | 1.63 | −127.128 | −121.133 | −5.995 | yes |
| Se 52 | 1.64 | −68.557 | −62.179 | −6.379 | yes |
| Se 53 | 1.71 | −68.051 | −62.372 | −5.679 | yes |
| O 24 | 1.91 | −127.593 | −121.457 | −6.136 | yes |
| O 25 | 2.43 | −127.348 | −121.336 | −6.013 | yes |
| O 26 | 2.59 | −127.411 | −120.951 | −6.460 | yes |
| O 27 | 2.74 | −126.760 | −121.594 | −5.166 |  |
| Se 54 | 2.75 | −68.195 | −62.034 | −6.161 |  |
| Mg 36 | 2.82 | −45.846 | −39.850 | −5.996 |  |
| Mg 35 | 2.86 | −46.317 | −39.705 | −6.612 |  |
| O 28 | 3.17 | −126.613 | −121.594 | −5.019 |  |
| O 29 | 4.28 | −126.268 | −120.951 | −5.317 |  |
| O 31 | 4.47 | −126.451 | −121.099 | −5.352 |  |
| Se 56 | 4.55 | −67.133 | −62.179 | −4.954 |  |
| Se 55 | 4.69 | −67.560 | −62.372 | −5.187 |  |
| O 30 | 4.71 | −126.781 | −121.840 | −4.940 |  |
| O 32 | 6.07 | −125.776 | −121.030 | −4.746 |  |

The 31 inner atoms' mean shift is −6.117 eV, with a scatter of 0.233 about a slope that, if it went on, would drop 0.04 eV from the middle to a side.

So the crystal's valence top lies at 3.662 + (−6.117) = −2.455 eV on the slab's zero. The ionisation energy is 3.345 − (−2.455) = 5.801 eV, as the mean of 5.25 below and 6.35 above. The electron affinity is that less the gap, 5.801 − 1.989 = 3.812 eV.

To test the mesh, the slab's starting geometry is run on 3×2×1 and on 4×3×1. The cores' potentials and the planar averages, on each in turn:

```
 average (electrostatic) potential at core
       1-126.8321       2-127.1248       3-126.8890       4-126.8644       5-126.9524
       6-127.8095       7-127.3355       8-127.6697       9-126.8766      10-127.4581
      11-127.3792      12-127.1068      13-127.9897      14-127.2569      15-127.6629
      16-127.5006      17-127.3646      18-126.8360      19-128.0597      20-127.7606
      21-127.9250      22-127.2748      23-127.1650      24-127.6353      25-127.3946
      26-127.4495      27-126.8074      28-126.6185      29-126.3147      30-126.8087
      31-126.4540      32-125.7858      33 -46.3628      34 -46.6759      35 -46.3821
      36 -45.8081      37 -65.6130      38 -66.1666      39 -66.1618      40 -66.2850
      41 -65.8702      42 -66.2429      43 -66.0971      44 -65.5213      45 -67.7363
      46 -68.0510      47 -68.4114      48 -68.2315      49 -68.1800      50 -68.7439
      51 -68.3247      52 -68.5998      53 -68.0685      54 -68.2402      55 -67.5569
      56 -67.1605

−11.57 2.785; −10.07 2.786; −8.57 2.786; −7.07 2.545; −5.57 0.020; −4.07 −2.920; −2.57 −3.624; −1.07 −5.399; 0.43 −6.250; 1.93 −5.823; 3.43 −1.272; 4.93 −1.756; 6.43 3.078; 7.93 3.939; 9.43 3.949; 10.93 3.950

 average (electrostatic) potential at core
       1-126.8324       2-127.1251       3-126.8893       4-126.8645       5-126.9525
       6-127.8096       7-127.3358       8-127.6699       9-126.8768      10-127.4582
      11-127.3795      12-127.1070      13-127.9897      14-127.2570      15-127.6631
      16-127.5008      17-127.3646      18-126.8361      19-128.0598      20-127.7607
      21-127.9252      22-127.2748      23-127.1650      24-127.6353      25-127.3945
      26-127.4495      27-126.8075      28-126.6184      29-126.3144      30-126.8084
      31-126.4538      32-125.7855      33 -46.3629      34 -46.6760      35 -46.3822
      36 -45.8081      37 -65.6132      38 -66.1668      39 -66.1620      40 -66.2852
      41 -65.8702      42 -66.2429      43 -66.0973      44 -65.5214      45 -67.7364
      46 -68.0510      47 -68.4113      48 -68.2316      49 -68.1801      50 -68.7439
      51 -68.3247      52 -68.5998      53 -68.0685      54 -68.2401      55 -67.5567
      56 -67.1602

−11.57 2.785; −10.07 2.786; −8.57 2.786; −7.07 2.545; −5.57 0.020; −4.07 −2.920; −2.57 −3.624; −1.07 −5.399; 0.43 −6.250; 1.93 −5.823; 3.43 −1.272; 4.93 −1.756; 6.43 3.079; 7.93 3.939; 9.43 3.949; 10.93 3.951
```

The vacuum level less the inner cores' mean is 3.368 − (−102.861) = 106.229 eV on the first, and 3.368 − (−102.861) = 106.229 on the second.

At each point of the relaxation the driver returned the mean vacuum level and the held cores' mean potential, in eV.

| Point | Vacuum | Cores | Difference |
| --- | --- | --- | --- |
| 1 | 3.368 | −102.861 | 106.229 |
| 2 | 3.345 | −102.821 | 106.166 |

For both energies the error in eV is 0.233 for the inner cores' scatter, 0.041 for the field inside, 0.063 for the last step of the relaxation and 0.000 for the mesh, which combine as √(0.233² + 0.041² + 0.063² + 0.000²) = 0.245. The slab's highest filled level lies 0.23 eV above the crystal's valence top. Within the atoms' spheres it is 83% Cu d, 12% O p and 2% Se p, with 75% on the 23% of the atoms that lie within 2.5 Å of the outermost. The slab's lowest empty level lies 0.03 eV above the crystal's conduction bottom. Within the atoms' spheres it is 45% Se p, 38% O p and 6% O s, with 3% on the 23% of the atoms that lie within 2.5 Å of the outermost.

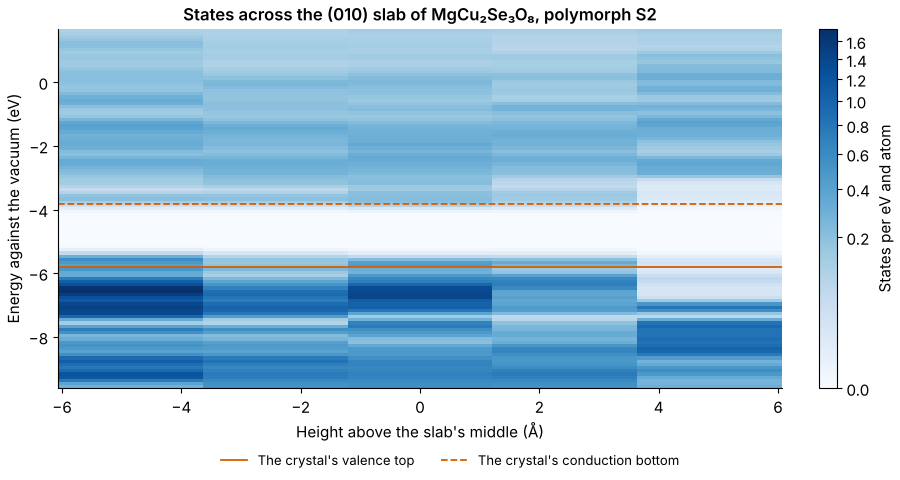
The density of states in slices across the (010) slab in r²SCAN+rVV10, counting only what lies within the atoms' spheres, with each atom shared between its two nearest slices. It comes from a 3×2×1 mesh with each level broadened by a Gaussian of 0.1 eV, so edges are blurred and a wide band can show false dips. The colour scale is stretched at its low end, so that faint states show.

These are the states per eV and atom near the edges, by slices of height in Å. Energies are in eV from the crystal's valence top.

| Energy | −6.1 to −3.6 | −3.6 to −1.2 | −1.2 to 1.2 | 1.2 to 3.6 | 3.6 to 6.1 |
| --- | --- | --- | --- | --- | --- |
| −2.37 | 0.491 | 0.410 | 0.198 | 0.311 | 0.832 |
| −2.17 | 0.257 | 0.223 | 0.382 | 0.333 | 0.829 |
| −1.97 | 0.723 | 0.552 | 0.550 | 0.263 | 0.836 |
| −1.77 | 0.134 | 0.094 | 0.685 | 0.195 | 0.822 |
| −1.57 | 0.962 | 0.440 | 0.140 | 0.071 | 0.072 |
| −1.37 | 1.398 | 0.966 | 0.789 | 0.434 | 0.558 |
| −1.17 | 1.394 | 0.903 | 1.023 | 0.382 | 0.506 |
| −0.97 | 1.264 | 0.825 | 1.424 | 0.409 | 0.040 |
| −0.77 | 1.752 | 0.872 | 1.355 | 0.386 | 0.019 |
| −0.57 | 1.267 | 0.505 | 0.977 | 0.719 | 0.032 |
| −0.37 | 0.742 | 0.239 | 0.631 | 0.623 | 0.067 |
| −0.17 | 0.336 | 0.157 | 0.281 | 0.186 | 0.017 |
| 0.03 | 0.402 | 0.188 | 0.455 | 0.267 | 0.022 |
| 0.23 | 0.572 | 0.173 | 0.233 | 0.206 | 0.019 |
| 0.43 | 0.060 | 0.017 | 0.007 | 0.007 | 0.001 |
| 0.63 | 0.000 | 0.000 | 0.000 | 0.000 | 0.000 |
| 0.83 | 0.000 | 0.000 | 0.000 | 0.000 | 0.000 |
| 1.03 | 0.000 | 0.000 | 0.000 | 0.000 | 0.000 |
| 1.23 | 0.000 | 0.000 | 0.000 | 0.000 | 0.000 |
| 1.43 | 0.000 | 0.000 | 0.000 | 0.000 | 0.000 |
| 1.63 | 0.000 | 0.000 | 0.000 | 0.000 | 0.000 |
| 1.83 | 0.007 | 0.008 | 0.020 | 0.010 | 0.001 |
| 2.03 | 0.125 | 0.125 | 0.200 | 0.109 | 0.008 |
| 2.23 | 0.182 | 0.178 | 0.205 | 0.156 | 0.016 |
| 2.43 | 0.056 | 0.070 | 0.148 | 0.088 | 0.012 |
| 2.63 | 0.138 | 0.182 | 0.216 | 0.076 | 0.019 |
| 2.83 | 0.170 | 0.229 | 0.204 | 0.145 | 0.174 |
| 3.03 | 0.232 | 0.280 | 0.265 | 0.213 | 0.318 |
| 3.23 | 0.324 | 0.312 | 0.300 | 0.261 | 0.365 |
| 3.43 | 0.261 | 0.264 | 0.336 | 0.301 | 0.246 |
| 3.63 | 0.225 | 0.195 | 0.268 | 0.211 | 0.125 |
| 3.83 | 0.327 | 0.256 | 0.344 | 0.285 | 0.172 |
| 4.03 | 0.301 | 0.255 | 0.299 | 0.300 | 0.259 |
| 4.23 | 0.334 | 0.304 | 0.289 | 0.305 | 0.305 |
| 4.43 | 0.404 | 0.308 | 0.259 | 0.265 | 0.367 |

### The (001) face

The slab has 56 atoms in 1 repeat of the crystal, and as cut is 11.8 Å thick. No thicker one was run in DFT.

This is VASP's electrostatic energy of an electron, averaged over planes, on the slab's own zero. Each pair is a height above the slab's middle in Å and the energy in eV.

```
−12.55 3.299; −12.05 3.299; −11.55 3.299; −11.05 3.298; −10.55 3.298; −10.05 3.298; −9.55 3.298; −9.05 3.297; −8.55 3.294; −8.05 3.274; −7.55 3.169; −7.05 2.617; −6.55 1.007; −6.05 −1.379; −5.55 −2.723; −5.05 −2.576; −4.55 −3.840; −4.05 −4.648; −3.55 −5.185; −3.05 −5.422; −2.55 −6.149; −2.05 −4.687; −1.55 −6.303; −1.05 −5.346; −0.55 −4.051; −0.05 −7.000; 0.45 −5.967; 0.95 −4.355; 1.45 −0.792; 1.95 −3.274; 2.45 −3.880; 2.95 −4.573; 3.45 −6.141; 3.95 −6.443; 4.45 −5.219; 4.95 −2.324; 5.45 −2.398; 5.95 −0.198; 6.45 3.712; 6.95 4.541; 7.45 4.685; 7.95 4.713; 8.45 4.720; 8.95 4.723; 9.45 4.725; 9.95 4.727; 10.45 4.728; 10.95 4.729; 11.45 4.729; 11.95 4.729; 12.45 4.730
```

The vacuum level, read 1.5 Å from the cell's edge, is 3.299 eV below the slab and 4.729 above it. It changes by 0.001 eV over the next 0.7 Å inward.

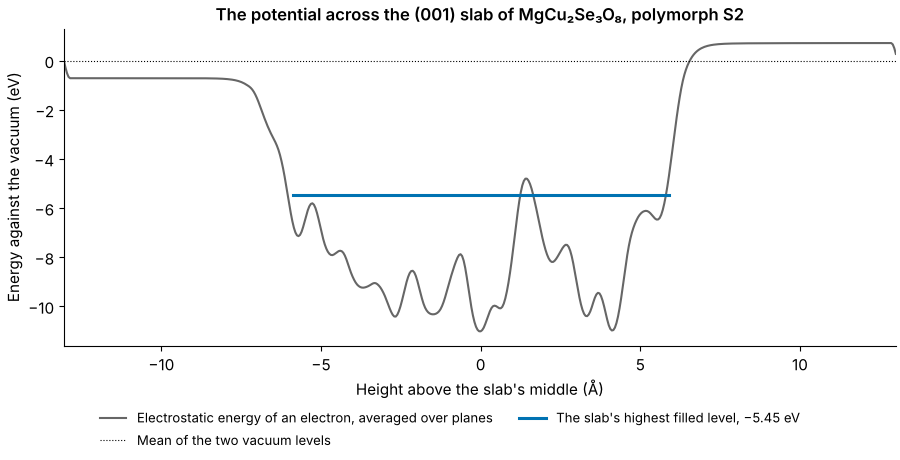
The potential across the (001) slab in r²SCAN+rVV10, with the slab's own highest filled level. The step at the cell's edge is the dipole correction.

VASP printed the potential at each atom's core, and the levels at the k-points of the slab's highest filled one and its lowest empty one:

```
 average (electrostatic) potential at core
       1-125.7673       2-126.0588       3-126.0513       4-126.0624       5-126.0383
       6-125.9653       7-126.0386       8-126.4601       9-126.6266      10-126.5076
      11-126.2032      12-126.7702      13-126.7482      14-126.3110      15-126.2540
      16-126.2664      17-126.5141      18-126.0664      19-125.7619      20-126.1476
      21-125.4254      22-124.9678      23-124.6567      24-125.3523      25-125.9689
      26-126.6595      27-126.2055      28-124.7759      29-124.7755      30-125.5541
      31-125.5851      32-126.0978      33 -45.3971      34 -44.9688      35 -44.5755
      36 -44.4654      37 -65.4117      38 -64.9333      39 -65.2831      40 -65.4617
      41 -65.2286      42 -65.5072      43 -65.3269      44 -65.1195      45 -66.3345
      46 -66.5268      47 -67.2761      48 -67.2599      49 -67.0147      50 -67.1426
      51 -67.2828      52 -66.9742      53 -66.1905      54 -65.9033      55 -66.9460
      56 -66.4931

 k-point     3 :       0.0000    0.5000    0.0000
  band No.  band energies     occupation 
    178      -1.6348      2.00000
    179      -1.5244      2.00000
    180      -1.4409      1.90890
    181      -1.2870      0.00000
    182      -0.2020      0.00000
    183       0.7855      0.00000

 k-point     2 :       0.3333    0.0000    0.0000
  band No.  band energies     occupation 
    178      -1.5889      2.00000
    179      -1.5266      2.00000
    180      -1.4501      1.96626
    181      -1.3731      0.13090
    182      -0.2757      0.00000
    183       0.8499      0.00000
```

The potential at each atom's core, in eV, is compared with that at the same site of the crystal. The atoms marked as inner give the shift between the two zeros, and the others show how far the face's influence reaches.

| Atom | Height (Å) | In the slab | In the crystal | Shift | Inner |
| --- | --- | --- | --- | --- | --- |
| Se 46 | −6.23 | −66.527 | −62.179 | −4.348 |  |
| O 1 | −5.82 | −125.767 | −121.589 | −4.178 |  |
| O 4 | −5.69 | −126.062 | −120.951 | −5.111 |  |
| Se 45 | −5.17 | −66.335 | −62.302 | −4.032 |  |
| O 2 | −4.90 | −126.059 | −121.030 | −5.029 |  |
| O 3 | −4.61 | −126.051 | −121.145 | −4.906 |  |
| Mg 33 | −4.39 | −45.397 | −40.055 | −5.342 |  |
| Mg 34 | −4.37 | −44.969 | −39.705 | −5.264 |  |
| O 5 | −4.19 | −126.038 | −120.951 | −5.087 |  |
| O 6 | −3.94 | −125.965 | −121.145 | −4.820 |  |
| O 7 | −3.79 | −126.039 | −121.030 | −5.009 |  |
| O 8 | −3.36 | −126.460 | −121.589 | −4.871 |  |
| Se 47 | −3.30 | −67.276 | −62.179 | −5.097 |  |
| Se 48 | −2.98 | −67.260 | −62.302 | −4.958 |  |
| O 9 | −2.70 | −126.627 | −121.501 | −5.126 |  |
| Cu 38 | −2.55 | −64.933 | −59.832 | −5.101 |  |
| Cu 37 | −2.51 | −65.412 | −59.887 | −5.524 |  |
| O 10 | −2.47 | −126.508 | −121.336 | −5.172 |  |
| O 11 | −1.95 | −126.203 | −121.133 | −5.070 | yes |
| O 12 | −1.60 | −126.770 | −121.840 | −4.930 | yes |
| O 13 | −1.44 | −126.748 | −121.799 | −4.949 | yes |
| Se 49 | −1.40 | −67.015 | −62.034 | −4.981 | yes |
| Se 50 | −1.37 | −67.143 | −62.152 | −4.991 | yes |
| O 14 | −1.11 | −126.311 | −121.346 | −4.965 | yes |
| Cu 39 | −0.57 | −65.283 | −60.200 | −5.084 | yes |
| O 15 | −0.09 | −126.254 | −121.382 | −4.872 | yes |
| Se 51 | −0.05 | −67.283 | −62.372 | −4.910 | yes |
| O 16 | −0.03 | −126.266 | −121.457 | −4.809 | yes |
| Cu 40 | −0.01 | −65.462 | −59.737 | −5.725 | yes |
| Se 52 | 0.30 | −66.974 | −62.045 | −4.929 | yes |
| O 17 | 0.49 | −126.514 | −121.594 | −4.920 | yes |
| O 18 | 0.80 | −126.066 | −121.099 | −4.967 | yes |
| O 19 | 0.82 | −125.762 | −120.921 | −4.841 | yes |
| O 20 | 0.95 | −126.148 | −120.997 | −5.150 | yes |
| Mg 35 | 1.58 | −44.575 | −40.050 | −4.525 | yes |
| Mg 36 | 1.58 | −44.465 | −39.850 | −4.616 | yes |
| O 21 | 1.77 | −125.425 | −120.997 | −4.428 |  |
| O 22 | 2.07 | −124.968 | −120.921 | −4.047 |  |
| O 23 | 2.20 | −124.657 | −121.099 | −3.558 |  |
| O 24 | 2.38 | −125.352 | −121.594 | −3.758 |  |
| Cu 41 | 2.90 | −65.229 | −59.737 | −5.492 |  |
| Se 53 | 2.93 | −66.191 | −62.045 | −4.145 |  |
| O 25 | 3.31 | −125.969 | −121.457 | −4.512 |  |
| O 26 | 3.32 | −126.659 | −121.382 | −5.277 |  |
| Se 54 | 3.33 | −65.903 | −62.372 | −3.531 |  |
| Cu 42 | 3.68 | −65.507 | −60.200 | −5.308 |  |
| O 27 | 4.04 | −126.206 | −121.346 | −4.860 |  |
| O 29 | 4.14 | −124.775 | −121.840 | −2.935 |  |
| O 28 | 4.17 | −124.776 | −121.799 | −2.977 |  |
| Cu 43 | 4.38 | −65.327 | −59.832 | −5.494 |  |
| Se 55 | 4.55 | −66.946 | −62.152 | −4.794 |  |
| Se 56 | 4.88 | −66.493 | −62.034 | −4.459 |  |
| O 30 | 5.49 | −125.554 | −121.133 | −4.421 |  |
| Cu 44 | 5.67 | −65.120 | −59.887 | −5.232 |  |
| O 31 | 5.72 | −125.585 | −121.336 | −4.249 |  |
| O 32 | 5.85 | −126.098 | −121.501 | −4.597 |  |

The 18 inner atoms' mean shift is −4.957 eV, with a scatter of 0.224 about a slope that, if it went on, would drop 0.42 eV from the middle to a side.

No band edges are taken from this face, since its two sides differ, and its middle holds a field of about 0.07 V/Å, in a slab 12 Å thick. Its own highest filled level lies 4.74 and 6.17 eV under the vacuum below and above.

### The alignment

| Face | Ionisation energy, r²SCAN+rVV10 (eV) | Electron affinity (eV) |
| --- | --- | --- |
| (1 −1 0) | 5.29 | 3.30 |
| (010) | 5.80 | 3.81 |

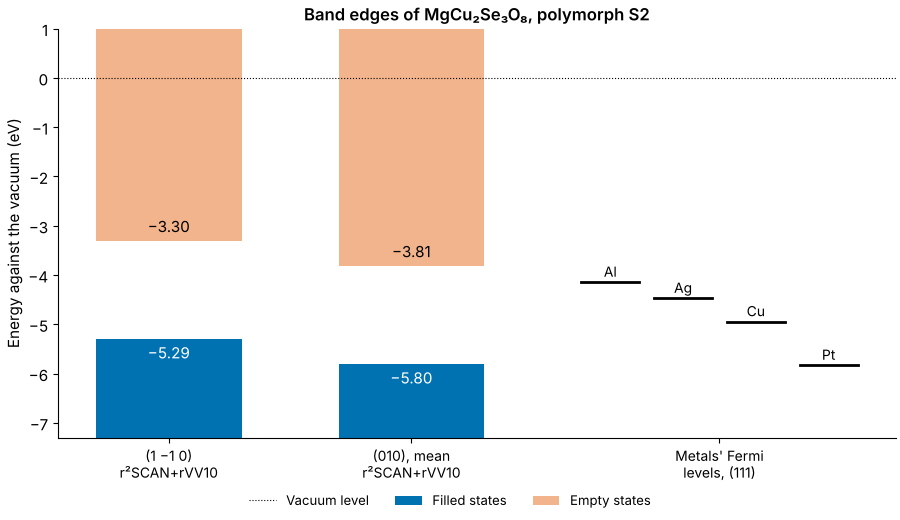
The band edges against the vacuum, face by face, beside the Fermi levels of metals as calculated in r²SCAN+rVV10. A mean is that of a slab's two unlike sides.

In r²SCAN+rVV10 the (1 −1 0) slab has no state as much as 0.15 eV inside the crystal's gap, on its k-mesh.

By the Schottky–Mott rule a metal of work function Φ has a barrier of Φ less the affinity for electrons, and of the ionisation energy less Φ for holes. A negative barrier means that carriers spill in. Real interfaces have states of their own, which draw the barriers toward a common value. The metals' work functions come from (111) slabs, calculated in r²SCAN+rVV10 by the same method. For each, the Fermi level and the planar average were:

```
Al, 9 layers, 20×20×1 mesh

 E-fermi :   4.0038     XC(G=0):  -7.6679     alpha+bet : -9.9940

−14.64 8.146; −13.14 8.146; −11.64 8.032; −10.14 3.371; −8.64 −3.695; −7.14 −11.490; −5.64 3.044; −4.14 −6.661; −2.64 −9.401; −1.14 3.188; 0.36 −9.142; 1.86 −6.858; 3.36 3.047; 4.86 −11.383; 6.36 −4.547; 7.86 2.814; 9.36 −13.411; 10.86 7.278; 12.36 8.130; 13.86 8.147; 15.36 8.145
```

So Al has 8.146 − (4.004) = 4.14 eV.

```
Ag, 9 layers, 20×20×1 mesh

 E-fermi :   3.0705     XC(G=0):  -8.9833     alpha+bet : -6.3007

−15.12 7.538; −13.62 7.537; −12.12 7.489; −10.62 5.384; −9.12 −10.134; −7.62 −4.396; −6.12 2.654; −4.62 −13.264; −3.12 0.235; −1.62 −0.237; −0.12 −13.071; 1.38 2.918; 2.88 −5.026; 4.38 −9.917; 5.88 3.656; 7.38 −9.875; 8.88 −4.741; 10.38 3.585; 11.88 7.450; 13.38 7.536; 14.88 7.538
```

So Ag has 7.538 − (3.070) = 4.47 eV.

```
Cu, 10 layers, 22×22×1 mesh

 E-fermi :   1.7365     XC(G=0):  -9.4817     alpha+bet : -7.3724

−14.81 6.679; −13.31 6.674; −11.81 6.627; −10.31 4.255; −8.81 −5.879; −7.31 −8.695; −5.81 −1.137; −4.31 0.255; −2.81 −7.567; −1.31 −7.301; 0.19 0.661; 1.69 −1.623; 3.19 −9.003; 4.69 −5.147; 6.19 1.355; 7.69 −3.765; 9.19 −9.046; 10.69 5.743; 12.19 6.656; 13.69 6.675; 15.19 6.680
```

So Cu has 6.679 − (1.736) = 4.94 eV.

```
Pt, 9 layers, 20×20×1 mesh

 E-fermi :   4.3449     XC(G=0): -10.1580     alpha+bet : -9.2344

−14.69 10.172; −13.19 10.170; −11.69 10.127; −10.19 6.765; −8.69 −10.223; −7.19 −10.721; −5.69 3.965; −4.19 −12.144; −2.69 −10.215; −1.19 3.995; 0.31 −12.902; 1.81 −9.117; 3.31 3.831; 4.81 −13.684; 6.31 −8.427; 7.81 4.113; 9.31 −14.334; 10.81 9.616; 12.31 10.164; 13.81 10.171; 15.31 10.172
```

So Pt has 10.172 − (4.345) = 5.83 eV.

The barriers are those on (1 −1 0) in r²SCAN+rVV10, whose ionisation energy is 5.29 eV and affinity 3.30 eV. Another face's differ as its edges do.

| Metal | Φ on (111) (eV) | Barrier for electrons (eV) | Barrier for holes (eV) |
| --- | --- | --- | --- |
| Al | 4.14 | 0.84 | 1.15 |
| Ag | 4.47 | 1.17 | 0.82 |
| Cu | 4.94 | 1.64 | 0.35 |
| Pt | 5.83 | 2.53 | −0.54 |

### Wall times

VASP, r²SCAN+rVV10: the crystal of 56 atoms on a 4×3×2 mesh took 18 minutes on a machine with 16 CPU cores.

### Result

On (1 −1 0), the lowest of the faces that give band edges in DFT, the ionisation energy is 5.29 ± 0.18 eV and the electron affinity 3.30 ± 0.18 eV in r²SCAN+rVV10, with a gap of 1.99 eV. The error in eV is 0.160 for the inner cores' scatter, 0.085 for the last step of the relaxation and 0.000 for the mesh, which combine as √(0.160² + 0.085² + 0.000²) = 0.181, and leaves out the functional's own. In r²SCAN+rVV10 they are 5.80 and 3.81 eV on (010).

By the Schottky–Mott rule, which ignores the interface's own states, the barrier for electrons from Al is 0.84 eV, and that for holes from Pt is none. Water's redox levels weren't simulated, so nothing is claimed about splitting it.

### Limits

The faces are clean and in vacuum. Water, adsorbates or another termination add dipoles, which would move these levels. Spin–orbit coupling is left out, and would move an edge that lies on a heavy element. (001) gives no band edges, since its two sides differ, and its middle holds a field of about 0.07 V/Å, in a slab 12 Å thick. There is no hybrid correction, since its run on the slab didn't finish, so the gap is probably too narrow and the ionisation energy too small.

## Optical transitions of the defects in polymorph S2 of MgCu₂Se₃O₈

Light moves an electron faster than the atoms can follow. So a defect absorbs at its level's distance from a band plus the energy by which its new charge then relaxes, and emits at that distance less the relaxation of its old one. Each of those relaxation energies needs one charge calculated with the atoms where the other charge had left them.

The supercell of 112 atoms, the settings of VASP's r²SCAN+rVV10, the formation energy and the crystal's chemical potentials are those of the native point defects. There the perfect cell's energy was −1028.9400 eV, and HSE06's band edges gave E_v = 2.654 eV and a gap of 3.14 eV.

In such a cell the atoms screen the old charge q′, and only the electrons screen the new one, q. A unit charge's images cost 0.4515 eV with the electronic permittivity (as DFT gave it for the dielectric response, with principal values of 3.69, 4.01 and 4.18) and 0.2034 eV with the static one, so the relaxed atoms hold a charge p = −q′(1 − 0.2034/0.4515). After Gake, Kumagai, Freysoldt and Oba, the correction is then the old charge's own, less 0.4515(q′ + p)², plus 0.4515(q + p)², less (q + p)C + (q − q′)C′. C is the constant by which the sudden change of potential at the far atoms differs from a point charge's, and C′ is the old charge's such constant, from its table. That point charge is put on the atom with the largest share of the orbital, if that is over a quarter, and otherwise on the defect. A transition's error bar has those two constants' scatter and the two states' change with k. Levels in the gap were taken with common defects first. The list needn't be complete, and some of its defects may be rare.

### The Cu-on-Mg antisite (0/−1)

Among the native defects, the two relaxed states gave these values.

| State | E_defect − E_perfect (eV) | Far atoms' constant (V) | E_corr (eV) | E_f against the pure elements, at E_F = 0 (eV) |
|---|---|---|---|---|
| Cu-on-Mg antisite at 0 | −1.361 | 0.000 | 0.000 | 5.14 |
| Cu-on-Mg antisite at −1 | 2.696 | −0.030 | 0.173 | 6.72 |

At charge 0, with the atoms of charge −1, VASP ended with these iterations and levels, in eV.

```
       N       E                     dE             d eps       ncg     rms          rms(c)
...
DAV:  17    -0.103008007849E+04    0.77945E-02   -0.54202E-02  2512   0.185E+00    0.864E-01
DAV:  18    -0.103008169711E+04   -0.16186E-02   -0.21850E-02  2432   0.111E+00    0.106E+00
DAV:  19    -0.103008150848E+04    0.18864E-03   -0.12546E-02  2112   0.586E-01    0.442E-01
DAV:  20    -0.103008157502E+04   -0.66543E-04   -0.64808E-03  1376   0.508E-01    0.229E-01
DAV:  21    -0.103008162857E+04   -0.53550E-04   -0.39100E-03  1472   0.406E-01    0.171E-01
DAV:  22    -0.103008171510E+04   -0.86529E-04   -0.11846E-03  1264   0.230E-01
   1 F= -.10300817E+04 E0= -.10300798E+04  d E =-.390471E-02  mag=     1.0000

  free  energy   TOTEN  =     -1030.08171510 eV
  energy  without entropy=    -1030.07781039  energy(sigma->0) =    -1030.07976275

 spin component 1
 k-point     1 :       0.2300   -0.2300    0.2920
  band No.  band energies     occupation
    360       3.2127      1.00000
    361       3.2658      1.00000
    362       3.2765      1.00000
    363       3.2875      1.00000
    364       3.3207      1.00000
    365       3.3324      1.00000
    366       5.3280      0.00000
    367       5.4321      0.00000
    368       5.5186      0.00000
    369       5.6528      0.00000
    370       5.6911      0.00000
    371       5.8418      0.00000
 spin component 2
 k-point     1 :       0.2300   -0.2300    0.2920
  band No.  band energies     occupation
    359       3.2805      1.00000
    360       3.3310      1.00000
    361       3.3444      1.00000
    362       3.3592      1.00000
    363       3.3889      0.99906
    364       3.4120      0.92898
    365       3.4535      0.07196
    366       5.3331      0.00000
    367       5.4397      0.00000
    368       5.5203      0.00000
    369       5.6547      0.00000
    370       5.6930      0.00000
```

This single point took 7 min of wall time on 16 CPU cores. Its potentials at the atoms were these, and are compared with those of the old charge's relaxed cell. Its atoms are O 1 to 64, Mg 65 to 71, Cu 72 to 88 and Se 89 to 112.

```
       1 -76.1404       2 -76.3303       3 -76.3766       4 -76.0780       5 -75.7973
       6 -76.4878       7 -76.2561       8 -76.6760       9 -76.5259      10 -75.8516
      11 -76.3807      12 -75.9028      13 -75.9126      14 -76.0794      15 -76.0830
      16 -76.1420      17 -76.4987      18 -76.3558      19 -76.5249      20 -76.5726
      21 -75.9089      22 -75.9421      23 -75.9932      24 -76.0922      25 -76.7644
      26 -76.8384      27 -76.7582      28 -76.7223      29 -76.3003      30 -76.4006
      31 -76.4105      32 -76.5397      33 -76.0854      34 -76.3767      35 -76.3239
      36 -76.1401      37 -75.9100      38 -76.3810      39 -75.8465      40 -76.5241
      41 -76.6757      42 -76.2605      43 -76.4886      44 -75.8042      45 -75.9915
      46 -76.0858      47 -75.9096      48 -75.9698      49 -76.3957      50 -76.2980
      51 -76.5303      52 -76.4127      53 -76.0859      54 -76.1404      55 -75.9155
      56 -76.0776      57 -76.7114      58 -76.7592      59 -76.8341      60 -76.7618
      61 -76.3422      62 -76.4996      63 -76.5693      64 -76.5177      65 -40.1519
      66 -40.0573      67 -39.8435      68 -40.0751      69 -40.0975      70 -39.8233
      71 -39.9383      72 -72.2410      73 -72.2044      74 -71.9017      75 -71.8136
      76 -71.9328      77 -71.8494      78 -71.7978      79 -71.8810      80 -72.8440
      81 -72.2019      82 -72.2443      83 -71.9256      84 -71.8532      85 -71.9012
      86 -71.8131      87 -71.8742      88 -71.8006      89 -62.4441      90 -62.3804
      91 -62.4783      92 -62.1957      93 -62.4792      94 -62.2860      95 -62.6672
      96 -62.3952      97 -62.2278      98 -62.3871      99 -62.3865     100 -62.2944
     101 -62.6643     102 -62.2877     103 -62.4753     104 -62.3977     105 -62.4777
     106 -62.3791     107 -62.4618     108 -62.1914     109 -62.2972     110 -62.3870
     111 -62.3915     112 -62.2292
```

Here p = 0.549, and C = 0.099 V with a scatter of 0.052 V, so the correction is 0.173 − 0.4515 × (−0.451)² + 0.4515 × (0.549)² − (0.549)(0.099) − (+1)(−0.030) = +0.194 eV. Charge 0 then relaxes by (−1030.0798 + (0.194)) − (−1030.3014 + (0.000)) = 0.42 eV.

At charge −1, with the atoms of charge 0, VASP ended with these iterations and levels, in eV.

```
       N       E                     dE             d eps       ncg     rms          rms(c)
DAV:   1    -0.102599295370E+04   -0.10260E+04   -0.34478E-03   440   0.118E-01    0.682E-02
DAV:   2    -0.102599300240E+04   -0.48702E-04   -0.57126E-04   440   0.848E-02    0.583E-02
DAV:   3    -0.102599302923E+04   -0.26825E-04   -0.28727E-04   440   0.421E-02
   1 F= -.10259930E+04 E0= -.10259930E+04  d E =-.254889E-13

  free  energy   TOTEN  =     -1025.99302923 eV
  energy  without entropy=    -1025.99302923  energy(sigma->0) =    -1025.99302923

 k-point     1 :       0.2300   -0.2300    0.2920
  band No.  band energies     occupation
    360       3.4619      2.00000
    361       3.5618      2.00000
    362       3.6379      2.00000
    363       3.8842      2.00000
    364       4.0605      2.00000
    365       4.8728      2.00000
    366       5.4558      0.00000
    367       5.5176      0.00000
    368       5.6344      0.00000
    369       5.6764      0.00000
    370       5.7790      0.00000
    371       5.8503      0.00000
```

This single point took 13 min of wall time on 16 CPU cores. Its potentials at the atoms were these, and are compared with those of the old charge's relaxed cell. Its atoms are O 1 to 64, Mg 65 to 71, Cu 72 to 88 and Se 89 to 112.

```
       1 -76.1829       2 -76.2416       3 -76.3901       4 -76.1359       5 -75.9686
       6 -76.5879       7 -75.6684       8 -76.5968       9 -76.5008      10 -75.9053
      11 -76.3467      12 -76.0626      13 -76.0213      14 -76.2519      15 -75.8118
      16 -76.1575      17 -76.4809      18 -76.3774      19 -76.6070      20 -76.0489
      21 -76.0089      22 -75.7296      23 -76.1575      24 -76.1589      25 -76.6642
      26 -76.9094      27 -76.7901      28 -76.8430      29 -76.4016      30 -76.4577
      31 -76.5048      32 -76.6736      33 -76.1389      34 -76.3888      35 -76.2443
      36 -76.1853      37 -76.0639      38 -76.3470      39 -75.9083      40 -76.5069
      41 -76.5968      42 -75.6693      43 -76.5893      44 -75.9704      45 -76.1577
      46 -76.1622      47 -76.0110      48 -75.7335      49 -76.4586      50 -76.4018
      51 -76.6739      52 -76.5057      53 -75.8109      54 -76.1588      55 -76.0225
      56 -76.2533      57 -76.8440      58 -76.7927      59 -76.9139      60 -76.6644
      61 -76.3736      62 -76.4806      63 -76.0531      64 -76.6089      65 -40.3518
      66 -40.2470      67 -39.9799      68 -40.0471      69 -40.2611      70 -40.0100
      71 -40.0186      72 -72.0968      73 -72.1741      74 -71.8910      75 -71.7687
      76 -71.7804      77 -71.8158      78 -71.7612      79 -71.5266      80 -70.4646
      81 -72.1717      82 -72.1061      83 -71.7684      84 -71.8264      85 -71.8822
      86 -71.7697      87 -71.5231      88 -71.7666      89 -62.3401      90 -62.5268
      91 -62.5466      92 -62.2672      93 -62.6244      94 -62.4177      95 -62.6675
      96 -61.9084      97 -62.3115      98 -62.4819      99 -62.1687     100 -62.3143
     101 -62.6705     102 -62.4191     103 -62.6251     104 -61.9095     105 -62.5460
     106 -62.5285     107 -62.3375     108 -62.2670     109 -62.3151     110 -62.1672
     111 -62.4813     112 -62.3122
```

Here p = 0.000, and C = −0.073 V with a scatter of 0.037 V, so the correction is 0.000 − 0.4515 × (0.000)² + 0.4515 × (−1.000)² − (−1.000)(−0.073) − (−1)(0.000) = +0.379 eV. Charge −1 then relaxes by (−1025.9930 + (0.379)) − (−1026.2440 + (0.173)) = 0.46 eV.

The level is the difference of the two formation energies, 6.72 − (5.14) = 1.58 eV above the valence band. Between the two relaxed structures the atoms move by ΔQ = √(Σ m Δr²) = 2.97 amu^½ Å, and the furthest by 0.20 Å. ΔQ counts only the supercell's atoms, so the frequency takes the relaxation energies E′ before any correction, 0.222 eV at charge 0 and 0.251 eV at −1. Taking that one coordinate as harmonic, ħω = ħ√(2E′)/ΔQ is then 14.5 and 15.4 meV. The Huang–Rhys factors, the corrected energies over those, are 28.6 and 29.5. An emission band's width is √(8 ln 2) S_g ħω_g √(coth(ħω_e/2kT)/S_e), where g is the state that it ends in and e the one that it starts from.

| The carrier comes from or goes to the | Zero-phonon line (eV) | Absorption (eV) | Emission (eV) | Width at 300 K (eV) |
|---|---|---|---|---|
| conduction band | 3.14 − 1.58 = 1.56 | 1.56 + 0.42 = 1.98 ± 0.05 | 1.56 − 0.46 = 1.11 ± 0.04 | 0.38 |
| valence band | 1.58 | 1.58 + 0.46 = 2.03 ± 0.04 | 1.58 − 0.42 = 1.16 ± 0.05 | 0.33 |

### The Se-on-Cu antisite (0/−1)

Among the native defects, the two relaxed states gave these values.

| State | E_defect − E_perfect (eV) | Far atoms' constant (V) | E_corr (eV) | E_f against the pure elements, at E_F = 0 (eV) |
|---|---|---|---|---|
| Se-on-Cu antisite at 0 | −2.787 | 0.000 | 0.000 | 0.84 |
| Se-on-Cu antisite at −1 | 1.239 | −0.048 | 0.156 | 2.37 |

At charge 0, with the atoms of charge −1, VASP ended with these iterations and levels, in eV.

```
       N       E                     dE             d eps       ncg     rms          rms(c)
...
DAV:  18    -0.103145360387E+04    0.39050E-02   -0.50045E-02  2672   0.142E+00    0.642E-01
DAV:  19    -0.103145510254E+04   -0.14987E-02   -0.15355E-02  2392   0.741E-01    0.370E-01
DAV:  20    -0.103145570780E+04   -0.60526E-03   -0.10971E-02  2272   0.569E-01    0.476E-01
DAV:  21    -0.103145539132E+04    0.31648E-03   -0.54479E-03  1488   0.506E-01    0.228E-01
DAV:  22    -0.103145555562E+04   -0.16429E-03   -0.39725E-03  1256   0.376E-01    0.315E-01
DAV:  23    -0.103145545530E+04    0.10032E-03   -0.17481E-03  1128   0.244E-01
   1 F= -.10314555E+04 E0= -.10314535E+04  d E =-.393279E-02  mag=     1.0000

  free  energy   TOTEN  =     -1031.45545530 eV
  energy  without entropy=    -1031.45152251  energy(sigma->0) =    -1031.45348890

 spin component 1
 k-point     1 :       0.2300   -0.2300    0.2920
  band No.  band energies     occupation
    353       3.2642      1.00000
    354       3.2830      1.00000
    355       3.3415      1.00000
    356       3.3636      1.00000
    357       3.4047      1.00000
    358       3.4174      1.00000
    359       5.0485      0.00000
    360       5.4704      0.00000
    361       5.6263      0.00000
    362       5.6536      0.00000
    363       5.7134      0.00000
    364       5.8108      0.00000
 spin component 2
 k-point     1 :       0.2300   -0.2300    0.2920
  band No.  band energies     occupation
    352       3.3391      1.00000
    353       3.3854      1.00000
    354       3.4037      1.00000
    355       3.4255      1.00000
    356       3.4503      0.99872
    357       3.4722      0.92883
    358       3.5136      0.07245
    359       5.0631      0.00000
    360       5.4792      0.00000
    361       5.6374      0.00000
    362       5.6616      0.00000
    363       5.7199      0.00000
```

This single point took 8 min of wall time on 16 CPU cores. Its potentials at the atoms were these, and are compared with those of the old charge's relaxed cell. Its atoms are O 1 to 64, Mg 65 to 72, Cu 73 to 87 and Se 88 to 112.

```
       1 -76.1393       2 -76.2370       3 -76.5682       4 -76.0294       5 -75.8742
       6 -76.6285       7 -75.8883       8 -76.5239       9 -76.6424      10 -76.1013
      11 -76.3650      12 -75.8782      13 -75.9150      14 -76.0016      15 -75.9489
      16 -76.0942      17 -76.4105      18 -76.2617      19 -76.4949      20 -76.2173
      21 -76.1392      22 -76.0692      23 -75.9990      24 -76.1122      25 -76.7598
      26 -76.7877      27 -76.8099      28 -76.3715      29 -76.2889      30 -76.3690
      31 -76.4598      32 -76.3609      33 -75.8339      34 -76.2948      35 -76.2844
      36 -76.0633      37 -75.8642      38 -76.4061      39 -75.8520      40 -76.4598
      41 -76.5205      42 -75.8317      43 -76.4350      44 -75.7887      45 -75.9687
      46 -76.0374      47 -75.9175      48 -75.9647      49 -76.3505      50 -76.2471
      51 -76.5441      52 -76.3270      53 -75.8939      54 -76.0346      55 -75.8008
      56 -76.0941      57 -76.7239      58 -76.6774      59 -76.7357      60 -76.6857
      61 -76.2975      62 -76.3812      63 -76.3521      64 -76.4754      65 -40.1745
      66 -40.2003      67 -39.7936      68 -39.8899      69 -40.0136      70 -40.0771
      71 -39.7543      72 -40.0068      73 -72.1265      74 -72.1491      75 -72.8350
      76 -71.7082      77 -71.7853      78 -71.9222      79 -72.2636      80 -71.6140
      81 -72.1566      82 -71.8616      83 -71.7595      84 -71.8645      85 -71.9711
      86 -71.7147      87 -71.6300      88 -62.6298      89 -62.3676      90 -62.5189
      91 -62.3700      92 -62.2909      93 -62.3321      94 -62.5708      95 -62.2861
      96 -62.1732      97 -62.5608      98 -62.2438      99 -62.2382     100 -60.0989
     101 -62.5385     102 -62.2213     103 -62.4767     104 -62.1774     105 -62.4293
     106 -62.3354     107 -62.4708     108 -62.1927     109 -62.1957     110 -62.3319
     111 -62.3350     112 -62.1887
```

Here p = 0.549, and C = 0.075 V with a scatter of 0.045 V, so the correction is 0.156 − 0.4515 × (−0.451)² + 0.4515 × (0.549)² − (0.549)(0.075) − (+1)(−0.048) = +0.207 eV. Charge 0 then relaxes by (−1031.4535 + (0.207)) − (−1031.7267 + (0.000)) = 0.48 eV.

At charge −1, with the atoms of charge 0, VASP ended with these iterations and levels, in eV.

```
       N       E                     dE             d eps       ncg     rms          rms(c)
...
DAV:   4    -0.102744555225E+04    0.41627E-01   -0.84197E-01  1304   0.620E+00    0.116E+00
DAV:   5    -0.102745321176E+04   -0.76595E-02   -0.26581E-01  1304   0.331E+00    0.676E-01
DAV:   6    -0.102745611537E+04   -0.29036E-02   -0.84581E-02  1208   0.197E+00    0.381E-01
DAV:   7    -0.102745636287E+04   -0.24750E-03   -0.28310E-02  1056   0.100E+00    0.175E-01
DAV:   8    -0.102745666958E+04   -0.30671E-03   -0.88943E-03  1144   0.531E-01    0.985E-02
DAV:   9    -0.102745672702E+04   -0.57440E-04   -0.19707E-03   600   0.298E-01
   1 F= -.10274567E+04 E0= -.10274567E+04  d E =-.227015E-29

  free  energy   TOTEN  =     -1027.45672702 eV
  energy  without entropy=    -1027.45672702  energy(sigma->0) =    -1027.45672702

 k-point     1 :       0.2300   -0.2300    0.2920
  band No.  band energies     occupation
    353       3.3564      2.00000
    354       3.4115      2.00000
    355       3.4711      2.00000
    356       3.8015      2.00000
    357       4.2989      2.00000
    358       4.6870      2.00000
    359       5.4183      0.00000
    360       5.5178      0.00000
    361       5.6283      0.00000
    362       5.6387      0.00000
    363       5.7133      0.00000
    364       5.8389      0.00000
```

This single point took 4 min of wall time on 16 CPU cores. Its potentials at the atoms were these, and are compared with those of the old charge's relaxed cell. Its atoms are O 1 to 64, Mg 65 to 72, Cu 73 to 87 and Se 88 to 112.

```
       1 -76.0206       2 -76.3874       3 -75.7636       4 -76.2547       5 -75.9150
       6 -75.8433       7 -75.7155       8 -76.6870       9 -76.3450      10 -75.7483
      11 -76.5796      12 -76.0548      13 -76.0379      14 -75.9848      15 -75.9601
      16 -76.1531      17 -76.4450      18 -76.4939      19 -76.2959      20 -76.4658
      21 -75.7692      22 -76.0333      23 -76.1037      24 -76.1237      25 -76.6905
      26 -76.9649      27 -76.7779      28 -76.5457      29 -75.6243      30 -76.5385
      31 -75.8454      32 -76.4875      33 -75.5207      34 -76.5228      35 -76.3737
      36 -76.2783      37 -75.9742      38 -76.4557      39 -75.9190      40 -76.6209
      41 -76.5931      42 -76.0935      43 -76.6518      44 -75.9260      45 -75.9892
      46 -76.2894      47 -75.9655      48 -76.1135      49 -75.8929      50 -76.4479
      51 -76.5865      52 -76.5241      53 -76.1644      54 -76.0455      55 -75.9688
      56 -76.1519      57 -76.7588      58 -76.8718      59 -76.7719      60 -76.9730
      61 -76.3470      62 -76.6031      63 -76.3639      64 -76.7433      65 -40.1412
      66 -40.1470      67 -39.9623      68 -40.0754      69 -40.1884      70 -40.2409
      71 -39.7430      72 -39.9450      73 -72.1506      74 -72.2588      75 -70.9675
      76 -71.9007      77 -71.9454      78 -71.7350      79 -70.9814      80 -71.7743
      81 -72.2718      82 -71.8293      83 -71.8571      84 -71.9423      85 -71.0680
      86 -71.6928      87 -71.8028      88 -62.4935      89 -62.5221      90 -62.4201
      91 -62.0246      92 -62.3358      93 -62.4061      94 -62.6931      95 -62.1984
      96 -62.3628      97 -61.8757      98 -62.4749      99 -62.2395     100 -58.7263
     101 -62.5738     102 -62.4139     103 -62.5447     104 -62.4573     105 -62.7018
     106 -62.3942     107 -62.6652     108 -62.2680     109 -62.4335     110 -62.3958
     111 -62.5519     112 -61.7426
```

Here p = 0.000, and C = −0.035 V with a scatter of 0.061 V, so the correction is 0.000 − 0.4515 × (0.000)² + 0.4515 × (−1.000)² − (−1.000)(−0.035) − (−1)(0.000) = +0.416 eV. Charge −1 then relaxes by (−1027.4567 + (0.416)) − (−1027.7015 + (0.156)) = 0.51 eV.

The level is the difference of the two formation energies, 2.37 − (0.84) = 1.53 eV above the valence band. Between the two relaxed structures the atoms move by ΔQ = √(Σ m Δr²) = 3.53 amu^½ Å, and the furthest by 0.20 Å. At charge 0 a hole is on a host Cu 2.4 Å away. ΔQ counts only the supercell's atoms, so the frequency takes the relaxation energies E′ before any correction, 0.273 eV at charge 0 and 0.245 eV at −1. Taking that one coordinate as harmonic, ħω = ħ√(2E′)/ΔQ is then 13.5 and 12.8 meV. The Huang–Rhys factors, the corrected energies over those, are 35.5 and 39.4. An emission band's width is √(8 ln 2) S_g ħω_g √(coth(ħω_e/2kT)/S_e), where g is the state that it ends in and e the one that it starts from.

| The carrier comes from or goes to the | Zero-phonon line (eV) | Absorption (eV) | Emission (eV) | Width at 300 K (eV) |
|---|---|---|---|---|
| conduction band | 3.14 − 1.53 = 1.61 | 1.61 + 0.48 = 2.09 ± 0.06 | 1.61 − 0.51 = 1.11 ± 0.07 | 0.39 |
| valence band | 1.53 | 1.53 + 0.51 = 2.03 ± 0.07 | 1.53 − 0.48 = 1.05 ± 0.06 | 0.37 |

### The O interstitial (−1/−2)

Among the native defects, the two relaxed states gave these values.

| State | E_defect − E_perfect (eV) | Far atoms' constant (V) | E_corr (eV) | E_f against the pure elements, at E_F = 0 (eV) |
|---|---|---|---|---|
| O interstitial at −1 | −3.142 | −0.092 | 0.112 | −0.01 |
| O interstitial at −2 | 0.516 | −0.117 | 0.579 | 1.46 |

At charge −1, with the atoms of charge −2, VASP ended with these iterations and levels, in eV.

```
       N       E                     dE             d eps       ncg     rms          rms(c)
...
DAV:  21    -0.103197210353E+04   -0.46054E-03   -0.77102E-02  2656   0.160E+00    0.154E+00
DAV:  22    -0.103197383904E+04   -0.17355E-02   -0.58915E-02  2472   0.109E+00    0.120E+00
DAV:  23    -0.103197096786E+04    0.28712E-02   -0.15745E-02  2080   0.747E-01    0.561E-01
DAV:  24    -0.103197123588E+04   -0.26802E-03   -0.55202E-03  1672   0.506E-01    0.408E-01
DAV:  25    -0.103197149026E+04   -0.25439E-03   -0.69931E-03  1744   0.442E-01    0.381E-01
DAV:  26    -0.103197131291E+04    0.17736E-03   -0.11813E-03  1096   0.240E-01
   1 F= -.10319713E+04 E0= -.10319672E+04  d E =-.815656E-02  mag=     1.0000

  free  energy   TOTEN  =     -1031.97131291 eV
  energy  without entropy=    -1031.96315635  energy(sigma->0) =    -1031.96723463

 spin component 1
 k-point     1 :       0.2300   -0.2300    0.2920
  band No.  band energies     occupation
    359       3.1287      1.00000
    360       3.1863      1.00000
    361       3.2217      1.00000
    362       3.2527      1.00000
    363       3.2589      1.00000
    364       3.2904      1.00000
    365       5.4676      0.00000
    366       5.5611      0.00000
    367       5.6725      0.00000
    368       5.7570      0.00000
    369       5.8320      0.00000
    370       5.9111      0.00000
 spin component 2
 k-point     1 :       0.2300   -0.2300    0.2920
  band No.  band energies     occupation
    358       3.2895      1.00000
    359       3.3032      1.00000
    360       3.3230      1.00000
    361       3.3388      0.99991
    362       3.3684      0.95115
    363       3.3759      0.86893
    364       3.4047      0.18001
    365       5.4703      0.00000
    366       5.5628      0.00000
    367       5.6751      0.00000
    368       5.7621      0.00000
    369       5.8413      0.00000
```

This single point took 7 min of wall time on 16 CPU cores. Its potentials at the atoms were these, and are compared with those of the old charge's relaxed cell. Its atoms are O 1 to 65, Mg 66 to 73, Cu 74 to 89 and Se 90 to 113.

```
       1 -76.1811       2 -76.1872       3 -76.3404       4 -76.1768       5 -75.9671
       6 -76.5166       7 -75.6713       8 -76.2609       9 -76.6211      10 -74.9821
      11 -76.4568      12 -75.7931      13 -76.0627      14 -75.7980      15 -75.7814
      16 -75.9071      17 -76.4804      18 -76.4034      19 -75.9391      20 -76.2993
      21 -75.3429      22 -76.1227      23 -75.9252      24 -75.9596      25 -76.5223
      26 -76.6846      27 -76.8723      28 -74.7967      29 -76.4917      30 -76.5045
      31 -76.3249      32 -76.0527      33 -76.1310      34 -76.3316      35 -76.2368
      36 -76.2338      37 -75.9481      38 -76.3724      39 -75.9188      40 -76.5717
      41 -76.6056      42 -75.8892      43 -76.4501      44 -76.0109      45 -76.0330
      46 -76.1196      47 -76.0177      48 -76.0687      49 -76.5190      50 -76.4117
      51 -76.6366      52 -76.3603      53 -75.9896      54 -76.0886      55 -76.0973
      56 -76.2122      57 -76.8676      58 -76.8440      59 -76.8399      60 -76.7950
      61 -76.3598      62 -76.5132      63 -76.3153      64 -76.5345      65 -75.7373
      66 -40.0890      67 -40.0564      68 -39.8581      69 -39.9490      70 -40.1472
      71 -40.1639      72 -39.9755      73 -39.9182      74 -72.2226      75 -72.3300
      76 -72.4510      77 -71.9064      78 -72.0472      79 -71.8456      80 -72.1612
      81 -71.7960      82 -72.2783      83 -72.2814      84 -71.9960      85 -71.7904
      86 -72.0294      87 -72.1507      88 -71.8263      89 -71.7672      90 -62.6726
      91 -62.2854      92 -62.2606      93 -61.2836      94 -61.9411      95 -62.4430
      96 -62.4028      97 -62.0998      98 -62.3303      99 -62.3982     100 -62.3070
     101 -62.2969     102 -62.6254     103 -62.4814     104 -62.5892     105 -62.2724
     106 -62.5172     107 -62.4191     108 -62.6013     109 -62.3152     110 -62.3494
     111 -62.2970     112 -62.3314     113 -62.3885
```

Here p = 1.099, and C = 0.119 V with a scatter of 0.071 V, so the correction is 0.579 − 0.4515 × (−0.901)² + 0.4515 × (0.099)² − (0.099)(0.119) − (+1)(−0.117) = +0.322 eV. Charge −1 then relaxes by (−1031.9672 + (0.322)) − (−1032.0821 + (0.112)) = 0.33 eV. At these atoms the hole is spread widely enough to count as a band's, so the defect's own relaxation energy may be larger than this.

At charge −2, with the atoms of charge −1, VASP ended with these iterations and levels, in eV.

```
       N       E                     dE             d eps       ncg     rms          rms(c)
...
DAV:   4    -0.102827006051E+04   -0.47650E-02   -0.58458E-01  1304   0.501E+00    0.929E-01
DAV:   5    -0.102828194754E+04   -0.11887E-01   -0.20441E-01  1272   0.239E+00    0.636E-01
DAV:   6    -0.102828301551E+04   -0.10680E-02   -0.84706E-02  1248   0.201E+00    0.362E-01
DAV:   7    -0.102828281273E+04    0.20279E-03   -0.22383E-02  1080   0.107E+00    0.156E-01
DAV:   8    -0.102828295402E+04   -0.14129E-03   -0.67005E-03   904   0.483E-01    0.876E-02
DAV:   9    -0.102828293286E+04    0.21162E-04   -0.17197E-03   568   0.305E-01
   1 F= -.10282829E+04 E0= -.10282829E+04  d E =-.595020E-30

  free  energy   TOTEN  =     -1028.28293286 eV
  energy  without entropy=    -1028.28293286  energy(sigma->0) =    -1028.28293286

 k-point     1 :       0.2300   -0.2300    0.2920
  band No.  band energies     occupation
    359       3.4568      2.00000
    360       3.4801      2.00000
    361       3.6337      2.00000
    362       3.7535      2.00000
    363       3.9920      2.00000
    364       4.2308      2.00000
    365       5.3726      0.00000
    366       5.4144      0.00000
    367       5.6304      0.00000
    368       5.6945      0.00000
    369       5.7625      0.00000
    370       5.8179      0.00000
```

This single point took 4 min of wall time on 16 CPU cores. Its potentials at the atoms were these, and are compared with those of the old charge's relaxed cell. Its atoms are O 1 to 65, Mg 66 to 73, Cu 74 to 89 and Se 90 to 113.

```
       1 -76.1490       2 -76.1346       3 -76.0257       4 -76.2736       5 -75.9768
       6 -76.1272       7 -75.7399       8 -76.3724       9 -76.3994      10 -74.9788
      11 -76.4137      12 -75.9470      13 -76.1208      14 -75.4464      15 -75.8770
      16 -76.0040      17 -76.5752      18 -76.4465      19 -75.7129      20 -76.3210
      21 -75.2274      22 -76.1141      23 -76.0471      24 -75.9165      25 -76.5140
      26 -76.8382      27 -76.8701      28 -74.8234      29 -75.9734      30 -76.6076
      31 -76.0008      32 -75.8781      33 -75.6723      34 -76.5009      35 -76.3651
      36 -76.2986      37 -76.0370      38 -76.4397      39 -76.0387      40 -76.7208
      41 -76.7308      42 -76.1092      43 -76.5956      44 -75.9887      45 -76.0543
      46 -76.3198      47 -76.0916      48 -76.2226      49 -76.1614      50 -76.5188
      51 -76.7467      52 -76.5108      53 -76.2041      54 -76.1508      55 -76.0554
      56 -76.2997      57 -76.9501      58 -76.9496      59 -76.9219      60 -77.0154
      61 -76.4720      62 -76.5727      63 -76.4249      64 -76.7160      65 -75.2114
      66 -40.1028      67 -40.1089      68 -40.0247      69 -40.1253      70 -40.1708
      71 -40.3288      72 -39.8896      73 -39.9248      74 -72.2927      75 -72.3726
      76 -71.2982      77 -71.8822      78 -71.7474      79 -71.8612      80 -71.2098
      81 -71.6351      82 -71.6252      83 -72.1234      84 -72.0095      85 -71.6803
      86 -72.0877      87 -70.8482      88 -71.8881      89 -71.8068      90 -62.5984
      91 -62.4338      92 -62.1301      93 -61.2553      94 -61.6315      95 -62.4908
      96 -62.5070      97 -62.1534      98 -62.4302      99 -62.0699     100 -62.3018
     101 -62.3591     102 -62.7022     103 -62.4969     104 -62.7106     105 -62.4996
     106 -62.7330     107 -62.4896     108 -62.7577     109 -62.4255     110 -62.4129
     111 -62.4017     112 -62.4994     113 -61.9361
```

Here p = 0.549, and C = −0.076 V with a scatter of 0.066 V, so the correction is 0.112 − 0.4515 × (−0.451)² + 0.4515 × (−1.451)² − (−1.451)(−0.076) − (−1)(−0.092) = +0.768 eV. Charge −2 then relaxes by (−1028.2829 + (0.768)) − (−1028.4245 + (0.579)) = 0.33 eV.

The level is the difference of the two formation energies, 1.46 − (−0.01) = 1.47 eV above the valence band. A carrier spread out at the other charge's atoms, so the marked energies may be only bounds, with no band shape.

| The carrier comes from or goes to the | Zero-phonon line (eV) | Absorption (eV) | Emission (eV) | Width at 300 K (eV) |
|---|---|---|---|---|
| conduction band | 3.14 − 1.47 = 1.67 | 1.67 + 0.33 = 1.99 ± 0.16 or more | 1.67 − 0.33 = 1.34 ± 0.18 |  |
| valence band | 1.47 | 1.47 + 0.33 = 1.80 ± 0.18 | 1.47 − 0.33 = 1.15 ± 0.16 or less |  |

### The O interstitial (0/−1)

Among the native defects, the two relaxed states gave these values.

| State | E_defect − E_perfect (eV) | Far atoms' constant (V) | E_corr (eV) | E_f against the pure elements, at E_F = 0 (eV) |
|---|---|---|---|---|
| O interstitial at 0 | −6.518 | 0.000 | 0.000 | −0.84 |
| O interstitial at −1 | −3.142 | −0.092 | 0.112 | −0.01 |

At charge 0, with the atoms of charge −1, VASP ended with these iterations and levels, in eV.

```
       N       E                     dE             d eps       ncg     rms          rms(c)
...
DAV:  25    -0.103546405609E+04    0.18369E-02   -0.19647E-02  2048   0.955E-01    0.174E+00
DAV:  26    -0.103546093952E+04    0.31166E-02   -0.14546E-02  2064   0.928E-01    0.732E-01
DAV:  27    -0.103546282832E+04   -0.18888E-02   -0.86073E-03  1744   0.617E-01    0.639E-01
DAV:  28    -0.103546368746E+04   -0.85914E-03   -0.16053E-02  1656   0.703E-01    0.953E-01
DAV:  29    -0.103546281376E+04    0.87370E-03   -0.22284E-03  1392   0.329E-01    0.486E-01
DAV:  30    -0.103546288181E+04   -0.68057E-04   -0.12537E-03   976   0.301E-01
   1 F= -.10354629E+04 E0= -.10354563E+04  d E =-.132045E-01  mag=     2.0000

  free  energy   TOTEN  =     -1035.46288181 eV
  energy  without entropy=    -1035.44967733  energy(sigma->0) =    -1035.45627957

 spin component 1
 k-point     1 :       0.2300   -0.2300    0.2920
  band No.  band energies     occupation
    359       2.9070      1.00000
    360       3.0037      1.00000
    361       3.0600      1.00000
    362       3.0724      1.00000
    363       3.1005      1.00000
    364       3.1386      1.00000
    365       5.5117      0.00000
    366       5.5716      0.00000
    367       5.7261      0.00000
    368       5.7854      0.00000
    369       5.8493      0.00000
    370       5.9220      0.00000
 spin component 2
 k-point     1 :       0.2300   -0.2300    0.2920
  band No.  band energies     occupation
    357       3.1554      1.00000
    358       3.2331      1.00000
    359       3.2488      0.99998
    360       3.2788      0.97994
    361       3.2837      0.95582
    362       3.3053      0.57005
    363       3.3080      0.49420
    364       3.3724      0.00000
    365       5.5169      0.00000
    366       5.5748      0.00000
    367       5.7308      0.00000
    368       5.7930      0.00000
```

This single point took 9 min of wall time on 16 CPU cores. Its potentials at the atoms were these, and are compared with those of the old charge's relaxed cell. Its atoms are O 1 to 65, Mg 66 to 73, Cu 74 to 89 and Se 90 to 113.

```
       1 -76.1587       2 -76.2484       3 -76.3434       4 -76.2219       5 -75.9016
       6 -76.5096       7 -75.6944       8 -76.2957       9 -76.5220      10 -75.0104
      11 -76.4968      12 -75.7880      13 -76.0288      14 -75.7876      15 -75.8409
      16 -75.9044      17 -76.4931      18 -76.4364      19 -76.0347      20 -76.3449
      21 -75.4356      22 -76.0664      23 -75.9098      24 -76.0270      25 -76.5292
      26 -76.6848      27 -76.7969      28 -74.8332      29 -76.5046      30 -76.5377
      31 -76.3449      32 -76.1003      33 -76.1031      34 -76.3727      35 -76.2536
      36 -76.2712      37 -75.8985      38 -76.3663      39 -75.8729      40 -76.5847
      41 -76.5818      42 -75.8731      43 -76.5049      44 -75.9843      45 -75.9719
      46 -76.1414      47 -75.9636      48 -76.0651      49 -76.4995      50 -76.4454
      51 -76.6145      52 -76.3965      53 -75.9831      54 -76.0368      55 -76.1149
      56 -76.1737      57 -76.8074      58 -76.8329      59 -76.7935      60 -76.7898
      61 -76.3914      62 -76.5481      63 -76.3059      64 -76.5529      65 -75.7309
      66 -40.0476      67 -40.0072      68 -39.8624      69 -39.9424      70 -40.1194
      71 -40.1470      72 -39.9002      73 -39.8904      74 -72.3946      75 -72.4674
      76 -72.7648      77 -72.0550      78 -72.2925      79 -71.9753      80 -72.5162
      81 -71.9912      82 -72.3104      83 -72.4640      84 -72.1265      85 -71.9431
      86 -72.1686      87 -72.8080      88 -71.8716      89 -71.8976      90 -62.5815
      91 -62.2661      92 -62.2712      93 -61.3046      94 -61.9405      95 -62.3821
      96 -62.3858      97 -62.1007      98 -62.3482      99 -62.3816     100 -62.3399
     101 -62.2919     102 -62.5652     103 -62.4632     104 -62.5539     105 -62.2522
     106 -62.5275     107 -62.3584     108 -62.5872     109 -62.2555     110 -62.3672
     111 -62.2850     112 -62.3702     113 -62.3802
```

Here p = 0.549, and C = 0.170 V with a scatter of 0.108 V, so the correction is 0.112 − 0.4515 × (−0.451)² + 0.4515 × (0.549)² − (0.549)(0.170) − (+1)(−0.092) = +0.154 eV. Charge 0 then relaxes by (−1035.4563 + (0.154)) − (−1035.4580 + (0.000)) = 0.16 eV. At these atoms the hole is spread widely enough to count as a band's, so the defect's own relaxation energy may be larger than this.

At charge −1, with the atoms of charge 0, VASP ended with these iterations and levels, in eV.

```
       N       E                     dE             d eps       ncg     rms          rms(c)
...
DAV:  18    -0.103187874564E+04    0.43790E-02   -0.56753E-02  2464   0.880E-01    0.896E-01
DAV:  19    -0.103189046437E+04   -0.11719E-01   -0.10765E-02  2112   0.633E-01    0.173E+00
DAV:  20    -0.103188751183E+04    0.29525E-02   -0.12083E-02  1840   0.357E-01    0.184E-01
DAV:  21    -0.103188979653E+04   -0.22847E-02   -0.25822E-03  1888   0.203E-01    0.313E-01
DAV:  22    -0.103189002298E+04   -0.22646E-03   -0.17546E-03  1104   0.259E-01    0.332E-01
DAV:  23    -0.103189024359E+04   -0.22061E-03   -0.17227E-03  1464   0.240E-01
   1 F= -.10318902E+04 E0= -.10318870E+04  d E =-.652457E-02  mag=     1.0000

  free  energy   TOTEN  =     -1031.89024359 eV
  energy  without entropy=    -1031.88371901  energy(sigma->0) =    -1031.88698130

 spin component 1
 k-point     1 :       0.2300   -0.2300    0.2920
  band No.  band energies     occupation
    359       3.2673      1.00000
    360       3.3117      1.00000
    361       3.3458      1.00000
    362       3.3618      1.00000
    363       3.4752      1.00000
    364       3.5082      1.00000
    365       5.4524      0.00000
    366       5.4969      0.00000
    367       5.6581      0.00000
    368       5.7056      0.00000
    369       5.8310      0.00000
    370       5.8457      0.00000
 spin component 2
 k-point     1 :       0.2300   -0.2300    0.2920
  band No.  band energies     occupation
    358       3.3160      1.00000
    359       3.3603      1.00000
    360       3.4012      1.00000
    361       3.4816      1.00000
    362       3.5042      1.00000
    363       3.7514      0.85238
    364       3.7810      0.14762
    365       5.4541      0.00000
    366       5.4974      0.00000
    367       5.6588      0.00000
    368       5.7088      0.00000
    369       5.8331      0.00000
```

This single point took 7 min of wall time on 16 CPU cores. Its potentials at the atoms were these, and are compared with those of the old charge's relaxed cell. Its atoms are O 1 to 65, Mg 66 to 73, Cu 74 to 89 and Se 90 to 113.

```
       1 -76.1490       2 -76.4435       3 -76.3761       4 -76.0401       5 -76.0038
       6 -76.4917       7 -75.9867       8 -76.6538       9 -76.6504      10 -75.9682
      11 -76.5863      12 -75.9901      13 -76.1416      14 -76.2334      15 -76.0925
      16 -76.1206      17 -76.4417      18 -76.3814      19 -76.6512      20 -76.4823
      21 -76.0394      22 -76.1554      23 -75.9894      24 -76.2143      25 -76.9244
      26 -76.9148      27 -76.9177      28 -76.8901      29 -76.3478      30 -76.4293
      31 -76.3851      32 -76.6187      33 -76.1085      34 -76.2740      35 -76.0725
      36 -76.0913      37 -75.8359      38 -76.3707      39 -74.9193      40 -76.4928
      41 -76.3794      42 -75.8302      43 -76.4026      44 -75.9646      45 -75.9413
      46 -76.0765      47 -75.2451      48 -76.1214      49 -76.4511      50 -76.2837
      51 -75.9682      52 -76.2361      53 -75.9306      54 -75.9324      55 -76.0901
      56 -75.3996      57 -74.6626      58 -76.9199      59 -76.7471      60 -76.6974
      61 -76.3150      62 -76.4869      63 -76.2903      64 -76.3148      65 -75.5752
      66 -40.0494      67 -40.0277      68 -39.8772      69 -40.0727      70 -40.1952
      71 -40.2644      72 -39.8250      73 -39.9298      74 -72.0093      75 -72.0363
      76 -71.9303      77 -72.3671      78 -71.9183      79 -71.6016      80 -71.6879
      81 -71.8130      82 -72.2276      83 -72.2229      84 -71.7049      85 -71.7628
      86 -72.2024      87 -71.7715      88 -71.5897      89 -72.0089      90 -62.6783
      91 -62.4363      92 -62.6240      93 -62.3514      94 -62.6005      95 -62.5279
      96 -62.6744      97 -62.3780      98 -62.2571      99 -62.3765     100 -62.4850
     101 -62.2874     102 -62.4454     103 -62.4748     104 -61.8119     105 -62.2335
     106 -62.4352     107 -62.3000     108 -62.6420     109 -61.1447     110 -62.2804
     111 -62.2474     112 -62.3235     113 -62.2743
```

Here p = 0.000, and C = −0.148 V with a scatter of 0.094 V, so the correction is 0.000 − 0.4515 × (0.000)² + 0.4515 × (−1.000)² − (−1.000)(−0.148) − (−1)(0.000) = +0.304 eV. Charge −1 then relaxes by (−1031.8870 + (0.304)) − (−1032.0821 + (0.112)) = 0.39 eV.

One of the two relaxation energies, before or after its correction, is next to nothing or negative, so no band's shape is worked out.

### The Mg vacancy (−1/−2)

Among the native defects, the two relaxed states gave these values.

| State | E_defect − E_perfect (eV) | Far atoms' constant (V) | E_corr (eV) | E_f against the pure elements, at E_F = 0 (eV) |
|---|---|---|---|---|
| Mg vacancy at −1 | 13.170 | 0.073 | 0.277 | 6.76 |
| Mg vacancy at −2 | 16.679 | 0.043 | 0.899 | 8.24 |

At charge −1, with the atoms of charge −2, VASP ended with these iterations and levels, in eV.

```
       N       E                     dE             d eps       ncg     rms          rms(c)
...
DAV:  18    -0.101567443985E+04   -0.17986E-02   -0.12365E-01  2632   0.186E+00    0.141E+00
DAV:  19    -0.101567358954E+04    0.85031E-03   -0.48604E-02  2504   0.130E+00    0.277E-01
DAV:  20    -0.101567492647E+04   -0.13369E-02   -0.13222E-02  2000   0.681E-01    0.624E-01
DAV:  21    -0.101567435747E+04    0.56900E-03   -0.48678E-03  1448   0.425E-01    0.239E-01
DAV:  22    -0.101567476121E+04   -0.40374E-03   -0.42298E-03  1808   0.320E-01    0.162E-01
DAV:  23    -0.101567476899E+04   -0.77717E-05   -0.13041E-03  1008   0.243E-01
   1 F= -.10156748E+04 E0= -.10156713E+04  d E =-.690534E-02  mag=     1.0000

  free  energy   TOTEN  =     -1015.67476899 eV
  energy  without entropy=    -1015.66786364  energy(sigma->0) =    -1015.67131631

 spin component 1
 k-point     1 :       0.2300   -0.2300    0.2920
  band No.  band energies     occupation
    355       2.9801      1.00000
    356       3.0083      1.00000
    357       3.0826      1.00000
    358       3.1076      1.00000
    359       3.1513      1.00000
    360       3.1818      1.00000
    361       5.3703      0.00000
    362       5.4703      0.00000
    363       5.5018      0.00000
    364       5.6575      0.00000
    365       5.7425      0.00000
    366       5.7621      0.00000
 spin component 2
 k-point     1 :       0.2300   -0.2300    0.2920
  band No.  band energies     occupation
    354       3.1314      1.00000
    355       3.1573      1.00000
    356       3.1819      1.00000
    357       3.2002      1.00000
    358       3.2218      1.00000
    359       3.2803      0.83917
    360       3.3083      0.16083
    361       5.3723      0.00000
    362       5.4723      0.00000
    363       5.5035      0.00000
    364       5.6611      0.00000
    365       5.7472      0.00000
```

This single point took 7 min of wall time on 16 CPU cores. Its potentials at the atoms were these, and are compared with those of the old charge's relaxed cell. Its atoms are O 1 to 64, Mg 65 to 71, Cu 72 to 87 and Se 88 to 111.

```
       1 -76.3347       2 -76.3097       3 -76.5683       4 -76.2931       5 -75.9718
       6 -76.6875       7 -75.8625       8 -76.7511       9 -76.6283      10 -75.9795
      11 -76.3057      12 -76.0998      13 -75.8429      14 -76.2398      15 -75.9882
      16 -76.2531      17 -76.6491      18 -76.5571      19 -76.1649      20 -76.2316
      21 -76.0711      22 -76.0877      23 -76.2046      24 -76.0132      25 -76.7041
      26 -76.9570      27 -76.7608      28 -76.8709      29 -76.5034      30 -76.6633
      31 -76.5909      32 -76.6833      33 -76.2813      34 -76.5764      35 -76.3120
      36 -76.3328      37 -76.1021      38 -76.2937      39 -75.9908      40 -76.6312
      41 -76.7516      42 -75.8541      43 -76.6887      44 -75.9760      45 -76.2058
      46 -76.0173      47 -76.0747      48 -76.0825      49 -76.6611      50 -76.5100
      51 -76.6821      52 -76.5959      53 -75.9846      54 -76.2531      55 -75.8485
      56 -76.2327      57 -76.8693      58 -76.7651      59 -76.9574      60 -76.7072
      61 -76.5639      62 -76.6473      63 -76.2490      64 -76.1701      65 -40.3750
      66 -40.3528      67 -39.9239      68 -40.1532      69 -40.1383      70 -40.0318
      71 -40.2226      72 -72.4687      73 -72.4544      74 -71.9934      75 -72.2183
      76 -72.3096      77 -71.9929      78 -71.9386      79 -71.9086      80 -72.4515
      81 -72.4628      82 -72.3038      83 -71.9933      84 -71.9884      85 -72.2185
      86 -71.9009      87 -71.9389      88 -62.6230      89 -62.5939      90 -62.3279
      91 -62.3777      92 -62.6119      93 -62.2596      94 -62.7800      95 -62.2660
      96 -62.4621      97 -62.6075      98 -62.3005      99 -62.4838     100 -62.7793
     101 -62.2645     102 -62.6073     103 -62.2697     104 -62.3254     105 -62.5930
     106 -62.6208     107 -62.3796     108 -62.4828     109 -62.3014     110 -62.6077
     111 -62.4630
```

Here p = 1.099, and C = 0.138 V with a scatter of 0.085 V, so the correction is 0.899 − 0.4515 × (−0.901)² + 0.4515 × (0.099)² − (0.099)(0.138) − (+1)(0.043) = +0.480 eV. Charge −1 then relaxes by (−1015.6713 + (0.480)) − (−1015.7705 + (0.277)) = 0.30 eV. At these atoms the hole is spread widely enough to count as a band's, so the defect's own relaxation energy may be larger than this.

At charge −2, with the atoms of charge −1, VASP ended with these iterations and levels, in eV.

```
       N       E                     dE             d eps       ncg     rms          rms(c)
...
DAV:   4    -0.101212414522E+04   -0.90258E-02   -0.68494E-01  1280   0.481E+00    0.952E-01
DAV:   5    -0.101213338446E+04   -0.92392E-02   -0.18481E-01  1304   0.272E+00    0.650E-01
DAV:   6    -0.101213460902E+04   -0.12246E-02   -0.71934E-02  1200   0.192E+00    0.335E-01
DAV:   7    -0.101213465984E+04   -0.50813E-04   -0.15907E-02  1048   0.811E-01    0.117E-01
DAV:   8    -0.101213491959E+04   -0.25975E-03   -0.46905E-03   832   0.365E-01    0.789E-02
DAV:   9    -0.101213493900E+04   -0.19414E-04   -0.17070E-03   536   0.313E-01
   1 F= -.10121349E+04 E0= -.10121349E+04  d E =-.414208E-26

  free  energy   TOTEN  =     -1012.13493900 eV
  energy  without entropy=    -1012.13493900  energy(sigma->0) =    -1012.13493900

 k-point     1 :       0.2300   -0.2300    0.2920
  band No.  band energies     occupation
    355       3.3568      2.00000
    356       3.4050      2.00000
    357       3.4386      2.00000
    358       3.4661      2.00000
    359       3.7704      2.00000
    360       3.8225      2.00000
    361       5.3375      0.00000
    362       5.4251      0.00000
    363       5.4774      0.00000
    364       5.6167      0.00000
    365       5.7058      0.00000
    366       5.7228      0.00000
```

This single point took 2 min of wall time on 16 CPU cores. Its potentials at the atoms were these, and are compared with those of the old charge's relaxed cell. Its atoms are O 1 to 64, Mg 65 to 71, Cu 72 to 87 and Se 88 to 111.

```
       1 -76.3673       2 -76.2857       3 -76.5543       4 -76.0326       5 -76.0121
       6 -76.7600       7 -75.9381       8 -76.8094       9 -76.7436      10 -76.0815
      11 -76.1096      12 -76.1706      13 -75.8262      14 -76.2872      15 -76.0726
      16 -76.3514      17 -76.6564      18 -76.5284      19 -75.8925      20 -76.2073
      21 -76.1555      22 -76.2094      23 -76.3045      24 -75.9066      25 -76.6962
      26 -77.0532      27 -76.8803      28 -76.9617      29 -76.4406      30 -76.5759
      31 -76.6685      32 -76.7388      33 -76.0333      34 -76.5492      35 -76.2889
      36 -76.3588      37 -76.1706      38 -76.1157      39 -76.0905      40 -76.7423
      41 -76.8065      42 -75.9268      43 -76.7598      44 -75.9995      45 -76.3027
      46 -75.9003      47 -76.1614      48 -76.2058      49 -76.5781      50 -76.4458
      51 -76.7463      52 -76.6702      53 -76.0673      54 -76.3581      55 -75.8105
      56 -76.2909      57 -76.9691      58 -76.8760      59 -77.0524      60 -76.6695
      61 -76.5322      62 -76.6576      63 -76.2036      64 -75.8750      65 -40.4911
      66 -40.4936      67 -39.9570      68 -40.2751      69 -40.2204      70 -40.0761
      71 -40.3207      72 -72.2642      73 -72.2042      74 -71.8969      75 -71.0952
      76 -71.7986      77 -71.9738      78 -71.9428      79 -71.7318      80 -72.2055
      81 -72.2602      82 -71.8064      83 -71.9688      84 -71.8922      85 -71.1023
      86 -71.7264      87 -71.9353      88 -62.7446      89 -62.6785      90 -62.1597
      91 -62.4780      92 -62.6666      93 -62.2676      94 -62.8704      95 -62.3505
      96 -62.3185      97 -62.6633      98 -62.2211      99 -62.4938     100 -62.8684
     101 -62.2600     102 -62.6675     103 -62.3392     104 -62.1460     105 -62.6747
     106 -62.7479     107 -62.4831     108 -62.4899     109 -62.2223     110 -62.6577
     111 -62.3195
```

Here p = 0.549, and C = −0.117 V with a scatter of 0.076 V, so the correction is 0.277 − 0.4515 × (−0.451)² + 0.4515 × (−1.451)² − (−1.451)(−0.117) − (−1)(0.073) = +1.038 eV. Charge −2 then relaxes by (−1012.1349 + (1.038)) − (−1012.2610 + (0.899)) = 0.27 eV.

The level is the difference of the two formation energies, 8.24 − (6.76) = 1.48 eV above the valence band. A carrier spread out at the other charge's atoms, so the marked energies may be only bounds, with no band shape.

| The carrier comes from or goes to the | Zero-phonon line (eV) | Absorption (eV) | Emission (eV) | Width at 300 K (eV) |
|---|---|---|---|---|
| conduction band | 3.14 − 1.48 = 1.66 | 1.66 + 0.30 = 1.96 ± 0.05 or more | 1.66 − 0.27 = 1.40 ± 0.12 |  |
| valence band | 1.48 | 1.48 + 0.27 = 1.74 ± 0.12 | 1.48 − 0.30 = 1.17 ± 0.05 or less |  |

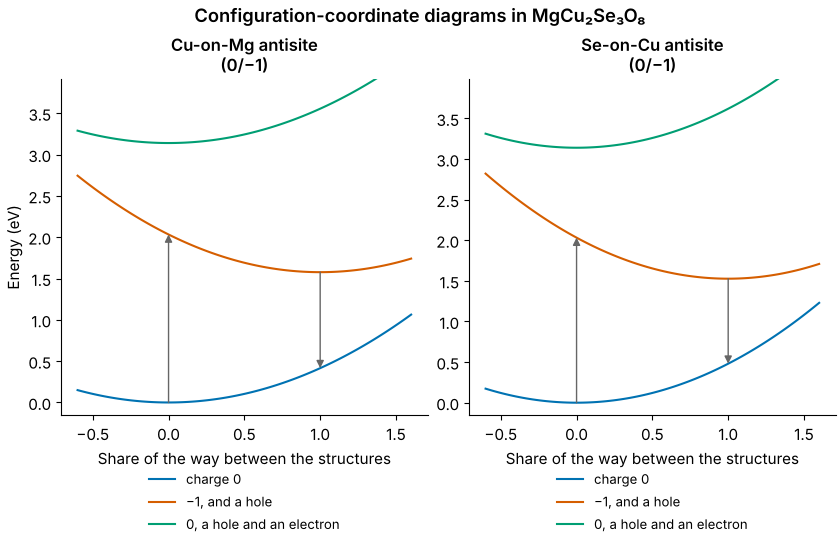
For two transitions that have a band shape, each charge state's energy along the straight line between the two relaxed structures, drawn as a parabola through its two calculated points. The arrow up is absorption of an electron from the valence band into the defect, and any arrow down is emission as a hole is caught. The green curve is the blue one raised by the gap.

### Limits

Only two points fix each parabola, so a large change of structure is described roughly. No transition's strength was calculated, nor the rate at which it would pass without light, so these are where bands would lie and not how bright they would be. An absorption above the gap would be hidden by the crystal's own. The error bars leave out the cell's size and the functional.
